# Simulated properties of TaVAu2O6, polymorph F2

The nominal charges in TaVAu2O6 are Ta +5, V +5, Au +1 and O -2. A structure search gave the polymorphs and their orderings their names. “The learned potential” is the interatomic potential of that search. PET-MAD and PET-OMat are open learned potentials, and are named wherever they're used. Our DFT code, like VASP, is a plane-wave DFT code. These logs supplement a report on the compound, whose other calculations supply the inputs that aren't derived here.

F2-1, one ordering of polymorph F2, as relaxed in r²SCAN+rVV10 with no U, in fractional coordinates:
C2/m; a 17.772, b 5.788, c 5.305, α 90.0, β 102.5, γ 90.0
Ta 4i 0.812 0.500 0.165
V 4i 0.847 0.000 0.564
Au 2b 0.000 0.500 0.000
Au 2a 0.000 0.000 0.000
Au 4h 0.000 0.253 0.500
O 8j 0.623 0.753 0.578
O 4i 0.612 0.000 0.016
O 4e 0.750 0.750 0.000
O 4i 0.751 0.000 0.538
O 4i 0.615 0.500 0.119
Ta has 6 O at 1.81–2.14 Å; V has 4 O at 1.67–1.79 Å; Au has 2 O at 1.98–2.13 Å.
By those neighbours, the Ta polyhedra share corners with one another and form chains; no two V share an anion; no two Au share an anion. All the bonds between cations and anions together form a three-dimensional network.

A calculation below may use another cell or other axes, or relax the structure again.

## Elastic constants of TaVAu2O6, polymorph F2

The elastic tensor says how hard the crystal is to deform in each way, and so whether it is mechanically stable, how stiff a polycrystal or a film of it would be, and how fast sound travels in it. It is found here by straining the cell a little, relaxing the atoms and reading the stress.

The values are for this polymorph's structure F2-1.

### The set-up

The calculations are in VASP, with the projector augmented-wave method, plane waves up to 600 eV and r²SCAN+rVV10. The cell has 20 atoms, and its k-mesh is 5×5×3, centred on Γ. There is no spin polarisation or spin–orbit coupling. Every distorted cell keeps that mesh and the same Fourier grids, of which the finer is 80×90×144, so that the errors of the grids cancel between cells. VASP calculates one fixed geometry at a time, which is called a point, and a quasi-Newton optimiser outside it moves the atoms between points, with a first guess at the curvatures that it corrects as it goes. The first point of a run starts from rough orbitals in PBE.

These settings move the minimum a little, so the cell was relaxed again, from where an earlier relaxation had ended, and then the atoms alone. The points' volumes were 266.44, 266.26, 266.25, 266.25, 266.25, 266.25 and 266.25 Å³. A soft crystal's stress depends strongly on where its atoms sit, so the limit on forces is 3 meV/Å, or 6 after eight points. VASP's input for the last of these points was:

```
ENCUT = 600
PREC = Normal
LASPH = True
GGA_COMPAT = False
LMAXMIX = 6
LREAL = False
ISIF = 2
ALGO = Normal
EDIFF = 1e-06
NELM = 100
NELMIN = 5
NBANDS = 118
ISMEAR = 0
SIGMA = 0.03
NGXF = 80
NGYF = 90
NGZF = 144
NGX = 36
NGY = 36
NGZ = 60
AMIX = 0.4
AMIX_MAG = 0.6
BMIX_MAG = 0.3
AMIN = 0.1
METAGGA = R2SCAN
LUSE_VDW = True
IVDW_NL = 2
BPARAM = 11.95
CPARAM = 0.0093
```

At the first point the electrons settled in these cycles, whose columns are the step, the energy in eV, its change, the change of the band energy, the number of evaluations, and the residuals of the orbitals and of the density:

```
DAV:   1    -0.442383282927E+03   -0.44238E+03   -0.14372E+01 16352   0.690E+01    0.541E+01
DAV:   2    -0.441895285581E+03    0.48800E+00   -0.99650E+00 15200   0.735E+01    0.403E+01
DAV:   3    -0.442483214486E+03   -0.58793E+00   -0.19856E+01 15752   0.112E+02    0.285E+01
DAV:   4    -0.439427078331E+03    0.30561E+01   -0.28851E+00 16736   0.316E+01    0.499E+00
DAV:   5    -0.439215243589E+03    0.21183E+00   -0.96243E-01 16168   0.158E+01    0.255E+00
DAV:   6    -0.439217740666E+03   -0.24971E-02   -0.17729E-01 16832   0.413E+00    0.859E-01
DAV:   7    -0.439219132033E+03   -0.13914E-02   -0.15359E-02 17584   0.133E+00    0.746E-01
DAV:   8    -0.439219221715E+03   -0.89683E-04   -0.71327E-03 17072   0.119E+00    0.222E-01
DAV:   9    -0.439219301873E+03   -0.80157E-04   -0.26228E-03 16504   0.929E-01    0.143E-01
DAV:  10    -0.439219146723E+03    0.15515E-03   -0.63165E-04 16888   0.372E-01    0.553E-02
DAV:  11    -0.439219172751E+03   -0.26028E-04   -0.15113E-04 16936   0.104E-01    0.370E-02
DAV:  12    -0.439219170889E+03    0.18621E-05   -0.58972E-05 15496   0.763E-02    0.179E-02
DAV:  13    -0.439219173230E+03   -0.23410E-05   -0.22533E-05 13168   0.408E-02    0.746E-03
DAV:  14    -0.439219173772E+03   -0.54197E-06   -0.80644E-06  9560   0.219E-02
```

For each point the next listing has VASP's last cycle, its energy in eV and its stress, and then the largest force. The stress is in kbar, in the order xx, yy, zz, xy, yz, zx, and is positive in compression. Below, stresses are multiplied by −0.1, to be in GPa and positive in tension, and are put in the order xx, yy, zz, yz, xz, xy.

```
point 1
DAV:  14    -0.439219173772E+03   -0.54197E-06   -0.80644E-06  9560   0.219E-02
   1 F= -.43921917E+03 E0= -.43921917E+03  d E =-.228371E-30
  in kB      -7.09221    -5.15647    -4.64130     0.00000     0.00000    -0.45182
  largest force 24.4 meV/Å
point 2
DAV:   9    -0.439219490561E+03   -0.92843E-06   -0.62347E-06 10576   0.278E-02
   1 F= -.43921949E+03 E0= -.43921949E+03  d E =-.181883E-12
  in kB      -4.15053    -4.39448    -4.60974    -0.00000     0.00000     0.07020
  largest force 19.0 meV/Å
point 3
DAV:   8    -0.439219499949E+03   -0.48483E-07   -0.14133E-06  7544   0.153E-02
   1 F= -.43921950E+03 E0= -.43921950E+03  d E =-.743514E-86
  in kB      -4.27036    -4.23584    -4.28151    -0.00000     0.00000     0.03020
  largest force 6.8 meV/Å
point 4
DAV:   5    -0.439219499857E+03   -0.67157E-08   -0.21092E-07  6080   0.753E-03
   1 F= -.43921950E+03 E0= -.43921950E+03  d E =-.131599E-75
  in kB      -4.23208    -4.23194    -4.27278    -0.00000     0.00000     0.02873
  largest force 6.9 meV/Å
point 5
DAV:   8    -0.439219465643E+03   -0.79290E-07   -0.16430E-06  7680   0.150E-02
   1 F= -.43921947E+03 E0= -.43921947E+03  d E =-.182731E-65
  in kB      -4.28907    -4.35317    -4.46704     0.00000     0.00000    -0.16663
  largest force 9.3 meV/Å
point 6
DAV:   7    -0.439219499293E+03   -0.73167E-07   -0.15815E-06  7464   0.145E-02
   1 F= -.43921950E+03 E0= -.43921950E+03  d E =-.292619E-56
  in kB      -4.21194    -4.24333    -4.30190     0.00000     0.00000    -0.08058
  largest force 1.6 meV/Å
point 7
DAV:   5    -0.439219499180E+03    0.22857E-07   -0.21623E-07  5792   0.781E-03
   1 F= -.43921950E+03 E0= -.43921950E+03  d E =-.754889E-48
  in kB      -4.26440    -4.30108    -4.36767     0.00000     0.00000    -0.08496
  largest force 3.2 meV/Å
```

The last point's cell, and its atoms' positions in Å and forces in eV/Å, follow. The atoms are in the order 12 O, 2 V, 2 Ta and 4 Au.

```
  volume of cell :      266.25
      direct lattice vectors                 reciprocal lattice vectors
     1.146001595  0.000000000 -5.180635142    -0.000036557 -0.000000000 -0.193034612
     0.000000000 -5.787598610  0.000000000    -0.056307750 -0.172783233 -0.012455764
    -8.880144352  2.893799305  0.001681708    -0.112615500 -0.000000000 -0.024911529

 POSITION                                       TOTAL-FORCE (eV/Angst)
 -----------------------------------------------------------------------------------
     -6.21877     -1.43067     -2.18568         0.000115      0.000103     -0.000741
     -5.75827      0.00000     -5.09643        -0.000030      0.000000     -0.000441
     -4.44007     -1.44690      0.00084         0.000000      0.000000     -0.000000
     -4.44007      1.44690      0.00084         0.000000      0.000000     -0.000000
     -3.89059      0.00000     -2.39201        -0.000187     -0.000000      0.000414
     -3.84355     -2.89380     -2.78695         0.000187      0.000000     -0.000414
     -1.51537     -1.46313     -2.99327        -0.000115     -0.000103      0.000741
     -1.51537     -4.32447     -2.99327        -0.000115      0.000103      0.000741
     -6.21877      1.43067     -2.18568         0.000115     -0.000103     -0.000741
     -5.82234     -2.89380     -4.56667         0.000128      0.000000     -0.000515
     -1.97587     -2.89380     -0.08253         0.000030     -0.000000      0.000441
     -1.91180      0.00000     -0.61228        -0.000128     -0.000000      0.000515
     -2.22322      0.00000     -2.25326         0.001251     -0.000000      0.002364
     -5.51093     -2.89380     -2.92570        -0.001251      0.000000     -0.002364
     -2.38264     -2.89380     -4.32579        -0.000838     -0.000000      0.001998
     -5.35150      0.00000     -0.85316         0.000838      0.000000     -0.001998
      0.00000     -2.89380      0.00000         0.000000      0.000000     -0.000000
      0.00000      0.00000      0.00000         0.000000     -0.000000     -0.000000
      0.57300     -4.32498     -2.59032        -0.000000      0.003188     -0.000000
      0.57300     -1.46262     -2.59032        -0.000000     -0.003188      0.000000
 -----------------------------------------------------------------------------------
    total drift:                               -0.000000     -0.000000     -0.000000
```

This is the unstrained structure of polymorph F2. Reduced by its symmetry, with the conventional cell in Å and degrees and one atom of each site, it is:

```
C2/m; a 17.760, b 5.788, c 5.306, α 90.0, β 102.5, γ 90.0
Ta 4i 0.812 0.500 0.165
V 4i 0.847 0.000 0.565
Au 2b 0.000 0.500 0.000
Au 2a 0.000 0.000 0.000
Au 4h 0.000 0.253 0.500
O 8j 0.623 0.753 0.578
O 4i 0.612 0.000 0.016
O 4e 0.750 0.750 0.000
O 4i 0.751 0.000 0.538
O 4i 0.615 0.500 0.118
Ta has 6 O at 1.81–2.14 Å; V has 4 O at 1.67–1.79 Å; Au has 2 O at 1.98–2.13 Å.
```

Tensors and directions refer to the frame that has x along a and y along b. In it the conventional cell's vectors, in Å, are:

```
a = 17.7603 0.0000 -0.0034
b = 0.0000 5.7876 0.0000
c = -1.1460 0.0000 5.1806
```

### The strained cells

Hooke's law in Voigt's notation is σ = C ε, where the indices 1 to 6 stand for xx, yy, zz, yz, xz and xy, and a shear is the engineering strain, twice the tensor's entry. The symmetry of this cell leaves 13 independent constants. Each strain gives six stresses, and 4 strains fix them all. Each is taken with both signs, and half the difference of the two stresses is used, which cancels the stress at rest and the term of second order. In each run the first point has the atoms carried along by the strain, and the later ones relax them at a fixed cell. The last geometry is calculated again, from its own orbitals, since the stress settles later than the energy. The forces' change between such repeats is their noise, and can take them a little over the limit.

Strain 1 is ε₁ = 1%.

```
point 1
DAV:  14    -0.439176254401E+03   -0.67618E-06   -0.74838E-06  8872   0.208E-02
   1 F= -.43917625E+03 E0= -.43917625E+03  d E =-.342622E-17
  in kB     -56.22864   -15.21701   -18.07210    -0.00000     0.00000     1.01274
  largest force 448.7 meV/Å
point 2
DAV:  11    -0.439193488991E+03    0.59536E-06   -0.39168E-06  8224   0.200E-02
   1 F= -.43919349E+03 E0= -.43919349E+03  d E =-.661666E-15
  in kB     -34.64003   -14.36863   -10.30300     0.00000     0.00000    -1.67261
  largest force 53.8 meV/Å
point 3
DAV:   8    -0.439193790277E+03    0.60617E-06   -0.62443E-06 10920   0.199E-02
   1 F= -.43919379E+03 E0= -.43919379E+03  d E =-.991589E-14
  in kB     -35.66159   -14.55855   -10.88099     0.00000     0.00000    -1.91812
  largest force 10.0 meV/Å
point 4
DAV:   8    -0.439193706089E+03    0.16853E-06   -0.12553E-06  7400   0.164E-02
   1 F= -.43919371E+03 E0= -.43919371E+03  d E =-.108297E-11
  in kB     -35.94737   -15.01635   -11.47216     0.00000     0.00000    -2.09118
  largest force 16.5 meV/Å
point 5
DAV:  14    -0.439193780463E+03   -0.47803E-08   -0.13560E-07  5992   0.617E-03
   1 F= -.43919378E+03 E0= -.43919378E+03  d E =-.423793E-85
  in kB     -35.79968   -14.83335   -11.24758     0.00000     0.00000    -1.96219
  largest force 5.4 meV/Å
point 6
DAV:  14    -0.439193782550E+03   -0.18837E-07   -0.19398E-07  5200   0.644E-03
   1 F= -.43919378E+03 E0= -.43919378E+03  d E =-.406612E-70
  in kB     -35.68579   -14.78551   -11.13662     0.00000     0.00000    -1.96677
  largest force 5.1 meV/Å
point 7
DAV:  14    -0.439193773539E+03   -0.41437E-08   -0.10223E-07  5168   0.439E-03
   1 F= -.43919377E+03 E0= -.43919377E+03  d E =-.143190E-56
  in kB     -35.36807   -14.60330   -10.79577     0.00000     0.00000    -1.96251
  largest force 9.8 meV/Å
point 8
DAV:  14    -0.439193792946E+03   -0.15214E-07   -0.14935E-07  5156   0.568E-03
   1 F= -.43919379E+03 E0= -.43919379E+03  d E =-.359394E-45
  in kB     -35.57733   -14.68141   -10.96000     0.00000     0.00000    -1.92374
  largest force 4.1 meV/Å
point 9
DAV:  14    -0.439193797789E+03   -0.20718E-07   -0.19740E-07  5168   0.638E-03
   1 F= -.43919380E+03 E0= -.43919380E+03  d E =-.235611E-36
  in kB     -35.69831   -14.67363   -11.02714     0.00000     0.00000    -1.88910
  largest force 2.8 meV/Å
point 10
DAV:  14    -0.439193797852E+03   -0.36052E-08   -0.26868E-08  5168   0.228E-03
   1 F= -.43919380E+03 E0= -.43919380E+03  d E =-.304842E-33
  in kB     -35.73003   -14.69643   -11.04287     0.00000     0.00000    -1.88620
  largest force 2.8 meV/Å
```

The last point's cell, positions and forces are:

```
  volume of cell :      268.91
      direct lattice vectors                 reciprocal lattice vectors
     1.157461600  0.000000000 -5.180635100    -0.000036194 -0.000000000 -0.193034613
    -0.000000000 -5.787598600  0.000000000    -0.055750247 -0.172783233 -0.012455764
    -8.968945800  2.893799300  0.001681700    -0.111500495 -0.000000000 -0.024911529

 POSITION                                       TOTAL-FORCE (eV/Angst)
 -----------------------------------------------------------------------------------
     -6.27772     -1.43191     -2.19078        -0.000360     -0.000009      0.000380
     -5.82185     -0.00000     -5.11942        -0.000097      0.000000     -0.001120
     -4.48447     -1.44690      0.00084        -0.000000      0.000000     -0.000000
     -4.48447      1.44690      0.00084        -0.000000      0.000000     -0.000000
     -3.91734      0.00000     -2.37046        -0.000293     -0.000000      0.000386
     -3.89414     -2.89380     -2.80849         0.000293      0.000000     -0.000386
     -1.53376     -1.46189     -2.98817         0.000360      0.000009     -0.000380
     -1.53376     -4.32571     -2.98817         0.000360     -0.000009     -0.000380
     -6.27772      1.43191     -2.19078        -0.000360      0.000009      0.000380
     -5.89797     -2.89380     -4.56931        -0.001742     -0.000000      0.000329
     -1.98964     -2.89380     -0.05953         0.000097     -0.000000      0.001120
     -1.91352     -0.00000     -0.60964         0.001742      0.000000     -0.000329
     -2.24647      0.00000     -2.24726         0.000924      0.000000     -0.002467
     -5.56501     -2.89380     -2.93169        -0.000924     -0.000000      0.002467
     -2.40299     -2.89380     -4.32600         0.002783      0.000000     -0.000528
     -5.40850     -0.00000     -0.85295        -0.002783     -0.000000      0.000528
      0.00000     -2.89380      0.00000        -0.000000      0.000000     -0.000000
      0.00000      0.00000      0.00000        -0.000000      0.000000     -0.000000
      0.57873     -4.32564     -2.59032         0.000000      0.000359     -0.000000
      0.57873     -1.46196     -2.59032         0.000000     -0.000359      0.000000
 -----------------------------------------------------------------------------------
    total drift:                                0.000000     -0.000000     -0.000000
```

Strain 1 reversed is ε₁ = −1%.

```
point 1
DAV:  14    -0.439172574740E+03   -0.12894E-06   -0.92743E-06  9792   0.344E-02
   1 F= -.43917257E+03 E0= -.43917257E+03  d E =-.124231E-15
  in kB      52.48265     7.35048    10.50221    -0.00000     0.00000    -1.23430
  largest force 501.0 meV/Å
point 2
DAV:  11    -0.439191773608E+03   -0.74011E-07   -0.51572E-06  8540   0.191E-02
   1 F= -.43919177E+03 E0= -.43919177E+03  d E =-.132205E-60
  in kB      27.61289     6.32466     1.64436     0.00000    -0.00000     2.19822
  largest force 53.8 meV/Å
point 3
DAV:   9    -0.439192138012E+03    0.97462E-06   -0.22853E-06  8168   0.211E-02
   1 F= -.43919214E+03 E0= -.43919214E+03  d E =-.730478E-58
  in kB      28.43744     7.00461     2.87318     0.00000     0.00000     2.26095
  largest force 19.4 meV/Å
point 4
DAV:   8    -0.439192130094E+03    0.16518E-06   -0.12447E-06  7464   0.172E-02
   1 F= -.43919213E+03 E0= -.43919213E+03  d E =-.104147E-54
  in kB      28.34774     6.74517     2.53046     0.00000     0.00000     2.11757
  largest force 6.9 meV/Å
point 5
DAV:  14    -0.439192151081E+03   -0.11059E-07   -0.12196E-07  5852   0.518E-03
   1 F= -.43919215E+03 E0= -.43919215E+03  d E =-.127217E-48
  in kB      28.17176     6.80848     2.59187     0.00000     0.00000     2.25719
  largest force 4.4 meV/Å
point 6
DAV:  14    -0.439192153913E+03   -0.10419E-07   -0.14382E-07  5168   0.594E-03
   1 F= -.43919215E+03 E0= -.43919215E+03  d E =-.221616E-42
  in kB      28.26368     6.89479     2.70559     0.00000     0.00000     2.19884
  largest force 2.3 meV/Å
point 7
DAV:  14    -0.439192154001E+03   -0.28049E-08   -0.25283E-08  5168   0.208E-03
   1 F= -.43919215E+03 E0= -.43919215E+03  d E =-.391263E-35
  in kB      28.26255     6.89525     2.70407     0.00000     0.00000     2.19805
  largest force 1.6 meV/Å
```

The last point's cell, positions and forces are:

```
  volume of cell :      263.58
      direct lattice vectors                 reciprocal lattice vectors
     1.134541600 -0.000000000 -5.180635100    -0.000036926 -0.000000000 -0.193034613
    -0.000000000 -5.787598600  0.000000000    -0.056876514 -0.172783233 -0.012455765
    -8.791343000  2.893799300  0.001681700    -0.113753029 -0.000000000 -0.024911529

 POSITION                                       TOTAL-FORCE (eV/Angst)
 -----------------------------------------------------------------------------------
     -6.15844     -1.42975     -2.17866         0.000086     -0.000071      0.000851
     -5.69361     -0.00000     -5.06923        -0.000170      0.000000      0.001081
     -4.39567     -1.44690      0.00084         0.000000     -0.000000      0.000000
     -4.39567      1.44690      0.00084         0.000000     -0.000000      0.000000
     -3.86380     -0.00000     -2.41346        -0.000465      0.000000      0.000529
     -3.79300     -2.89380     -2.76549         0.000465     -0.000000     -0.000529
     -1.49837     -1.46405     -3.00029        -0.000086      0.000071     -0.000851
     -1.49837     -4.32355     -3.00029        -0.000086     -0.000071     -0.000851
     -6.15844      1.42975     -2.17866         0.000086      0.000071      0.000851
     -5.74729     -2.89380     -4.56312        -0.000267      0.000000      0.000679
     -1.96319     -2.89380     -0.10972         0.000170     -0.000000     -0.001081
     -1.90951     -0.00000     -0.61583         0.000267     -0.000000     -0.000679
     -2.20049     -0.00000     -2.25991         0.001309     -0.000000     -0.000536
     -5.45631     -2.89380     -2.91904        -0.001309      0.000000      0.000536
     -2.36159     -2.89380     -4.32683         0.001448     -0.000000     -0.000590
     -5.29522     -0.00000     -0.85213        -0.001448      0.000000      0.000590
      0.00000     -2.89380      0.00000         0.000000      0.000000      0.000000
      0.00000      0.00000      0.00000         0.000000      0.000000      0.000000
      0.56727     -4.32397     -2.59032         0.000000     -0.000315      0.000000
      0.56727     -1.46363     -2.59032         0.000000      0.000315     -0.000000
 -----------------------------------------------------------------------------------
    total drift:                                0.000000      0.000000      0.000000
```

Strain 2 is ε₂ = 1%.

```
point 1
DAV:  15    -0.439195489673E+03   -0.20985E-06   -0.34289E-06  7624   0.163E-02
   1 F= -.43919549E+03 E0= -.43919549E+03  d E =-.957013E-17
  in kB     -15.11131   -33.37302   -14.88586    -0.00000    -0.00000    -2.35385
  largest force 254.9 meV/Å
point 2
DAV:  10    -0.439202644728E+03    0.20674E-06   -0.68639E-06 10376   0.251E-02
   1 F= -.43920264E+03 E0= -.43920264E+03  d E =-.939117E-15
  in kB     -14.48716   -24.75586    -9.93513    -0.00000    -0.00000    -0.66448
  largest force 23.0 meV/Å
point 3
DAV:   8    -0.439202706437E+03    0.34321E-07   -0.19572E-06  8048   0.168E-02
   1 F= -.43920271E+03 E0= -.43920271E+03  d E =-.820331E-12
  in kB     -14.87108   -25.18013   -10.57833    -0.00000    -0.00000    -0.98526
  largest force 15.6 meV/Å
point 4
DAV:   7    -0.439202735518E+03   -0.53627E-07   -0.16842E-06  7720   0.152E-02
   1 F= -.43920274E+03 E0= -.43920274E+03  d E =-.179195E-89
  in kB     -14.84400   -25.00566   -10.43623    -0.00000    -0.00000    -0.89340
  largest force 5.1 meV/Å
point 5
DAV:  14    -0.439202735228E+03   -0.10405E-07   -0.94310E-08  6016   0.436E-03
   1 F= -.43920274E+03 E0= -.43920274E+03  d E =-.730633E-69
  in kB     -14.89764   -24.82303   -10.25253    -0.00000    -0.00000    -0.76808
  largest force 7.6 meV/Å
point 6
DAV:  14    -0.439202739529E+03   -0.16062E-07   -0.96361E-08  5248   0.433E-03
   1 F= -.43920274E+03 E0= -.43920274E+03  d E =-.559024E-53
  in kB     -14.86469   -24.93488   -10.35290    -0.00000    -0.00000    -0.85085
  largest force 1.6 meV/Å
point 7
DAV:  14    -0.439202739584E+03   -0.19136E-08   -0.21577E-08  5168   0.184E-03
   1 F= -.43920274E+03 E0= -.43920274E+03  d E =-.192626E-39
  in kB     -14.86656   -24.93372   -10.35805    -0.00000    -0.00000    -0.85092
  largest force 1.0 meV/Å
```

The last point's cell, positions and forces are:

```
  volume of cell :      268.91
      direct lattice vectors                 reciprocal lattice vectors
     1.146001600 -0.000000000 -5.180635100    -0.000036556  0.000000000 -0.193034613
     0.000000000 -5.845474600 -0.000000000    -0.056307750 -0.171072508 -0.012455765
    -8.880144400  2.922737300  0.001681700    -0.112615499  0.000000000 -0.024911529

 POSITION                                       TOTAL-FORCE (eV/Angst)
 -----------------------------------------------------------------------------------
     -6.21646     -1.44787     -2.17881         0.000013     -0.000044      0.001027
     -5.75557      0.00000     -5.10657        -0.000005      0.000000      0.000604
     -4.44007     -1.46137      0.00084         0.000000      0.000000     -0.000000
     -4.44007      1.46137      0.00084         0.000000      0.000000     -0.000000
     -3.88783     -0.00000     -2.39417         0.000429     -0.000000     -0.000472
     -3.84631     -2.92274     -2.78478        -0.000429      0.000000      0.000472
     -1.51768     -1.47487     -3.00015        -0.000013      0.000044     -0.001027
     -1.51768     -4.37061     -3.00015        -0.000013     -0.000044     -0.001027
     -6.21646      1.44787     -2.17881         0.000013      0.000044      0.001027
     -5.82889     -2.92274     -4.55122        -0.000558      0.000000      0.000868
     -1.97857     -2.92274     -0.07238         0.000005     -0.000000     -0.000604
     -1.90525     -0.00000     -0.62774         0.000558     -0.000000     -0.000868
     -2.21740      0.00000     -2.26849        -0.000765      0.000000      0.000410
     -5.51675     -2.92274     -2.91047         0.000765     -0.000000     -0.000410
     -2.39220     -2.92274     -4.32771         0.000419     -0.000000     -0.000640
     -5.34194      0.00000     -0.85124        -0.000419      0.000000      0.000640
      0.00000     -2.92274      0.00000         0.000000     -0.000000     -0.000000
      0.00000      0.00000      0.00000         0.000000     -0.000000     -0.000000
      0.57300     -4.36659     -2.59032         0.000000      0.000275      0.000000
      0.57300     -1.47888     -2.59032         0.000000     -0.000275     -0.000000
 -----------------------------------------------------------------------------------
    total drift:                                0.000000     -0.000000      0.000000
```

Strain 2 reversed is ε₂ = −1%.

```
point 1
DAV:  14    -0.439193152246E+03   -0.32657E-06   -0.86029E-06  8808   0.352E-02
   1 F= -.43919315E+03 E0= -.43919315E+03  d E =-.807870E-19
  in kB       7.45147    27.03017     7.08329    -0.00000    -0.00000     2.39812
  largest force 276.3 meV/Å
point 2
DAV:  11    -0.439200713173E+03   -0.58673E-07   -0.44080E-06  8896   0.207E-02
   1 F= -.43920071E+03 E0= -.43920071E+03  d E =-.829283E-70
  in kB       6.18359    17.42718     1.57654    -0.00000    -0.00000     0.68972
  largest force 24.2 meV/Å
point 3
DAV:   7    -0.439200827763E+03   -0.35265E-06   -0.65565E-06 11248   0.250E-02
   1 F= -.43920083E+03 E0= -.43920083E+03  d E =-.331249E-57
  in kB       6.74067    17.61127     2.09451    -0.00000    -0.00000     0.87430
  largest force 14.1 meV/Å
point 4
DAV:   5    -0.439200837307E+03    0.30626E-06   -0.65066E-06 11056   0.342E-02
   1 F= -.43920084E+03 E0= -.43920084E+03  d E =-.513764E-52
  in kB       6.69866    17.54654     2.22513    -0.00000    -0.00000     0.88395
  largest force 5.7 meV/Å
point 5
DAV:  14    -0.439200834287E+03   -0.12384E-07   -0.14752E-07  6016   0.551E-03
   1 F= -.43920083E+03 E0= -.43920083E+03  d E =-.224338E-40
  in kB       6.64246    17.58140     2.17029    -0.00000    -0.00000     0.96888
  largest force 5.8 meV/Å
point 6
DAV:  14    -0.439200838930E+03   -0.16917E-07   -0.14848E-07  5272   0.537E-03
   1 F= -.43920084E+03 E0= -.43920084E+03  d E =-.169241E-34
  in kB       6.66712    17.56389     2.09609    -0.00000    -0.00000     0.89764
  largest force 2.8 meV/Å
point 7
DAV:  14    -0.439200839017E+03   -0.19427E-08   -0.17001E-08  5168   0.183E-03
   1 F= -.43920084E+03 E0= -.43920084E+03  d E =-.865514E-32
  in kB       6.66171    17.55117     2.07809    -0.00000    -0.00000     0.89288
  largest force 2.0 meV/Å
```

The last point's cell, positions and forces are:

```
  volume of cell :      263.58
      direct lattice vectors                 reciprocal lattice vectors
     1.146001600  0.000000000 -5.180635100    -0.000036556 -0.000000000 -0.193034613
    -0.000000000 -5.729722600  0.000000000    -0.056307750 -0.174528519 -0.012455765
    -8.880144400  2.864861300  0.001681700    -0.112615499 -0.000000000 -0.024911529

 POSITION                                       TOTAL-FORCE (eV/Angst)
 -----------------------------------------------------------------------------------
     -6.22146     -1.41415     -2.19150         0.000161     -0.000085      0.000344
     -5.76091     -0.00000     -5.08421         0.000566      0.000000     -0.000884
     -4.44007     -1.43243      0.00084         0.000000      0.000000      0.000000
     -4.44007      1.43243      0.00084         0.000000      0.000000      0.000000
     -3.89397     -0.00000     -2.38954         0.000466      0.000000     -0.000820
     -3.84018     -2.86486     -2.78941        -0.000466     -0.000000      0.000820
     -1.51269     -1.45071     -2.98745        -0.000161      0.000085     -0.000344
     -1.51269     -4.27901     -2.98745        -0.000161     -0.000085     -0.000344
     -6.22146      1.41415     -2.19150         0.000161      0.000085      0.000344
     -5.81632     -2.86486     -4.58115         0.000125      0.000000     -0.000161
     -1.97323     -2.86486     -0.09475        -0.000566     -0.000000      0.000884
     -1.91782      0.00000     -0.59781        -0.000125     -0.000000      0.000161
     -2.22957      0.00000     -2.23872        -0.000831     -0.000000      0.001831
     -5.50457     -2.86486     -2.94023         0.000831      0.000000     -0.001831
     -2.37232     -2.86486     -4.32469         0.000075      0.000000     -0.000520
     -5.36183      0.00000     -0.85426        -0.000075     -0.000000      0.000520
      0.00000     -2.86486      0.00000         0.000000      0.000000      0.000000
      0.00000      0.00000      0.00000         0.000000      0.000000      0.000000
      0.57300     -4.28317     -2.59032         0.000000     -0.000285      0.000000
      0.57300     -1.44656     -2.59032         0.000000      0.000285     -0.000000
 -----------------------------------------------------------------------------------
    total drift:                                0.000000      0.000000      0.000000
```

Strain 3 is ε₃ = 1%, ε₄ = 1.5%.

```
point 1
DAV:  14    -0.439181681616E+03   -0.94422E-06   -0.87365E-06  9008   0.274E-02
   1 F= -.43918168E+03 E0= -.43918168E+03  d E =-.322113E-13
  in kB     -17.85400   -14.46813   -28.99380    -2.53156   -13.87846    -1.19392
  largest force 537.0 meV/Å
point 2
DAV:  11    -0.439204164009E+03   -0.74122E-06   -0.62736E-06 10216   0.244E-02
   1 F= -.43920416E+03 E0= -.43920416E+03  d E =-.585025E-15
  in kB     -10.56015    -9.48511   -11.53282     0.57773    -6.38867    -0.69337
  largest force 49.6 meV/Å
point 3
DAV:   9    -0.439204645547E+03    0.44969E-06   -0.24339E-06  8016   0.185E-02
   1 F= -.43920465E+03 E0= -.43920465E+03  d E =-.533439E-13
  in kB     -10.89804   -10.22344   -12.09871    -0.05823    -6.94428    -0.79885
  largest force 23.2 meV/Å
point 4
DAV:   7    -0.439204679468E+03   -0.51715E-06   -0.45728E-06  9592   0.205E-02
   1 F= -.43920468E+03 E0= -.43920468E+03  d E =-.151344E-83
  in kB     -11.01249   -10.12160   -12.15670    -0.00531    -6.88725    -0.71400
  largest force 4.9 meV/Å
point 5
DAV:  14    -0.439204678748E+03   -0.13373E-07   -0.13687E-07  5848   0.573E-03
   1 F= -.43920468E+03 E0= -.43920468E+03  d E =-.353782E-54
  in kB     -11.05373   -10.11606   -12.15302     0.01094    -6.86786    -0.71809
  largest force 4.3 meV/Å
point 6
DAV:  14    -0.439204681131E+03   -0.83819E-08   -0.69298E-08  5192   0.414E-03
   1 F= -.43920468E+03 E0= -.43920468E+03  d E =-.908384E-39
  in kB     -11.02247   -10.14131   -12.15471    -0.00629    -6.87963    -0.73629
  largest force 1.8 meV/Å
point 7
DAV:  14    -0.439204681162E+03   -0.62573E-09   -0.11967E-08  5168   0.179E-03
   1 F= -.43920468E+03 E0= -.43920468E+03  d E =-.351922E-32
  in kB     -11.02577   -10.14494   -12.16191    -0.00747    -6.87835    -0.73692
  largest force 1.8 meV/Å
```

The last point's cell, positions and forces are:

```
  volume of cell :      268.89
      direct lattice vectors                 reciprocal lattice vectors
     1.146001600 -0.038854800 -5.232441500    -0.000036556  0.001433506 -0.191134023
     0.000000000 -5.787598600 -0.043407000    -0.056307749 -0.172700358 -0.011050010
    -8.880144400  2.893811900  0.023402000    -0.112615499  0.000184997 -0.024666254

 POSITION                                       TOTAL-FORCE (eV/Angst)
 -----------------------------------------------------------------------------------
     -6.21460     -1.43866     -2.20714         0.000219     -0.000299     -0.000102
     -5.75727     -0.03660     -5.16401        -0.000263     -0.000201      0.000043
     -4.44007     -1.44689     -0.01000         0.000000     -0.000000     -0.000000
     -4.44007      1.44691      0.01170         0.000000     -0.000000     -0.000000
     -3.88997     -0.01602     -2.40503         0.000104     -0.001129     -0.000225
     -3.84418     -2.91662     -2.84741        -0.000104      0.001129      0.000225
     -1.51954     -1.49398     -3.04530        -0.000219      0.000299      0.000102
     -1.51149     -4.35718     -3.05918        -0.000164     -0.000246     -0.000285
     -6.22266      1.42453     -2.19327         0.000164      0.000246      0.000285
     -5.83499     -2.90372     -4.60781         0.000190      0.000405      0.000007
     -1.97688     -2.89604     -0.08844         0.000263      0.000201     -0.000043
     -1.89915     -0.02892     -0.64463        -0.000190     -0.000405     -0.000007
     -2.22025     -0.03609     -2.28330         0.000468     -0.000693      0.000413
     -5.51389     -2.89655     -2.96915        -0.000468      0.000693     -0.000413
     -2.38712     -2.93664     -4.39023         0.000714      0.000832     -0.001474
     -5.34702      0.00400     -0.86221        -0.000714     -0.000832      0.001474
      0.00000     -2.89380     -0.02170         0.000000     -0.000000     -0.000000
      0.00000      0.00000      0.00000         0.000000     -0.000000     -0.000000
     -8.30153     -1.44971     -2.61935         0.000679     -0.000200     -0.001481
      0.56738     -1.48293     -2.63310        -0.000679      0.000200      0.001481
 -----------------------------------------------------------------------------------
    total drift:                               -0.000000     -0.000000      0.000000
```

Strain 3 reversed is ε₃ = −1%, ε₄ = −1.5%.

```
point 1
DAV:  14    -0.439178623435E+03   -0.73758E-06   -0.69062E-06  8944   0.261E-02
   1 F= -.43917862E+03 E0= -.43917862E+03  d E =-.890884E-45
  in kB      10.67576     7.50963    22.59794     2.72220    14.75115     1.14852
  largest force 582.2 meV/Å
point 2
DAV:  11    -0.439201807776E+03    0.56909E-06   -0.86616E-06 11328   0.232E-02
   1 F= -.43920181E+03 E0= -.43920181E+03  d E =-.287513E-15
  in kB       1.39208     1.97296     4.85645    -0.67915     7.08127     0.68834
  largest force 84.0 meV/Å
point 3
DAV:  10    -0.439202278247E+03    0.49469E-06   -0.24323E-06  7296   0.179E-02
   1 F= -.43920228E+03 E0= -.43920228E+03  d E =-.298060E-76
  in kB       2.72943     2.21087     4.60870     0.00248     7.54272     0.77810
  largest force 22.8 meV/Å
point 4
DAV:   9    -0.439202270703E+03    0.43657E-06   -0.33028E-06  8112   0.218E-02
   1 F= -.43920227E+03 E0= -.43920227E+03  d E =-.123184E-69
  in kB       2.93059     2.23675     4.52647    -0.20995     7.50464     0.50160
  largest force 16.7 meV/Å
point 5
DAV:  14    -0.439202334278E+03   -0.22046E-07   -0.18625E-07  6072   0.661E-03
   1 F= -.43920233E+03 E0= -.43920233E+03  d E =-.124374E-66
  in kB       2.61814     2.22142     4.60782    -0.14277     7.42571     0.55397
  largest force 14.8 meV/Å
point 6
DAV:  14    -0.439202368046E+03   -0.69776E-08   -0.17120E-07  5520   0.659E-03
   1 F= -.43920237E+03 E0= -.43920237E+03  d E =-.115583E-65
  in kB       2.68566     2.28337     4.66138    -0.10421     7.45576     0.65779
  largest force 6.4 meV/Å
point 7
DAV:  14    -0.439202371024E+03   -0.24025E-07   -0.15296E-07  5216   0.589E-03
   1 F= -.43920237E+03 E0= -.43920237E+03  d E =-.397985E-65
  in kB       2.74072     2.23969     4.60342    -0.08246     7.48646     0.58277
  largest force 2.5 meV/Å
point 8
DAV:  14    -0.439202371114E+03   -0.27503E-08   -0.26861E-08  5168   0.251E-03
   1 F= -.43920237E+03 E0= -.43920237E+03  d E =-.126933E-64
  in kB       2.74761     2.24784     4.60189    -0.08352     7.48709     0.58226
  largest force 1.6 meV/Å
```

The last point's cell, positions and forces are:

```
  volume of cell :      263.57
      direct lattice vectors                 reciprocal lattice vectors
     1.146001600  0.038854800 -5.128828700    -0.000036557 -0.001462467 -0.194995539
     0.000000000 -5.787598600  0.043407000    -0.056307750 -0.172887418 -0.013891335
    -8.880144400  2.893786700 -0.020038600    -0.112615499 -0.000188734 -0.025164591

 POSITION                                       TOTAL-FORCE (eV/Angst)
 -----------------------------------------------------------------------------------
     -6.22326     -1.42382     -2.16320        -0.000142      0.000046      0.000631
     -5.75920      0.03619     -5.02815         0.000223     -0.000240      0.000971
     -4.44007     -1.44691      0.01168         0.000000     -0.000000      0.000000
     -4.44007      1.44689     -0.01002        -0.000000     -0.000000      0.000000
     -3.89122      0.01629     -2.37886        -0.000986     -0.001306     -0.000109
     -3.84292     -2.87125     -2.72660         0.000986      0.001306      0.000109
     -1.51088     -1.43114     -2.94226         0.000142     -0.000046     -0.000631
     -1.51929     -4.29120     -2.92772        -0.000248     -0.000075     -0.001154
     -6.21485      1.43624     -2.17775         0.000248      0.000075      0.001154
     -5.81113     -2.88277     -4.52417         0.000063     -0.000625      0.001409
     -1.97494     -2.89114     -0.07731        -0.000223      0.000240     -0.000971
     -1.92301      0.02781     -0.58129        -0.000063      0.000625     -0.001409
     -2.22639      0.03651     -2.22406        -0.000098     -0.000427     -0.000415
     -5.50775     -2.89147     -2.88140         0.000098      0.000427      0.000415
     -2.37810     -2.85098     -4.26180         0.001163     -0.000230     -0.000942
     -5.35605     -0.00398     -0.84366        -0.001163      0.000230      0.000942
      0.00000     -2.89380      0.02170         0.000000     -0.000000      0.000000
      0.00000      0.00000      0.00000         0.000000     -0.000000      0.000000
      0.56710     -4.30615     -2.53661        -0.000423     -0.000016     -0.000614
     -8.30124      1.45119     -2.56885         0.000423      0.000016      0.000614
 -----------------------------------------------------------------------------------
    total drift:                               -0.000000      0.000000     -0.000000
```

Strain 4 is ε₅ = 1.5%, ε₆ = 1.5%.

```
point 1
DAV:  14    -0.439186845279E+03   -0.86985E-06   -0.89612E-06  9216   0.176E-02
   1 F= -.43918685E+03 E0= -.43918685E+03  d E =-.286552E-24
  in kB      -1.95407    -7.42657    -5.72825   -11.18134    -2.46286   -14.97270
  largest force 628.2 meV/Å
point 2
DAV:  12    -0.439207445092E+03    0.13517E-06   -0.43630E-06  8072   0.181E-02
   1 F= -.43920745E+03 E0= -.43920745E+03  d E =-.579869E-15
  in kB      -7.60154    -5.14659    -5.17347    -3.38599     0.77063    -5.07095
  largest force 40.3 meV/Å
point 3
DAV:  10    -0.439207844069E+03   -0.24800E-06   -0.47604E-06  8736   0.237E-02
   1 F= -.43920784E+03 E0= -.43920784E+03  d E =-.535678E-90
  in kB      -7.48259    -5.45514    -5.35528    -3.97915     0.04162    -5.36145
  largest force 20.5 meV/Å
point 4
DAV:   8    -0.439207927699E+03   -0.36590E-06   -0.67820E-06  9160   0.210E-02
   1 F= -.43920793E+03 E0= -.43920793E+03  d E =-.551002E-76
  in kB      -7.70488    -5.59718    -5.42563    -3.89011     0.03693    -5.44294
  largest force 8.9 meV/Å
point 5
DAV:  14    -0.439207947235E+03   -0.91350E-08   -0.99374E-08  5728   0.544E-03
   1 F= -.43920795E+03 E0= -.43920795E+03  d E =-.744895E-55
  in kB      -7.63463    -5.56899    -5.35259    -3.91712     0.06501    -5.42165
  largest force 4.4 meV/Å
point 6
DAV:  14    -0.439207949336E+03   -0.70722E-08   -0.85444E-08  5192   0.494E-03
   1 F= -.43920795E+03 E0= -.43920795E+03  d E =-.485039E-44
  in kB      -7.61847    -5.58408    -5.35773    -3.92473     0.03112    -5.43845
  largest force 5.4 meV/Å
point 7
DAV:  14    -0.439207949886E+03   -0.65229E-08   -0.78350E-08  5168   0.464E-03
   1 F= -.43920795E+03 E0= -.43920795E+03  d E =-.221898E-37
  in kB      -7.62608    -5.60970    -5.38020    -3.94213     0.00771    -5.44394
  largest force 2.5 meV/Å
point 8
DAV:  14    -0.439207949914E+03    0.11350E-08   -0.99283E-09  5168   0.160E-03
   1 F= -.43920795E+03 E0= -.43920795E+03  d E =-.102537E-35
  in kB      -7.60739    -5.59101    -5.36241    -3.94280     0.00920    -5.44389
  largest force 1.1 meV/Å
```

The last point's cell, positions and forces are:

```
  volume of cell :      266.22
      direct lattice vectors                 reciprocal lattice vectors
     1.107146800  0.008595000 -5.172040100     0.001411362 -0.000010585 -0.193045198
    -0.043407000 -5.787598600  0.000000000    -0.054924636 -0.172371299 -0.012043829
    -8.858428300  2.827198200 -0.064919400    -0.112441312  0.000843310 -0.024068218

 POSITION                                       TOTAL-FORCE (eV/Angst)
 -----------------------------------------------------------------------------------
     -6.25336     -1.45660     -2.21067         0.000332      0.000238     -0.000191
     -5.80021     -0.01634     -5.11270         0.000408     -0.000313     -0.000259
     -4.45092     -1.48020     -0.03246         0.000000     -0.000000     -0.000000
     -4.42921      1.41360     -0.03246         0.000000     -0.000000      0.000000
     -3.90065     -0.03192     -2.41926        -0.000191      0.000323      0.000171
     -3.89404     -2.91989     -2.81770         0.000191     -0.000323     -0.000171
     -1.54133     -1.49520     -3.02629        -0.000332     -0.000238      0.000191
     -1.56834     -4.35391     -3.02222        -0.000148     -0.000041     -0.000399
     -6.22635      1.40211     -2.21473         0.000148      0.000041      0.000399
     -5.88988     -2.91615     -4.59418         0.000067     -0.000536     -0.000165
     -1.99448     -2.93547     -0.12426        -0.000408      0.000313      0.000259
     -1.90481     -0.03565     -0.64278        -0.000067      0.000536      0.000165
     -2.23185     -0.02987     -2.28106         0.000541     -0.000917      0.000167
     -5.56284     -2.92193     -2.95590        -0.000541      0.000917     -0.000167
     -2.43813     -2.92458     -4.35427         0.000121     -0.000371      0.000267
     -5.35655     -0.02723     -0.88269        -0.000121      0.000371     -0.000267
     -0.02170     -2.89380      0.00000         0.000000     -0.000000      0.000000
      0.00000      0.00000      0.00000         0.000000     -0.000000      0.000000
      0.51629     -4.31751     -2.57857        -0.000489     -0.000014      0.000929
     -8.31098      1.36570     -2.65839         0.000489      0.000014     -0.000929
 -----------------------------------------------------------------------------------
    total drift:                                0.000000     -0.000000     -0.000000
```

Strain 4 reversed is ε₅ = −1.5%, ε₆ = −1.5%.

```
point 1
DAV:  14    -0.439187095227E+03   -0.61395E-06   -0.58339E-06  7800   0.172E-02
   1 F= -.43918710E+03 E0= -.43918710E+03  d E =-.924237E-15
  in kB      -5.31829    -0.25070    -2.14980    11.44826     2.80261    14.76216
  largest force 642.9 meV/Å
point 2
DAV:  12    -0.439207679496E+03   -0.29694E-06   -0.40044E-06  8224   0.184E-02
   1 F= -.43920768E+03 E0= -.43920768E+03  d E =-.133102E-81
  in kB      -1.82122    -3.02276    -2.84049     3.83466    -0.32743     4.95940
  largest force 30.7 meV/Å
point 3
DAV:   9    -0.439207914812E+03   -0.31379E-06   -0.39462E-06  8432   0.208E-02
   1 F= -.43920791E+03 E0= -.43920791E+03  d E =-.394144E-67
  in kB      -1.37730    -3.05887    -3.09982     3.95809     0.00704     5.48485
  largest force 17.0 meV/Å
point 4
DAV:   7    -0.439207974425E+03   -0.57058E-07   -0.56610E-06  9400   0.301E-02
   1 F= -.43920797E+03 E0= -.43920797E+03  d E =-.896580E-61
  in kB      -1.59079    -3.14307    -3.33880     3.89770    -0.00789     5.50452
  largest force 6.7 meV/Å
point 5
DAV:  14    -0.439207971535E+03   -0.13253E-07   -0.12392E-07  5864   0.490E-03
   1 F= -.43920797E+03 E0= -.43920797E+03  d E =-.242259E-47
  in kB      -1.55900    -3.10586    -3.30800     3.92100    -0.02785     5.45683
  largest force 3.7 meV/Å
point 6
DAV:  14    -0.439207978047E+03   -0.18739E-07   -0.17578E-07  5200   0.535E-03
   1 F= -.43920798E+03 E0= -.43920798E+03  d E =-.566488E-38
  in kB      -1.51706    -3.08434    -3.27911     3.90407    -0.01911     5.47545
  largest force 1.9 meV/Å
point 7
DAV:  14    -0.439207978110E+03   -0.17681E-08   -0.21512E-08  5168   0.214E-03
   1 F= -.43920798E+03 E0= -.43920798E+03  d E =-.145943E-32
  in kB      -1.52722    -3.09555    -3.29151     3.90636    -0.01950     5.47640
  largest force 1.2 meV/Å
```

The last point's cell, positions and forces are:

```
  volume of cell :      266.22
      direct lattice vectors                 reciprocal lattice vectors
     1.184856400 -0.008595000 -5.189230100    -0.001484483 -0.000011134 -0.193045748
     0.043407000 -5.787598600  0.000000000    -0.057703534 -0.173216010 -0.012888542
    -8.901860500  2.960400400  0.068282800    -0.112815027 -0.000846113 -0.025757643

 POSITION                                       TOTAL-FORCE (eV/Angst)
 -----------------------------------------------------------------------------------
     -6.18497     -1.40545     -2.15881        -0.000423     -0.000097     -0.000353
     -5.71710      0.01659     -5.07778        -0.000116     -0.000350     -0.000372
     -4.42923     -1.41360      0.03414         0.000000     -0.000000      0.000000
     -4.45093      1.48020      0.03414         0.000000     -0.000000      0.000000
     -3.88074      0.03158     -2.36428        -0.000131     -0.000134     -0.000406
     -3.79286     -2.86737     -2.75666         0.000131      0.000134      0.000406
     -1.48862     -1.43035     -2.96214         0.000423      0.000097      0.000353
     -1.46266     -4.29516     -2.96602         0.000078      0.000125      0.000073
     -6.21094      1.45937     -2.15493        -0.000078     -0.000125     -0.000073
     -5.75609     -2.87141     -4.53763        -0.000210     -0.001015     -0.000118
     -1.95650     -2.85238     -0.04317         0.000116      0.000350      0.000372
     -1.91751      0.03562     -0.58332         0.000210      0.001015      0.000118
     -2.21468      0.02969     -2.22661        -0.000960     -0.000491      0.000318
     -5.45892     -2.86548     -2.89434         0.000960      0.000491     -0.000318
     -2.32599     -2.86306     -4.29852        -0.000864     -0.000383      0.000808
     -5.34760      0.02726     -0.82242         0.000864      0.000383     -0.000808
      0.02170     -2.89380      0.00000         0.000000     -0.000000      0.000000
      0.00000      0.00000      0.00000         0.000000     -0.000000      0.000000
     -8.27323     -1.37196     -2.53493         0.000241     -0.000262      0.000886
      0.59963     -1.46383     -2.58602        -0.000241      0.000262     -0.000886
 -----------------------------------------------------------------------------------
    total drift:                               -0.000000     -0.000000     -0.000000
```

### From the stresses to their changes

With a finite basis, VASP's normal stresses carry an offset, which its energies don't, and which falls as one over the volume. It can be read from any strain that changes the volume, provided that both its cells settled and stayed in the same state. Between the two signs, Simpson's rule gives the work per volume as (σ₊ + 4σ₀ + σ₋)·ε/3, and the excess of that over the rise in energy per volume, divided by the change in relative volume, is the offset.

| strain | work (MPa) | rise in energy (MPa) | change in relative volume | offset (GPa) |
| --- | --- | --- | --- | --- |
| 1 | 8.18 | -0.99 | 0.020 | 0.458 |
| 2 | 8.20 | -1.14 | 0.020 | 0.467 |
| 3 | 8.04 | -1.39 | 0.020 | 0.471 |

Their median, 0.467 GPa, times the unstrained volume over the cell's own, is taken off every normal stress from here on. The values span 0.013 GPa. That leaves the unstrained cell with a stress of -0.041 -0.037 -0.030 0.000 0.008 0.000 GPa.

Strain 1. Less the offset, the relaxed stress is 3.111 1.007 0.642 0.000 0.189 0.000 GPa, and the opposite strain's -3.298 -1.161 -0.742 0.000 -0.220 0.000. Half their difference is 3.204 1.084 0.692 0.000 0.204 0.000 GPa. From the first points, with the atoms clamped, it is 5.440 1.133 1.433 0.000 -0.112 0.000 GPa. The atoms relaxed away from where the strain put them. Taking half the difference between the two signs, the root mean square and the largest shift of each element are, in mÅ: O 16.7 and 25.9; V 6.4 and 6.4; Ta 3.2 and 3.2; Au 0.6 and 0.8.

Strain 2. Less the offset, the relaxed stress is 1.024 2.031 0.573 0.000 0.085 0.000 GPa, and the opposite strain's -1.138 -2.227 -0.679 0.000 -0.089 0.000. Half their difference is 1.081 2.129 0.626 0.000 0.087 0.000 GPa. From the first points, with the atoms clamped, it is 1.133 3.025 1.103 0.000 0.238 0.000 GPa. The atoms relaxed away from where the strain put them. Taking half the difference between the two signs, the root mean square and the largest shift of each element are, in mÅ: O 9.3 and 16.2; V 16.1 and 16.1; Ta 10.1 and 10.1; Au 1.1 and 1.5.

Strain 3. Less the offset, the relaxed stress is 0.640 0.552 0.754 0.688 0.074 0.001 GPa, and the opposite strain's -0.746 -0.696 -0.932 -0.749 -0.058 0.008. Half their difference is 0.693 0.624 0.843 0.718 0.066 -0.004 GPa. From the first points, with the atoms clamped, it is 1.431 1.104 2.584 1.431 0.117 0.263 GPa. The atoms relaxed away from where the strain put them. Taking half the difference between the two signs, the root mean square and the largest shift of each element are, in mÅ: O 18.8 and 36.9; V 20.9 and 20.9; Ta 11.3 and 11.3; Au 5.5 and 7.8.

Strain 4. Less the offset, the relaxed stress is 0.294 0.092 0.069 -0.001 0.544 0.394 GPa, and the opposite strain's -0.314 -0.157 -0.138 0.002 -0.548 -0.391. Half their difference is 0.304 0.125 0.104 -0.001 0.546 0.392 GPa. From the first points, with the atoms clamped, it is -0.168 0.359 0.179 0.263 1.487 1.131 GPa. The atoms relaxed away from where the strain put them. Taking half the difference between the two signs, the root mean square and the largest shift of each element are, in mÅ: O 25.2 and 37.2; V 18.8 and 18.8; Ta 16.4 and 16.4; Au 6.8 and 9.6.

### Checks

The energies give a second estimate of each strain's stiffness, ε·Cε/|ε|², which owes nothing to the stresses. It can be much noisier, since the number of plane waves changes in steps with the cell, and so is only a check against gross errors. The sag is the work done on a cell, by the trapezoid rule, less its rise in energy, as a mean over the two signs. It is near zero if the response is linear, and large if the atoms or electrons fell into another state.

| strain | stiffness from the stresses (GPa) | from the energies (GPa) | mean sag (meV/atom) | largest shift of an atom (mÅ) | largest stress that the fit misses (GPa) |
| --- | --- | --- | --- | --- | --- |
| 1 | 320.4 | 319.2 | 0.005 | 28.1 | 0.002 |
| 2 | 212.9 | 213.1 | -0.001 | 16.8 | 0.003 |
| 3 | 59.1 | 59.2 | -0.001 | 37.9 | 0.002 |
| 4 | 31.3 | 30.9 | 0.008 | 38.2 | 0.002 |

To test the k-mesh, strain 1's relaxed cells were calculated again on a 7×7×4 mesh, without relaxing further. Less the offset, the stress came out, in GPa, as:

```
strain 1          3.1147 0.9996 0.6391 0.0000 0.1905 0.0000
strain 1 reversed -3.2907 -1.1681 -0.7444 0.0000 -0.2179 0.0000
```

Divided by the strain's smallest component, 1%, the change in half their difference moves a constant by at most 0.16 GPa.

To test the strain's size, strain 4 was repeated at half of it.

For ε₅ = 0.75%, ε₆ = 0.75%, the points were:

```
point 1
DAV:  14    -0.439211198356E+03   -0.37366E-06   -0.61927E-06  7880   0.191E-02
   1 F= -.43921120E+03 E0= -.43921120E+03  d E =-.539526E-12
  in kB      -3.23713    -5.95590    -5.12733    -5.61857    -1.27263    -7.52434
  largest force 314.8 meV/Å
point 2
DAV:  10    -0.439216430652E+03    0.21335E-06   -0.87662E-06 10648   0.275E-02
   1 F= -.43921643E+03 E0= -.43921643E+03  d E =-.115471E-11
  in kB      -5.82584    -4.72360    -4.77345    -1.71374     0.35301    -2.50143
  largest force 22.1 meV/Å
point 3
DAV:   9    -0.439216499879E+03    0.43291E-06   -0.32390E-06  8208   0.219E-02
   1 F= -.43921650E+03 E0= -.43921650E+03  d E =-.193128E-88
  in kB      -5.88015    -4.97626    -4.95269    -2.09446    -0.07443    -2.75458
  largest force 13.9 meV/Å
point 4
DAV:   8    -0.439216543287E+03    0.39883E-07   -0.20430E-06  7832   0.145E-02
   1 F= -.43921654E+03 E0= -.43921654E+03  d E =-.201841E-77
  in kB      -5.90330    -4.93630    -4.86483    -1.97078    -0.01394    -2.76221
  largest force 6.6 meV/Å
point 5
DAV:  14    -0.439216549644E+03   -0.10932E-07   -0.11498E-07  5944   0.405E-03
   1 F= -.43921655E+03 E0= -.43921655E+03  d E =-.477072E-54
  in kB      -5.87157    -4.88757    -4.80773    -1.94020     0.03376    -2.70684
  largest force 5.8 meV/Å
point 6
DAV:  14    -0.439216552032E+03   -0.10888E-07   -0.11358E-07  5192   0.543E-03
   1 F= -.43921655E+03 E0= -.43921655E+03  d E =-.123099E-41
  in kB      -5.88759    -4.91022    -4.83357    -1.95537    -0.00032    -2.73019
  largest force 4.1 meV/Å
point 7
DAV:  14    -0.439216552997E+03   -0.14017E-07   -0.10926E-07  5168   0.492E-03
   1 F= -.43921655E+03 E0= -.43921655E+03  d E =-.830463E-37
  in kB      -5.86988    -4.88771    -4.80747    -1.95986     0.00689    -2.72425
  largest force 6.5 meV/Å
point 8
DAV:  14    -0.439215829615E+03   -0.33149E-07   -0.24027E-07  6184   0.720E-03
   1 F= -.43921583E+03 E0= -.43921583E+03  d E =-.200751E-35
  in kB      -6.06119    -5.04970    -4.85207    -1.91846    -0.15003    -2.52473
  largest force 36.0 meV/Å
point 9
DAV:  14    -0.439216543971E+03   -0.33175E-07   -0.25019E-07  6168   0.571E-03
   1 F= -.43921654E+03 E0= -.43921654E+03  d E =-.398427E-35
  in kB      -5.89571    -4.91559    -4.82753    -1.94310    -0.00768    -2.69785
  largest force 7.7 meV/Å
point 10
DAV:  14    -0.439216549198E+03   -0.20292E-06   -0.35024E-07  5240   0.622E-03
   1 F= -.43921655E+03 E0= -.43921655E+03  d E =-.883738E-35
  in kB      -5.80467    -4.80899    -4.71609    -1.93059     0.00933    -2.68834
  largest force 5.4 meV/Å
point 11
DAV:  14    -0.439216548812E+03    0.11780E-07   -0.10657E-08  5168   0.134E-03
   1 F= -.43921655E+03 E0= -.43921655E+03  d E =-.170753E-34
  in kB      -5.90617    -4.91451    -4.82109    -1.92923     0.01020    -2.68655
  largest force 1.5 meV/Å
point 12
DAV:  14    -0.439216548802E+03   -0.12005E-09   -0.36528E-09  5150   0.763E-04
   1 F= -.43921655E+03 E0= -.43921655E+03  d E =-.227989E-34
  in kB      -5.90573    -4.91411    -4.82057    -1.92888     0.01037    -2.68655
  largest force 1.7 meV/Å
```

For ε₅ = −0.75%, ε₆ = −0.75%, the points were:

```
point 1
DAV:  14    -0.439211544681E+03   -0.39861E-06   -0.79331E-06  8800   0.221E-02
   1 F= -.43921154E+03 E0= -.43921154E+03  d E =-.534377E-14
  in kB      -4.91296    -2.36942    -3.34153     5.69563     1.35630     7.34212
  largest force 320.2 meV/Å
point 2
DAV:  11    -0.439216620982E+03   -0.24150E-06   -0.24859E-06  7480   0.225E-02
   1 F= -.43921662E+03 E0= -.43921662E+03  d E =-.483676E-88
  in kB      -2.99230    -3.68266    -3.62687     1.85545    -0.22224     2.51422
  largest force 17.4 meV/Å
point 3
DAV:   8    -0.439216680458E+03   -0.43725E-06   -0.52165E-06  9712   0.188E-02
   1 F= -.43921668E+03 E0= -.43921668E+03  d E =-.468458E-74
  in kB      -2.80980    -3.64512    -3.72464     2.03593     0.05920     2.74764
  largest force 7.8 meV/Å
point 4
DAV:   7    -0.439216699597E+03   -0.50480E-06   -0.60959E-06 10168   0.276E-02
   1 F= -.43921670E+03 E0= -.43921670E+03  d E =-.253655E-67
  in kB      -2.84114    -3.65321    -3.78722     1.96202     0.02838     2.75328
  largest force 6.3 meV/Å
point 5
DAV:  14    -0.439216044606E+03   -0.34950E-07   -0.26524E-07  6472   0.677E-03
   1 F= -.43921604E+03 E0= -.43921604E+03  d E =-.346588E-56
  in kB      -3.03109    -3.64692    -4.02275     1.51418    -0.31264     2.77617
  largest force 27.3 meV/Å
point 6
DAV:  14    -0.439216687779E+03   -0.30970E-07   -0.22552E-07  6208   0.665E-03
   1 F= -.43921669E+03 E0= -.43921669E+03  d E =-.168023E-48
  in kB      -2.84858    -3.64900    -3.80209     1.87348    -0.06297     2.71497
  largest force 5.8 meV/Å
point 7
DAV:  14    -0.439216691036E+03   -0.11947E-07   -0.13337E-07  5248   0.566E-03
   1 F= -.43921669E+03 E0= -.43921669E+03  d E =-.396296E-42
  in kB      -2.84918    -3.65780    -3.79744     1.87378    -0.08100     2.71712
  largest force 5.2 meV/Å
point 8
DAV:  14    -0.439216697562E+03   -0.15509E-07   -0.16607E-07  5156   0.528E-03
   1 F= -.43921670E+03 E0= -.43921670E+03  d E =-.324600E-37
  in kB      -2.83709    -3.66001    -3.79263     1.90926    -0.03098     2.71603
  largest force 2.5 meV/Å
point 9
DAV:  14    -0.439216289952E+03   -0.31403E-07   -0.27825E-07  6224   0.808E-03
   1 F= -.43921629E+03 E0= -.43921629E+03  d E =-.504537E-33
  in kB      -2.72712    -3.65787    -3.72379     2.42722     0.47644     2.71470
  largest force 18.8 meV/Å
point 10
DAV:  14    -0.439216699568E+03   -0.31108E-07   -0.26727E-07  6104   0.748E-03
   1 F= -.43921670E+03 E0= -.43921670E+03  d E =-.513018E-33
  in kB      -2.82271    -3.64747    -3.77932     1.95474    -0.01156     2.71847
  largest force 1.5 meV/Å
point 11
DAV:  14    -0.439216699693E+03   -0.49040E-08   -0.36877E-08  5176   0.258E-03
   1 F= -.43921670E+03 E0= -.43921670E+03  d E =-.522943E-33
  in kB      -2.84331    -3.66961    -3.80087     1.95634    -0.01008     2.71880
  largest force 1.7 meV/Å
```

Less the offset, the relaxed stress is 0.124 0.024 0.015 -0.001 0.269 0.193 GPa, and the opposite strain's -0.183 -0.100 -0.087 0.001 -0.272 -0.196. Half their difference is 0.153 0.062 0.051 -0.001 0.270 0.194 GPa. Doubled, that is 0.306 0.124 0.102 -0.002 0.541 0.389 GPa, against the whole strain's 0.304 0.125 0.104 -0.001 0.546 0.392. The difference has a part of 0.0001 GPa that is common to the three normal stresses, and at most 0.0055 GPa besides. The first is read as noise in the pressure, which any strain would have, and over a normal strain of 1% it is 0.01 GPa in a constant. The second holds noise as well as any curvature, and over the whole strain's smallest component, 1.5%, it is 0.37 GPa.

### The tensor

A least-squares fit of a tensor with the crystal's symmetry to all these stresses has 7 to spare. It leaves at most 0.28 GPa unexplained in a constant, and a standard deviation of 0.19 GPa. With the atoms relaxed it is, in GPa:

```
   320.4    108.3     69.3      0.0     20.3      0.0
   108.3    212.9     62.5      0.0      8.4      0.0
    69.3     62.5     84.3      0.0      6.8      0.0
     0.0      0.0      0.0     47.9      0.0     -0.2
    20.3      8.4      6.8      0.0     36.4      0.0
     0.0      0.0      0.0     -0.2      0.0     26.2
```

With the atoms clamped it is:

```
   544.0    113.3    143.2      0.0    -11.2      0.0
   113.3    302.5    110.3      0.0     23.9      0.0
   143.2    110.3    258.4      0.0     11.9      0.0
     0.0      0.0      0.0     95.4      0.0     17.5
   -11.2     23.9     11.9      0.0     99.1      0.0
     0.0      0.0      0.0     17.5      0.0     75.4
```

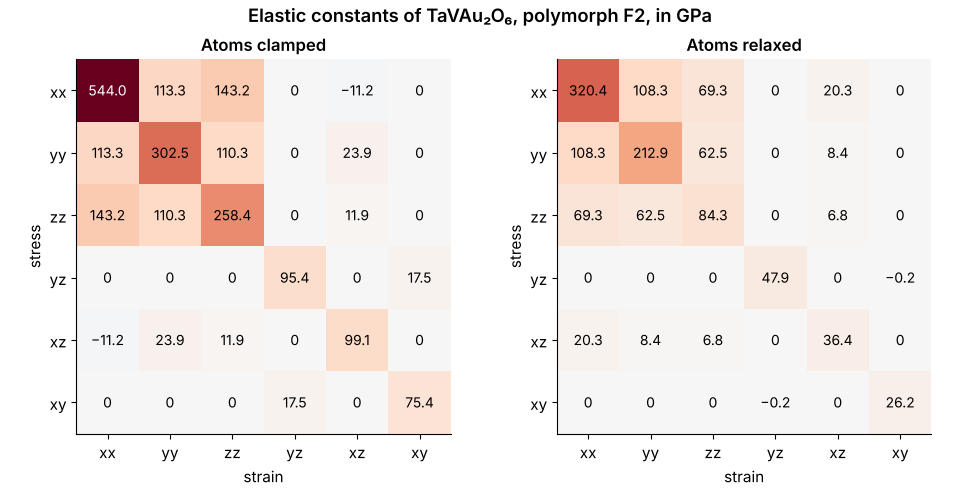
The elastic constants of polymorph F2 in GPa, with the atoms carried along by the strain (left) and after they relax (right). The atoms' own relaxation lowers the six diagonal constants by 30 to 67%.

The error bar of a constant is taken as the root of the summed squares of the fit's scatter, the change with the mesh and the change with the size of the strain, which is √(0.19² + 0.16² + 0.37²) = 0.44 GPa. A constant with an index of 1, 2 or 3 also has the noise in the pressure, which makes √(0.44² + 0.01²) = 0.44 GPa. It covers those alone, as far as the runs here test them. It leaves out the cutoff, the Fourier grids, the limit on forces, the stress left in the unstrained cell, the functional's error and the effect of temperature.

A crystal is mechanically stable if every strain costs energy, which needs all six eigenvalues to be positive in Kelvin's form, where each shear's row and column is multiplied by √2. They are 52.3, 55.5, 69.7, 95.8, 148.9 and 416.3 GPa. It is mechanically stable, since the tensor's least eigenvalue is 52.3 GPa, for a strain in the proportions ε₆ = 1. This tests uniform strains only. The atoms relax within each strained cell's own size and symmetry, so an unstable vibration need not show.

### A polycrystal's moduli

The compliance is the tensor's inverse. In 1/TPa it is:

```
    4.19    -1.40    -2.27     0.00    -1.59     0.00
   -1.40     6.48    -3.66     0.00    -0.04     0.00
   -2.27    -3.66    16.53     0.00    -0.97     0.00
    0.00     0.00     0.00    20.88     0.00     0.14
   -1.59    -0.04    -0.97     0.00    28.55     0.00
    0.00     0.00     0.00     0.14     0.00    38.22
```

Voigt's bound gives every grain the same strain. With A = C₁₁ + C₂₂ + C₃₃ = 617.6, B = C₁₂ + C₁₃ + C₂₃ = 240.1 and D = C₄₄ + C₅₅ + C₆₆ = 110.4 GPa, the bulk modulus is (A + 2B)/9 = 122.0 GPa and the shear modulus (A − B + 3D)/15 = 47.3 GPa. Reuss's bound gives every grain the same stress. The same sums of the compliance are A′ = 27.20, B′ = -7.33 and D′ = 87.65 per TPa, so the bulk modulus is 1/(A′ + 2B′) = 79.8 GPa and the shear modulus 15/(4A′ − 4B′ + 3D′) = 37.4 GPa.

Hill's means of the two bounds are K = 100.9 GPa and G = 42.3 GPa. Young's modulus is then 9KG/(3K + G) = 111.4 GPa, and Poisson's ratio (3K − 2G)/(6K + 2G) = 0.316. The universal index of anisotropy comes from the ratios of the bounds, as 5 × 47.259/37.399 + 121.973/79.783 − 6 = 1.85, where an isotropic solid has 0. The bounds are so far apart that the means are only a rough guide.

Pugh's ratio K/G is 2.38. The larger it is, the more easily the crystal shears for its resistance to compression.

### How it depends on direction

Written with four indices, C_ijkl is the entry of Voigt's matrix, and S_ijkl is that of the compliance above, halved for each of its two pairs of indices that is a shear. Along a unit vector n, Young's modulus is 1/(S_ijkl n_i n_j n_k n_l), and the linear compressibility, by which a pressure shortens that direction, is S_ijkk n_i n_j. The shear modulus and Poisson's ratio also depend on a second direction at right angles, so the table has their ranges. The squares of the three sound speeds are the eigenvalues of C_ijkl n_j n_l over the density. The directions are those of the conventional cell.

| direction | Young's modulus (GPa) | linear compressibility (1/TPa) | shear modulus (GPa) | Poisson's ratio | sound speeds (km/s) |
| --- | --- | --- | --- | --- | --- |
| [1 0 0] | 238.9 | 0.51 | 26.2 to 35.0 | 0.33 to 0.54 | 1.70, 1.97, 5.98 |
| [0 1 0] | 154.2 | 1.43 | 26.2 to 47.9 | 0.22 to 0.56 | 1.70, 2.31, 4.86 |
| [0 0 1] | 60.5 | 10.67 | 35.2 to 46.2 | 0.14 to 0.21 | 2.00, 2.28, 3.06 |
| [1 1 0] | 152.6 | 0.60 | 33.3 to 36.4 | 0.36 to 0.55 | 2.00, 2.05, 5.77 |
| [1 0 1] | 214.0 | 0.67 | 27.2 to 35.6 | 0.34 to 0.51 | 1.76, 1.99, 5.92 |
| [1 0 −1] | 165.3 | 1.88 | 27.1 to 36.8 | 0.26 to 0.43 | 1.76, 2.00, 5.68 |
| [0 1 1] | 111.5 | 5.65 | 29.7 to 33.7 | 0.12 to 0.25 | 1.87, 1.98, 4.29 |
| [1 1 1] | 145.8 | 0.74 | 31.4 to 41.1 | 0.27 to 0.63 | 1.92, 2.19, 5.71 |
| [1 1 −1] | 130.6 | 1.84 | 29.9 to 41.7 | 0.21 to 0.54 | 1.90, 2.16, 5.52 |

Over all directions, given as Cartesian unit vectors, Young's modulus runs from 60.1 GPa along (-0.11, 0.00, 0.99) to 248.3 GPa along (1.00, 0.00, 0.10), and the linear compressibility runs from 0.35 per TPa along (0.99, 0.00, 0.13) to 10.76 per TPa along (-0.13, 0.00, 0.99). The shear modulus runs from 26.2 to 74.9 GPa, and Poisson's ratio from 0.04 to 0.69.

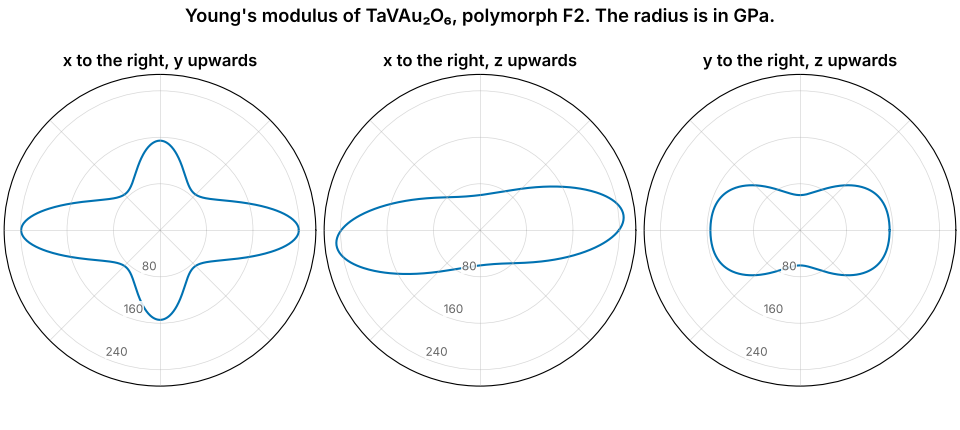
Young's modulus of polymorph F2 along each direction in the three Cartesian planes. An isotropic solid would give three equal circles. Over all directions, in these planes or not, it runs from 60.1 to 248.3 GPa.

### Sound and the Debye temperature

With the standard atomic masses, the cell's 1443.63 u in 266.25 Å³ make a density ρ of 9.004 g/cm³. In a polycrystal the longitudinal speed is √((K + 4G/3)/ρ) = 4.180 km/s and the transverse √(G/ρ) = 2.168 km/s. With these as v_l and v_t, Debye's mean speed is v = [(2/v_t³ + 1/v_l³)/3]^(−1/3) = 2.427 km/s. Averaging the single crystal's own 1/v³ over directions gives 2.351 km/s instead. With 20 atoms in the cell, Debye's wave number is k_D = (6π² N/V)^(1/3) = 1.6446 per Å, and the Debye temperature is ħ k_D v/k_B = 305 K. It governs the lattice's heat capacity at low temperatures, and ignores the optical branches.

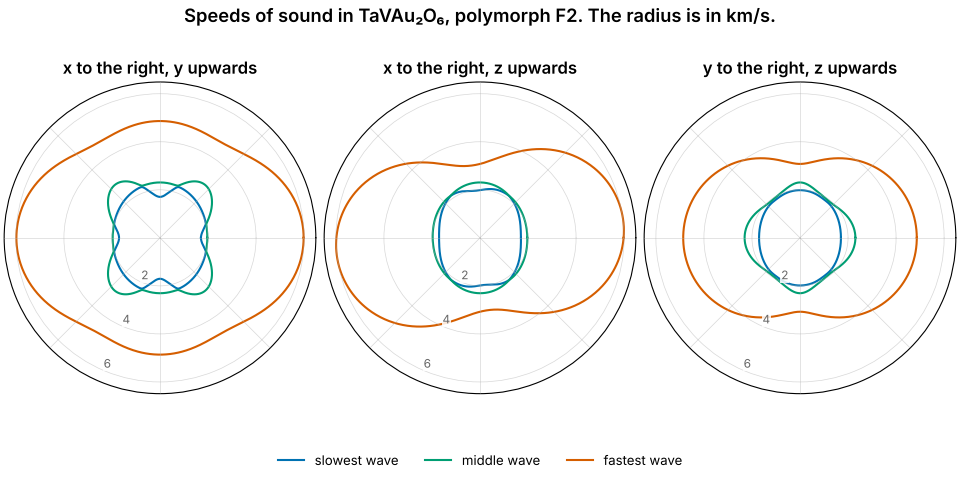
The phase speeds of the three sound waves of polymorph F2 along each direction in the three Cartesian planes. In these planes the slowest falls to 1.70 km/s, and the fastest reaches 6.01 km/s.

For error bars, the working above was repeated on 1,000 tensors. In each, every independent constant was shifted by a Gaussian draw with a standard deviation of 0.44 GPa. The noise in the pressure, 0.01 GPa, was drawn once for all the constants whose indices are both at most 3, and separately for each that has one such index. Half the range that holds the middle 68% of the results gives K = 100.9 ± 0.2 GPa, G = 42.3 ± 0.2 GPa, a Young's modulus of 111.4 ± 0.5 GPa, a Poisson's ratio of 0.316 ± 0.001, a longitudinal speed of 4.180 ± 0.005 km/s, a transverse speed of 2.168 ± 0.005 km/s and a Debye temperature of 305 ± 1 K. These leave out the uncertainty of Hill's mean itself, which the bounds put within ±21.1 GPa for K and ±4.9 GPa for G.

### Films

A film that is held to a substrate has an equal strain e in its plane and no stress on its faces. Its energy per volume is M e², where M is the plane's biaxial modulus, and its strain along the normal is proportional to e. The tensor gives these for the low-index planes:

| plane | biaxial modulus (GPa) | normal strain over e | energy at a misfit of 2% (meV/atom) |
| --- | --- | --- | --- |
| (1 0 0) | 159.2 | -0.57 | 5.3 |
| (0 1 0) | 203.1 | -0.80 | 6.8 |
| (0 0 1) | 267.3 | -1.52 | 8.9 |
| (1 1 0) | 137.0 | -0.98 | 4.6 |
| (1 0 1) | 212.1 | -1.30 | 7.0 |
| (1 0 −1) | 259.4 | -1.48 | 8.6 |
| (0 1 1) | 251.2 | -0.85 | 8.4 |
| (1 1 1) | 199.8 | -0.87 | 6.6 |
| (1 1 −1) | 230.2 | -0.89 | 7.7 |

### How far to trust it

These are the constants of a perfect crystal at 0 K without vibrations. Warming usually softens a crystal, and pores soften a polycrystal much more. No error bar here covers the functional's own error.

## Ideal strength of TaVAu2O6, polymorph F2

The ideal strength is the highest stress that a perfect crystal bears before it gives way. A real one fails at its flaws far sooner, but the ideal strength sets the limit, and shows which bonds go first and whether shear or tension is the easier way to fail.

The values are for this polymorph's structure F2-1.

The settings and the unstrained structure are those of the elastic constants: VASP with plane waves up to 600 eV and r²SCAN+rVV10, in a cell of 20 atoms with a 5×5×3 k-mesh. There is no spin polarisation or spin–orbit coupling. A load is applied in steps, each to the last one's relaxed cell. One strain is imposed, and the other five and the atoms relax until those stresses match the unstrained cell's, to forces under 10 meV/Å, or 20 after eight points. A relaxation starts from a guess in the open learned potential PET-OMat, where that stays near the start. That guess could break a bond too soon, so where the stress falls by over 3% straight after its highest, the step is done again without it. A load ends once its stress has fallen by about 2% from its highest, or after twelve steps, or at a step that doesn't settle. So only the first peak is found, which may be a slip or a change of structure rather than a fracture. The first pull is across the most widely spaced planes. The shear slides the most widely spaced planes along their shortest repeat, in one sense only. The cell keeps whatever symmetry the load leaves it, so a weaker way of failing that breaks that symmetry, or needs a larger cell, would be missed. The numbers of k-points and of points in the Fourier grids stay as they were, so along a stretch the k-mesh gets finer and the grids coarser.

For each point the listings have VASP's last cycle, its energy in eV and its stress, and then the largest force. The stress is in kbar, in the order xx, yy, zz, xy, yz, zx, and is positive in compression. In the tables it is multiplied by −0.1 and resolved on the load. It is the true stress, and the strain is the engineering one. Normal stresses first have the finite basis's offset taken off, which is 0.467 GPa, with tension positive, times the unstrained volume over the cell's own. The unstrained cell keeps a stress of -0.041 -0.037 -0.030 0.000 0.008 0.000 GPa, with tension positive and in the order xx, yy, zz, yz, xz, xy. Indices are the conventional cell's, and Cartesian directions refer to the frame that has x along a and y along b. The unstrained cell's last point was:

```
DAV:   5    -0.439219499180E+03    0.22857E-07   -0.21623E-07  5792   0.781E-03
   1 F= -.43921950E+03 E0= -.43921950E+03  d E =-.754889E-48
  in kB      -4.26440    -4.30108    -4.36767     0.00000     0.00000    -0.08496
```

Gaps are followed on the k-mesh alone, whose points are in the calculated cell's reciprocal vectors, so the true one may be smaller.

The levels, in eV, are:

```
on the mesh  k = -0.4000 0.0000 0.3333  highest filled 5.2827  lowest empty 6.2521
```

The gap is 6.2521 − 5.2827 = 0.9694 eV.

### The pull across (1 0 0)

In Cartesian axes the pull is along (0.98, 0.00, 0.22). Each step adds a strain of 3% to the last cell. At step 6 the stress fell when the relaxation started from the guess, so that run is set aside, and from that step on the listings are of runs without one.

Step 1:

```
point 1
DAV:  15    -0.439044956099E+03   -0.31080E-06   -0.70628E-06 11320   0.205E-02
   1 F= -.43904496E+03 E0= -.43904496E+03  d E =-.252818E-21
  in kB     -68.45193    -4.75533    -6.05266     0.00000     0.00000   -15.31849
  largest force 123.3 meV/Å
point 2
DAV:  11    -0.439046807768E+03   -0.35035E-06   -0.59917E-06  9880   0.180E-02
   1 F= -.43904681E+03 E0= -.43904681E+03  d E =-.792277E-20
  in kB     -71.40726    -4.47151    -8.04848     0.00000     0.00000   -14.92187
  largest force 30.3 meV/Å
point 3
DAV:   8    -0.439047004060E+03   -0.91546E-07   -0.29280E-06  8796   0.197E-02
   1 F= -.43904700E+03 E0= -.43904700E+03  d E =-.313615E-15
  in kB     -71.31421    -4.31778    -7.61182     0.00000     0.00000   -14.81163
  largest force 7.2 meV/Å
```

The last point's cell, positions and forces are:

```
  volume of cell :      267.61
      direct lattice vectors                 reciprocal lattice vectors
     1.097602535 -0.000000000 -5.112856293     0.002836871  0.000000000 -0.194976386
    -0.000000016 -5.730893023 -0.000000003    -0.054745694 -0.174492875 -0.011752533
    -9.104700049  2.865446536 -0.132471722    -0.109491388  0.000000000 -0.023505066

 POSITION                                       TOTAL-FORCE (eV/Angst)
 -----------------------------------------------------------------------------------
     -6.40521     -1.41365     -2.24776         0.001299     -0.000133      0.001600
     -6.00589      0.00000     -5.12158         0.000404     -0.000000      0.001751
     -4.55235     -1.43272     -0.06624         0.000000     -0.000000     -0.000000
     -4.55235      1.43272     -0.06624         0.000000     -0.000000     -0.000000
     -3.98371      0.00000     -2.38222        -0.002206      0.000000     -0.001398
     -4.02339     -2.86545     -2.86310         0.002206     -0.000000      0.001398
     -1.60189     -1.45179     -2.99757        -0.001299      0.000133     -0.001600
     -1.60189     -4.27910     -2.99757        -0.001299     -0.000133     -0.001600
     -6.40521      1.41365     -2.24776         0.001299      0.000133      0.001600
     -6.08606     -2.86545     -4.62540        -0.003345      0.000000      0.000318
     -2.00121     -2.86545     -0.12375        -0.000404      0.000000     -0.001751
     -1.92103      0.00000     -0.61993         0.003345     -0.000000     -0.000318
     -2.31059      0.00000     -2.24917         0.005598     -0.000000      0.004599
     -5.69650     -2.86545     -2.99615        -0.005598      0.000000     -0.004599
     -2.49199     -2.86545     -4.33745        -0.000020     -0.000000      0.002253
     -5.51511      0.00000     -0.90788         0.000020      0.000000     -0.002253
     -0.00000     -2.86545     -0.00000         0.000000     -0.000000     -0.000000
      0.00000      0.00000     -0.00000         0.000000     -0.000000     -0.000000
      0.54880     -4.28139     -2.55643        -0.000000     -0.001140     -0.000000
      0.54880     -1.44951     -2.55643         0.000000      0.001140      0.000000
 -----------------------------------------------------------------------------------
    total drift:                               -0.000000     -0.000000     -0.000000
```

The levels, in eV, are:

```
on the mesh  k = -0.4000 0.0000 0.3333  highest filled 5.1490  lowest empty 5.9196
```

The gap is 5.9196 − 5.1490 = 0.7706 eV.

Step 2:

```
point 1
DAV:  14    -0.438533693001E+03   -0.93569E-06   -0.80434E-06  9808   0.220E-02
   1 F= -.43853369E+03 E0= -.43853369E+03  d E =-.565840E-14
  in kB    -126.66767    -3.11038    -8.95133    -0.00000    -0.00000   -27.50555
  largest force 115.7 meV/Å
point 2
DAV:  11    -0.438536288504E+03    0.17499E-07   -0.53723E-06  9472   0.175E-02
   1 F= -.43853629E+03 E0= -.43853629E+03  d E =-.501332E-15
  in kB    -133.33991    -4.56886   -11.01731    -0.00000    -0.00000   -28.80564
  largest force 22.6 meV/Å
point 3
DAV:   8    -0.438536512466E+03   -0.22032E-06   -0.20563E-06  7624   0.201E-02
   1 F= -.43853651E+03 E0= -.43853651E+03  d E =-.666549E-18
  in kB    -132.28943    -4.16455   -10.67261     0.00000    -0.00000   -28.48157
  largest force 6.3 meV/Å
```

The last point's cell, positions and forces are:

```
  volume of cell :      269.72
      direct lattice vectors                 reciprocal lattice vectors
     1.052537914 -0.000000000 -5.051413204     0.005540763  0.000000000 -0.196809902
    -0.000000000 -5.683957529 -0.000000000    -0.053225920 -0.175933757 -0.011090421
    -9.339135355  2.841978764 -0.262923421    -0.106451839  0.000000000 -0.022180842

 POSITION                                       TOTAL-FORCE (eV/Angst)
 -----------------------------------------------------------------------------------
     -6.56975     -1.40069     -2.30536         0.002192     -0.000598      0.000279
     -6.25618     -0.00000     -5.16033         0.000125     -0.000000     -0.000129
     -4.66957     -1.42099     -0.13146        -0.000000     -0.000000      0.000000
     -4.66957      1.42099     -0.13146        -0.000000      0.000000      0.000000
     -4.08439      0.00000     -2.37681        -0.001054      0.000000      0.000784
     -4.20221     -2.84198     -2.93753         0.001054     -0.000000     -0.000784
     -1.71685     -1.44129     -3.00897        -0.002192      0.000598     -0.000279
     -1.71685     -4.24267     -3.00897        -0.002192     -0.000598     -0.000279
     -6.56975      1.40069     -2.30536         0.002192      0.000598      0.000279
     -6.36222     -2.84198     -4.68207        -0.004323     -0.000000     -0.004612
     -2.03042     -2.84198     -0.15400        -0.000125      0.000000      0.000129
     -1.92437     -0.00000     -0.63226         0.004323      0.000000      0.004612
     -2.40752     -0.00000     -2.24698         0.005739     -0.000000     -0.002143
     -5.87907     -2.84198     -3.06736        -0.005739      0.000000      0.002143
     -2.60857     -2.84198     -4.35303        -0.002551      0.000000      0.005241
     -5.67803     -0.00000     -0.96131         0.002551     -0.000000     -0.005241
      0.00000     -2.84198     -0.00000        -0.000000      0.000000      0.000000
      0.00000      0.00000     -0.00000        -0.000000      0.000000      0.000000
      0.52627     -4.24659     -2.52571         0.000000     -0.000575     -0.000000
      0.52627     -1.43737     -2.52571         0.000000      0.000575      0.000000
 -----------------------------------------------------------------------------------
    total drift:                               -0.000000     -0.000000      0.000000
```

The levels, in eV, are:

```
on the mesh  k = -0.4000 0.0000 0.3333  highest filled 4.9313  lowest empty 5.2991
```

The gap is 5.2991 − 4.9313 = 0.3678 eV.

Step 3:

```
point 1
DAV:  15    -0.437742055616E+03   -0.12503E-06   -0.63190E-06  9280   0.219E-02
   1 F= -.43774206E+03 E0= -.43774144E+03  d E =-.122552E-02
  in kB    -162.18391    -5.71676    -9.81386     0.00000     0.00000   -35.48206
  largest force 234.4 meV/Å
point 2
DAV:  11    -0.437746607153E+03   -0.33284E-07   -0.38629E-06  8392   0.188E-02
   1 F= -.43774661E+03 E0= -.43774618E+03  d E =-.846957E-03
  in kB    -172.28604    -3.55450   -12.87714     0.00000     0.00000   -37.35868
  largest force 25.2 meV/Å
point 3
DAV:   8    -0.437746978568E+03    0.28066E-06   -0.41252E-06  8624   0.210E-02
   1 F= -.43774698E+03 E0= -.43774653E+03  d E =-.902844E-03
  in kB    -170.59797    -4.05313   -12.67001     0.00000     0.00000   -36.92262
  largest force 10.8 meV/Å
point 4
DAV:   7    -0.437747009094E+03   -0.52090E-06   -0.53485E-06  9656   0.262E-02
   1 F= -.43774701E+03 E0= -.43774655E+03  d E =-.918384E-03
  in kB    -170.22835    -4.30702   -12.38017     0.00000     0.00000   -36.75978
  largest force 3.3 meV/Å
```

The last point's cell, positions and forces are:

```
  volume of cell :      272.18
      direct lattice vectors                 reciprocal lattice vectors
     1.012217267 -0.000000000 -4.992537946     0.008015372  0.000000000 -0.198673843
    -0.000000015 -5.641659196 -0.000000003    -0.051742140 -0.177252820 -0.010490514
    -9.584902360  2.820829623 -0.386696874    -0.103484278  0.000000000 -0.020981027

 POSITION                                       TOTAL-FORCE (eV/Angst)
 -----------------------------------------------------------------------------------
     -6.68449     -1.39266     -2.34785        -0.001464      0.000980     -0.000662
     -6.51771      0.00000     -5.20651         0.001061     -0.000000     -0.000086
     -4.79245     -1.41041     -0.19335        -0.000000     -0.000000     -0.000000
     -4.79245      1.41041     -0.19335        -0.000000     -0.000000     -0.000000
     -4.20401      0.00000     -2.36916         0.001752     -0.000000     -0.001370
     -4.36867     -2.82083     -3.01007        -0.001752      0.000000      0.001370
     -1.88819     -1.42817     -3.03139         0.001464     -0.000980      0.000662
     -1.88819     -4.21349     -3.03139         0.001464      0.000980      0.000662
     -6.68449      1.39266     -2.34785        -0.001464     -0.000980     -0.000662
     -6.65834     -2.82083     -4.72917         0.001517     -0.000000     -0.002885
     -2.05498     -2.82083     -0.17272        -0.001061      0.000000      0.000086
     -1.91434      0.00000     -0.65007        -0.001517      0.000000      0.002885
     -2.52646      0.00000     -2.24398        -0.001243      0.000000      0.002219
     -6.04623     -2.82083     -3.13526         0.001243     -0.000000     -0.002219
     -2.72997     -2.82083     -4.37013        -0.001123      0.000000     -0.000504
     -5.84272      0.00000     -1.00911         0.001123     -0.000000      0.000504
     -0.00000     -2.82083     -0.00000        -0.000000     -0.000000     -0.000000
      0.00000      0.00000     -0.00000        -0.000000     -0.000000     -0.000000
      0.50611     -4.21679     -2.49627         0.000000      0.000368      0.000000
      0.50611     -1.42487     -2.49627        -0.000000     -0.000368     -0.000000
 -----------------------------------------------------------------------------------
    total drift:                                0.000000     -0.000000     -0.000000
```

The levels, in eV, are:

```
on the mesh  k = 0.4000 0.0000 0.3333  highest filled 4.4800  lowest empty 4.6049
on the mesh  k = -0.4000 0.2000 0.3333  highest filled 3.9987  lowest empty 4.5010
```

The gap is 4.5010 − 4.4800 = 0.0210 eV.

Step 4:

```
point 1
DAV:  17    -0.436806907764E+03   -0.50841E-06   -0.36410E-06  8168   0.223E-02
   1 F= -.43680691E+03 E0= -.43680597E+03  d E =-.187691E-02
  in kB    -186.83432   -11.21065    -8.40281     0.00000     0.00000   -41.48584
  largest force 334.5 meV/Å
point 2
DAV:  11    -0.436815150216E+03   -0.18939E-06   -0.89915E-06  9520   0.280E-02
   1 F= -.43681515E+03 E0= -.43681429E+03  d E =-.172231E-02
  in kB    -195.25148    -4.89503   -13.54709     0.00000     0.00000   -41.91108
  largest force 48.4 meV/Å
point 3
DAV:  11    -0.436815953688E+03   -0.45698E-06   -0.27253E-06  7696   0.147E-02
   1 F= -.43681595E+03 E0= -.43681518E+03  d E =-.154925E-02
  in kB    -191.75017    -4.44946   -13.35572     0.00000     0.00000   -41.31602
  largest force 9.6 meV/Å
```

The last point's cell, positions and forces are:

```
  volume of cell :      275.64
      direct lattice vectors                 reciprocal lattice vectors
     0.975332636 -0.000000000 -4.971120513     0.010301644  0.000000000 -0.199140710
    -0.000000014 -5.579572040 -0.000000003    -0.050312795 -0.179225215 -0.009871358
    -9.837979359  2.789786045 -0.508923371    -0.100625589  0.000000000 -0.019742716

 POSITION                                       TOTAL-FORCE (eV/Angst)
 -----------------------------------------------------------------------------------
     -6.77156     -1.37966     -2.39888        -0.000831      0.000291      0.000323
     -6.78338      0.00000     -5.29792        -0.003145      0.000000      0.000645
     -4.91899     -1.39489     -0.25446        -0.000000      0.000000      0.000000
     -4.91899      1.39489     -0.25446        -0.000000      0.000000      0.000000
     -4.33260      0.00000     -2.37174         0.001412     -0.000000      0.003950
     -4.53005     -2.78979     -3.10831        -0.001412      0.000000     -0.003950
     -2.09109     -1.41012     -3.08117         0.000831     -0.000291     -0.000323
     -2.09109     -4.16945     -3.08117         0.000831      0.000291     -0.000323
     -6.77156      1.37966     -2.39888        -0.000831     -0.000291      0.000323
     -6.96889     -2.78979     -4.78911        -0.009022      0.000000     -0.003301
     -2.07927     -2.78979     -0.18212         0.003145     -0.000000     -0.000645
     -1.89375      0.00000     -0.69093         0.009022     -0.000000      0.003301
     -2.65563      0.00000     -2.25402        -0.004138      0.000000     -0.005146
     -6.20702     -2.78979     -3.22603         0.004138     -0.000000      0.005146
     -2.85565     -2.78979     -4.41751         0.002721     -0.000000      0.001043
     -6.00699      0.00000     -1.06254        -0.002721      0.000000     -0.001043
     -0.00000     -2.78979     -0.00000        -0.000000      0.000000      0.000000
      0.00000      0.00000     -0.00000        -0.000000      0.000000      0.000000
      0.48767     -4.17469     -2.48556         0.000000      0.001655      0.000000
      0.48767     -1.40489     -2.48556        -0.000000     -0.001655     -0.000000
 -----------------------------------------------------------------------------------
    total drift:                                0.000000      0.000000      0.000000
```

Its bands cross the Fermi level, so it has no gap.

Step 5:

```
point 1
DAV:  15    -0.435725339687E+03   -0.90263E-06   -0.45137E-06  9048   0.187E-02
   1 F= -.43572534E+03 E0= -.43572486E+03  d E =-.954375E-03
  in kB    -211.10542    -3.11845   -11.09914    -0.00000    -0.00000   -47.65296
  largest force 262.2 meV/Å
point 2
DAV:  12    -0.435733365692E+03   -0.41250E-06   -0.45914E-06  8408   0.194E-02
   1 F= -.43573337E+03 E0= -.43573288E+03  d E =-.971596E-03
  in kB    -225.48988    -4.68290   -15.27409    -0.00000    -0.00000   -48.34508
  largest force 56.0 meV/Å
point 3
DAV:  10    -0.435734834973E+03   -0.11890E-06   -0.32597E-06  8144   0.232E-02
   1 F= -.43573483E+03 E0= -.43573435E+03  d E =-.972149E-03
  in kB    -221.19335    -3.82953   -14.49396    -0.00000    -0.00000   -47.63088
  largest force 8.8 meV/Å
```

The last point's cell, positions and forces are:

```
  volume of cell :      280.29
      direct lattice vectors                 reciprocal lattice vectors
     0.946235764  0.000000000 -4.940047488     0.012209177 -0.000000000 -0.200088611
     0.000000014 -5.549287653  0.000000003    -0.048902372 -0.180203310 -0.009366949
   -10.106332199  2.774643802 -0.616676792    -0.097804745 -0.000000000 -0.018733898

 POSITION                                       TOTAL-FORCE (eV/Angst)
 -----------------------------------------------------------------------------------
     -6.89043     -1.37267     -2.43582        -0.000295      0.000119      0.002239
     -7.02951     -0.00001     -5.35488         0.001258      0.000000     -0.001789
     -5.05317     -1.38733     -0.30834        -0.000000      0.000000     -0.000000
     -5.05317      1.38732     -0.30834        -0.000000     -0.000000     -0.000000
     -4.45149     -0.00001     -2.36827        -0.000452     -0.000000     -0.000490
     -4.70861     -2.77465     -3.18845         0.000452      0.000000      0.000490
     -2.26966     -1.40199     -3.12090         0.000295     -0.000119     -0.002239
     -2.26966     -4.14731     -3.12090         0.000295      0.000119     -0.002239
     -6.89043      1.37266     -2.43582        -0.000295     -0.000119      0.002239
     -7.27874     -2.77465     -4.81474        -0.004084     -0.000000     -0.004308
     -2.13058     -2.77465     -0.20184        -0.001258     -0.000000      0.001789
     -1.88136     -0.00001     -0.74198         0.004084      0.000000      0.004308
     -2.77258     -0.00001     -2.26504        -0.007622     -0.000000      0.004318
     -6.38751     -2.77465     -3.29169         0.007622      0.000000     -0.004318
     -2.98896     -2.77465     -4.44911        -0.000654     -0.000000      0.003423
     -6.17114     -0.00001     -1.10762         0.000654      0.000000     -0.003423
      0.00000     -2.77465      0.00000        -0.000000     -0.000000     -0.000000
      0.00000     -0.00001      0.00000        -0.000000      0.000000     -0.000000
      0.47312     -4.15301     -2.47002        -0.000000      0.000802     -0.000000
      0.47312     -1.39629     -2.47002         0.000000     -0.000802      0.000000
 -----------------------------------------------------------------------------------
    total drift:                               -0.000000      0.289215      0.000000
```

The total drift is the net force, which VASP takes off the atoms.

Its bands cross the Fermi level, so it has no gap.

Step 6:

```
point 1
DAV:  17    -0.434285630799E+03   -0.86309E-06   -0.69144E-06 10248   0.210E-02
   1 F= -.43428563E+03 E0= -.43428341E+03  d E =-.444421E-02
  in kB    -310.21391   -30.34650   -46.39965    -0.00000    -0.00000   -60.00295
  largest force 994.3 meV/Å
point 2
DAV:  14    -0.434474823587E+03   -0.11802E-06   -0.56317E-06  9000   0.228E-02
   1 F= -.43447482E+03 E0= -.43447275E+03  d E =-.415198E-02
  in kB    -209.24684    -5.66186   -12.90925    -0.00000    -0.00000   -46.45290
  largest force 498.1 meV/Å
point 3
DAV:  12    -0.434495910935E+03    0.96485E-06   -0.49961E-06  8872   0.190E-02
   1 F= -.43449591E+03 E0= -.43449396E+03  d E =-.390104E-02
  in kB    -222.92707    -0.61034   -10.73820    -0.00000    -0.00000   -48.22200
  largest force 289.0 meV/Å
point 4
DAV:  12    -0.434505263899E+03    0.40359E-06   -0.35485E-06  8416   0.163E-02
   1 F= -.43450526E+03 E0= -.43450351E+03  d E =-.350198E-02
  in kB    -218.43530    -4.64847   -13.75430    -0.00000    -0.00000   -45.59180
  largest force 56.8 meV/Å
point 5
DAV:  11    -0.434507742939E+03   -0.45215E-06   -0.51155E-06  8944   0.238E-02
   1 F= -.43450774E+03 E0= -.43450596E+03  d E =-.356069E-02
  in kB    -208.55891    -4.56656   -13.32667    -0.00000    -0.00000   -43.56466
  largest force 39.1 meV/Å
point 6
DAV:  11    -0.434509807771E+03   -0.90669E-06   -0.63981E-06  9776   0.263E-02
   1 F= -.43450981E+03 E0= -.43450802E+03  d E =-.357657E-02
  in kB    -200.84990    -4.07811   -13.08643    -0.00000    -0.00000   -41.56376
  largest force 37.7 meV/Å
point 7
DAV:  14    -0.434520327288E+03   -0.15579E-06   -0.42963E-06  8208   0.211E-02
   1 F= -.43452033E+03 E0= -.43451830E+03  d E =-.404671E-02
  in kB    -161.35279    -4.08528   -11.57973    -0.00000    -0.00000   -33.38551
  largest force 93.7 meV/Å
point 8
DAV:  14    -0.434538062083E+03    0.67592E-06   -0.73126E-06  8896   0.287E-02
   1 F= -.43453806E+03 E0= -.43453469E+03  d E =-.673850E-02
  in kB    -123.16676    -3.65060   -12.76837    -0.00000    -0.00000   -24.47483
  largest force 183.2 meV/Å
point 9
DAV:  16    -0.434545685071E+03   -0.31261E-07   -0.79789E-07  6992   0.130E-02
   1 F= -.43454569E+03 E0= -.43454260E+03  d E =-.616022E-02
  in kB     -93.22068    -0.94000   -11.95695    -0.00000    -0.00000   -19.26261
  largest force 277.2 meV/Å
point 10
DAV:  13    -0.434538544825E+03    0.18554E-06   -0.55781E-06  9472   0.190E-02
   1 F= -.43453854E+03 E0= -.43453510E+03  d E =-.688559E-02
  in kB    -102.33881    -5.10973    -2.03610    -0.00000    -0.00000   -27.60916
  largest force 568.0 meV/Å
point 11
DAV:  13    -0.434557014536E+03   -0.20120E-06   -0.38835E-06  8440   0.194E-02
   1 F= -.43455701E+03 E0= -.43455390E+03  d E =-.622773E-02
  in kB    -104.56978    -4.35170    -9.78761    -0.00000    -0.00000   -19.75717
  largest force 135.7 meV/Å
point 12
DAV:  12    -0.434559792234E+03    0.81883E-06   -0.34957E-06  7080   0.183E-02
   1 F= -.43455979E+03 E0= -.43455669E+03  d E =-.620376E-02
  in kB    -103.06610    -4.36795    -6.51812    -0.00000    -0.00000   -20.73845
  largest force 124.2 meV/Å
point 13
DAV:  10    -0.434561518403E+03   -0.22027E-06   -0.76378E-06  9504   0.325E-02
   1 F= -.43456152E+03 E0= -.43455843E+03  d E =-.616815E-02
  in kB    -104.20381    -4.26474    -6.44769    -0.00000    -0.00000   -20.71598
  largest force 67.0 meV/Å
point 14
DAV:  11    -0.434562618508E+03   -0.64472E-06   -0.39471E-06  7448   0.328E-02
   1 F= -.43456262E+03 E0= -.43455957E+03  d E =-.608856E-02
  in kB    -104.56019    -4.01717    -7.66014    -0.00000    -0.00000   -18.94639
  largest force 30.0 meV/Å
point 15
DAV:  11    -0.434563041305E+03   -0.48008E-06   -0.18701E-06  7176   0.247E-02
   1 F= -.43456304E+03 E0= -.43456003E+03  d E =-.603152E-02
  in kB    -102.88586    -3.83704    -7.48687    -0.00000    -0.00000   -18.44051
  largest force 32.8 meV/Å
point 16
DAV:   8    -0.434563022496E+03    0.86526E-07   -0.32847E-06  7768   0.231E-02
   1 F= -.43456302E+03 E0= -.43455999E+03  d E =-.605591E-02
  in kB    -103.15924    -3.97033    -7.65008    -0.00000    -0.00000   -18.61892
  largest force 4.6 meV/Å
```

The last point's cell, positions and forces are:

```
  volume of cell :      285.58
      direct lattice vectors                 reciprocal lattice vectors
     1.261886122  0.000000001 -4.859792061     0.000854046 -0.000000000 -0.205548361
     0.000000013 -5.513642330  0.000000002    -0.046913415 -0.181368312 -0.012181465
   -10.646446033  2.756821140 -0.044235582    -0.093826831 -0.000000000 -0.024362930

 POSITION                                       TOTAL-FORCE (eV/Angst)
 -----------------------------------------------------------------------------------
     -7.19712     -1.36197     -2.10086        -0.000700      0.000763     -0.002516
     -6.63401      0.00001     -4.61896         0.001510      0.000000     -0.002986
     -5.32322     -1.37840     -0.02212         0.000000      0.000000      0.000000
     -5.32322     -4.13523     -0.02212        -0.000000     -0.000000      0.000000
     -4.37505      0.00001     -1.98939        -0.000375     -0.000000      0.000448
     -5.00951     -2.75681     -2.91464         0.000375      0.000000     -0.000448
     -2.18744     -1.39484     -2.80317         0.000700     -0.000763      0.002516
     -2.18744     -4.11879     -2.80317         0.000700      0.000763      0.002516
     -7.19712      1.36198     -2.10086        -0.000700     -0.000763     -0.002516
     -7.44772     -2.75681     -4.55912        -0.000484     -0.000000     -0.004530
     -2.75055     -2.75681     -0.28507        -0.001510     -0.000000      0.002986
     -1.93684      0.00001     -0.34491         0.000484      0.000000      0.004530
     -2.73540      0.00001     -1.95449        -0.000709      0.000000      0.004330
     -6.64916     -2.75681     -2.94954         0.000709     -0.000000     -0.004330
     -2.96826     -2.75681     -4.10249         0.003340      0.000000     -0.002633
     -6.41630      0.00001     -0.80154        -0.003340     -0.000000      0.002633
      0.00000     -2.75681      0.00000         0.000000      0.000000      0.000000
      0.00000     -5.51364      0.00000         0.000000      0.000000      0.000000
      0.63094     -4.11600     -2.42990         0.000000     -0.001770      0.000000
      0.63094     -1.39762     -2.42990        -0.000000      0.001770     -0.000000
 -----------------------------------------------------------------------------------
    total drift:                                0.000000     -0.313135      0.000000
```

Its bands cross the Fermi level, so it has no gap.

The table follows the longest of each kind of bond that the unstrained crystal has, which are the contacts within 1.2 times an atom's nearest distance and under 1 Å longer than the sum of the covalent radii, or else under 1.1 times that sum, counting only a cation's distances to anions. Together, the steps are:

| strain (%) | stress (GPa) | energy (meV/atom) | volume (Å³/atom) | space group | gap on the mesh (eV) | longest Au–O (Å) | longest Ta–O (Å) | longest V–O (Å) |
| --- | --- | --- | --- | --- | --- | --- | --- | --- |
| 0.00 | -0.036 | 0.00 | 13.312 | C2/m | 0.969 | 2.127 | 2.139 | 1.786 |
| 3.00 | 6.994 | 8.62 | 13.381 | C2/m | 0.771 | 2.195 | 2.141 | 1.780 |
| 6.09 | 13.402 | 34.15 | 13.486 | C2/m | 0.368 | 2.295 | 2.136 | 1.771 |
| 9.28 | 17.380 | 73.65 | 13.609 | C2/m | 0.021 | 2.453 | 2.130 | 1.751 |
| 12.57 | 19.634 | 120.22 | 13.782 | C2/m | none | 2.647 | 2.125 | 1.739 |
| 15.95 | 22.720 | 174.26 | 14.015 | C2/m | none | 2.819 | 2.132 | 1.765 |
| 19.24 | 10.220 | 232.98 | 14.279 | C2/m | none | 2.843 | 2.362 | 1.797 |

In the relaxed steps the other five stresses stay within 0.310 GPa of the unstrained cell's. The first step's rise in stress over its strain is 234.4 GPa, where the elastic tensor, calculated separately, gives 235.3 for a very small one. The work of a step is the mean of stress times volume at its two ends, times its logarithmic strain, summed over the components. Up to step 5 that comes to 173.6 meV per atom, against a rise in energy of 174.3.

The highest stress is 22.72 GPa, at step 5, so the peak lies at a strain between 12.6 and 19.2%. The curve doesn't bend steadily downwards before it, so the steps set no upper limit, and the strength is at least that. At step 6 the bond that has stretched most in proportion, which need not be the longest, is Au–O, from 1.98 Å at rest to 2.77.

### The pull along [0 0 1]

In Cartesian axes the pull is along (-0.22, 0.00, 0.98). Each step adds a strain of 3% to the last cell.

Step 1:

```
point 1
DAV:  14    -0.439178266041E+03   -0.33491E-06   -0.42886E-06  7552   0.158E-02
   1 F= -.43917827E+03 E0= -.43917827E+03  d E =-.306712E-26
  in kB      -1.83243    -0.15380   -17.88107    -0.00000     0.00000     3.83547
  largest force 60.0 meV/Å
point 2
DAV:   9    -0.439179298829E+03   -0.25040E-06   -0.47905E-06  8464   0.168E-02
   1 F= -.43917930E+03 E0= -.43917930E+03  d E =-.188033E-60
  in kB      -4.94968    -4.22944   -19.74868    -0.00000     0.00000     3.25203
  largest force 12.9 meV/Å
point 3
DAV:   7    -0.439179360420E+03    0.10299E-06   -0.55451E-06  9680   0.266E-02
   1 F= -.43917936E+03 E0= -.43917936E+03  d E =-.985829E-39
  in kB      -5.08711    -4.33112   -19.57609    -0.00000     0.00000     3.28532
  largest force 6.3 meV/Å
```

The last point's cell, positions and forces are:

```
  volume of cell :      271.47
      direct lattice vectors                 reciprocal lattice vectors
     1.174816513  0.000000000 -5.337284366    -0.001215949 -0.000000000 -0.187628848
     0.000000000 -5.753373241  0.000000000    -0.056557860 -0.173811077 -0.012449235
    -8.853132992  2.876686620  0.057373672    -0.113115720 -0.000000000 -0.024898470

 POSITION                                       TOTAL-FORCE (eV/Angst)
 -----------------------------------------------------------------------------------
     -6.18357     -1.42412     -2.20690         0.000014      0.000294      0.001618
     -5.70420     -0.00000     -5.26635        -0.000951     -0.000000      0.000298
     -4.42657     -1.43834      0.02869         0.000000     -0.000000     -0.000000
     -4.42657      1.43834      0.02869         0.000000     -0.000000     -0.000000
     -3.87449     -0.00000     -2.41197         0.000200     -0.000000      0.000256
     -3.80383     -2.87669     -2.86794        -0.000200      0.000000     -0.000256
     -1.49475     -1.45256     -3.07302        -0.000014     -0.000294     -0.001618
     -1.49475     -4.30081     -3.07302        -0.000014      0.000294     -0.001618
     -6.18357      1.42412     -2.20690         0.000014     -0.000294      0.001618
     -5.79389     -2.87669     -4.60781        -0.000165      0.000000     -0.001656
     -1.97412     -2.87669     -0.01356         0.000951      0.000000     -0.000298
     -1.88443      0.00000     -0.67210         0.000165     -0.000000      0.001656
     -2.20420      0.00000     -2.30985         0.003473      0.000000     -0.000458
     -5.47411     -2.87669     -2.97006        -0.003473     -0.000000      0.000458
     -2.35528     -2.87669     -4.42429        -0.006012     -0.000000      0.001771
     -5.32304      0.00000     -0.85562         0.006012      0.000000     -0.001771
      0.00000     -2.87669      0.00000         0.000000      0.000000     -0.000000
      0.00000      0.00000      0.00000         0.000000      0.000000     -0.000000
      0.58741     -4.30027     -2.66864         0.000000     -0.001684      0.000000
      0.58741     -1.45310     -2.66864        -0.000000      0.001684     -0.000000
 -----------------------------------------------------------------------------------
    total drift:                               -0.000000      0.000000      0.000000
```

The levels, in eV, are:

```
on the mesh  k = -0.4000 0.0000 0.3333  highest filled 5.1422  lowest empty 6.0586
```

The gap is 6.0586 − 5.1422 = 0.9164 eV.

Step 2:

```
point 1
DAV:  14    -0.439064391480E+03   -0.44151E-06   -0.77459E-06  8008   0.219E-02
   1 F= -.43906439E+03 E0= -.43906439E+03  d E =-.709146E-86
  in kB      -2.80767    -0.89664   -30.46195     0.00000    -0.00000     6.26937
  largest force 56.0 meV/Å
point 2
DAV:   9    -0.439065296227E+03    0.14734E-08   -0.35814E-06  8040   0.176E-02
   1 F= -.43906530E+03 E0= -.43906530E+03  d E =-.221676E-65
  in kB      -5.46483    -4.04033   -31.84484     0.00000    -0.00000     5.94396
  largest force 12.5 meV/Å
point 3
DAV:   7    -0.439065316827E+03    0.50006E-06   -0.31530E-06  8416   0.186E-02
   1 F= -.43906532E+03 E0= -.43906532E+03  d E =-.135966E-53
  in kB      -5.67138    -4.36341   -31.75144     0.00000    -0.00000     5.99787
  largest force 6.0 meV/Å
```

The last point's cell, positions and forces are:

```
  volume of cell :      276.86
      direct lattice vectors                 reciprocal lattice vectors
     1.202858557 -0.000000000 -5.499001490    -0.002334069  0.000000000 -0.182361754
     0.000000000 -5.723253206 -0.000000000    -0.056838087 -0.174725801 -0.012432835
    -8.821615938  2.861626603  0.112908856    -0.113676175  0.000000000 -0.024865671

 POSITION                                       TOTAL-FORCE (eV/Angst)
 -----------------------------------------------------------------------------------
     -6.14408     -1.41895     -2.22832         0.000101      0.000182      0.000567
     -6.85199     -0.00000      0.05059        -0.001450     -0.000000     -0.000534
     -4.41081     -1.43081      0.05645        -0.000000      0.000000      0.000000
     -4.41081      1.43081      0.05645        -0.000000      0.000000      0.000000
     -3.85654     -0.00000     -2.43411         0.000845     -0.000000     -0.000710
     -3.76222     -2.86163     -2.95198        -0.000845      0.000000      0.000710
     -1.47467     -1.44268     -3.15777        -0.000101     -0.000182     -0.000567
     -1.47467     -4.28058     -3.15777        -0.000101      0.000182     -0.000567
     -6.14408      1.41895     -2.22832         0.000101     -0.000182      0.000567
     -5.76662     -2.86163     -4.64771        -0.000556     -0.000000     -0.001452
     -0.76677     -2.86163     -5.43669         0.001450      0.000000      0.000534
     -1.85214     -0.00000     -0.73838         0.000556      0.000000      0.001452
     -2.18348      0.00000     -2.37214         0.005816      0.000000      0.001262
     -5.43527     -2.86163     -3.01396        -0.005816     -0.000000     -0.001262
     -2.32927     -2.86163     -4.52688        -0.004481      0.000000      0.002548
     -5.28949     -0.00000     -0.85921         0.004481     -0.000000     -0.002548
      0.00000     -2.86163     -0.00000        -0.000000      0.000000      0.000000
      0.00000      0.00000      0.00000        -0.000000      0.000000      0.000000
      0.60143     -4.27897     -2.74950        -0.000000     -0.000994     -0.000000
      0.60143     -1.44428     -2.74950        -0.000000      0.000994      0.000000
 -----------------------------------------------------------------------------------
    total drift:                                0.000000      0.000000     -0.000000
```

The levels, in eV, are:

```
on the mesh  k = -0.4000 0.0000 0.3333  highest filled 5.0045  lowest empty 5.8652
```

The gap is 5.8652 − 5.0045 = 0.8607 eV.

Step 3:

```
point 1
DAV:  14    -0.438888716016E+03   -0.92139E-06   -0.81590E-06  8784   0.217E-02
   1 F= -.43888872E+03 E0= -.43888872E+03  d E =-.866248E-72
  in kB      -3.15495    -0.65823   -39.48639     0.00000    -0.00000     8.50247
  largest force 69.2 meV/Å
point 2
DAV:  10    -0.438889776606E+03   -0.99681E-09   -0.37569E-06  8328   0.178E-02
   1 F= -.43888978E+03 E0= -.43888978E+03  d E =-.316513E-71
  in kB      -5.94876    -4.17608   -41.95696     0.00000    -0.00000     8.10141
  largest force 25.3 meV/Å
point 3
DAV:   8    -0.438889941671E+03    0.70865E-06   -0.38170E-06  8674   0.196E-02
   1 F= -.43888994E+03 E0= -.43888994E+03  d E =-.128971E-64
  in kB      -6.14274    -4.23187   -41.43442     0.00000    -0.00000     8.17431
  largest force 7.8 meV/Å
```

The last point's cell, positions and forces are:

```
  volume of cell :      282.37
      direct lattice vectors                 reciprocal lattice vectors
     1.230025199 -0.000000000 -5.665962118    -0.003392768 -0.000000000 -0.177229069
     0.000000000 -5.696010863  0.000000000    -0.057148148 -0.175561463 -0.012406306
    -8.785701904  2.848005432  0.168188239    -0.114296296 -0.000000000 -0.024812613

 POSITION                                       TOTAL-FORCE (eV/Angst)
 -----------------------------------------------------------------------------------
     -6.10078     -1.41456     -2.24994         0.000953      0.000276      0.002022
     -6.82335     -0.00000      0.02510        -0.001823     -0.000000     -0.000070
     -4.39285     -1.42400      0.08409        -0.000000      0.000000      0.000000
     -4.39285      1.42400      0.08409        -0.000000      0.000000      0.000000
     -3.83644      0.00000     -2.45819         0.000965      0.000000      0.001387
     -3.71923     -2.84801     -3.03958        -0.000965     -0.000000     -0.001387
     -1.45489     -1.43344     -3.24783        -0.000953     -0.000276     -0.002022
     -1.45489     -4.26257     -3.24783        -0.000953      0.000276     -0.002022
     -6.10078      1.41456     -2.24994         0.000953     -0.000276      0.002022
     -5.74182     -2.84801     -4.68598        -0.002709     -0.000000     -0.001662
     -0.73233     -2.84801     -5.52287         0.001823      0.000000      0.000070
     -1.81386     -0.00000     -0.81180         0.002709      0.000000      0.001662
     -2.16115     -0.00000     -2.44054         0.005848      0.000000      0.005135
     -5.39453     -2.84801     -3.05724        -0.005848     -0.000000     -0.005135
     -2.30369     -2.84801     -4.63422        -0.004492      0.000000      0.004065
     -5.25199     -0.00000     -0.86355         0.004492     -0.000000     -0.004065
      0.00000     -2.84801      0.00000        -0.000000      0.000000      0.000000
      0.00000      0.00000      0.00000        -0.000000      0.000000      0.000000
      0.61501     -4.25942     -2.83298         0.000000     -0.000021      0.000000
      0.61501     -1.43659     -2.83298         0.000000      0.000021      0.000000
 -----------------------------------------------------------------------------------
    total drift:                                0.000000      0.000000      0.000000
```

The levels, in eV, are:

```
on the mesh  k = -0.4000 0.0000 0.3333  highest filled 4.8687  lowest empty 5.6750
```

The gap is 5.6750 − 4.8687 = 0.8063 eV.

Step 4:

```
point 1
DAV:  15    -0.438659957183E+03   -0.55155E-06   -0.48324E-06  7456   0.133E-02
   1 F= -.43865996E+03 E0= -.43865996E+03  d E =-.418651E-27
  in kB      -3.12144    -1.29635   -46.85546     0.00000    -0.00000     9.94550
  largest force 69.3 meV/Å
point 2
DAV:  11    -0.438661256507E+03   -0.12594E-06   -0.20960E-06  7864   0.161E-02
   1 F= -.43866126E+03 E0= -.43866126E+03  d E =-.333891E-15
  in kB      -6.27079    -4.02600   -50.24327     0.00000    -0.00000     9.86379
  largest force 38.3 meV/Å
point 3
DAV:   9    -0.438661609408E+03    0.85097E-06   -0.31393E-06  8720   0.180E-02
   1 F= -.43866161E+03 E0= -.43866161E+03  d E =-.143509E-11
  in kB      -6.42708    -4.09199   -49.49546     0.00000    -0.00000     9.95477
  largest force 8.6 meV/Å
```

The last point's cell, positions and forces are:

```
  volume of cell :      287.95
      direct lattice vectors                 reciprocal lattice vectors
     1.255274934 -0.000000000 -5.838554467    -0.004368204  0.000000000 -0.172214424
     0.000000000 -5.670542792 -0.000000000    -0.057489081 -0.176349961 -0.012360012
    -8.744993586  2.835271396  0.221816019    -0.114978163  0.000000000 -0.024720024

 POSITION                                       TOTAL-FORCE (eV/Angst)
 -----------------------------------------------------------------------------------
     -6.05372     -1.41068     -2.27226         0.001181      0.000502      0.001884
     -6.79270      0.00000     -0.00409        -0.002865     -0.000000     -0.000805
     -4.37250     -1.41764      0.11091         0.000000     -0.000000      0.000000
     -4.37250      1.41764      0.11091         0.000000     -0.000000      0.000000
     -3.81326      0.00000     -2.48327         0.001077      0.000000      0.001711
     -3.67646     -2.83527     -3.13347        -0.001077     -0.000000     -0.001711
     -1.43600     -1.42459     -3.34448        -0.001181     -0.000502     -0.001884
     -1.43600     -4.24595     -3.34448        -0.001181      0.000502     -0.001884
     -6.05372      1.41068     -2.27226         0.001181     -0.000502      0.001884
     -5.72178     -2.83527     -4.72446        -0.002602     -0.000000     -0.002475
     -0.69702     -2.83527     -5.61265         0.002865      0.000000      0.000805
     -1.76794     -0.00000     -0.89228         0.002602      0.000000      0.002475
     -2.13677      0.00000     -2.51457         0.004982      0.000000      0.006972
     -5.35295     -2.83527     -3.10217        -0.004982     -0.000000     -0.006972
     -2.27865     -2.83527     -4.74798        -0.002619      0.000000      0.003395
     -5.21107      0.00000     -0.86876         0.002619     -0.000000     -0.003395
      0.00000     -2.83527     -0.00000         0.000000     -0.000000      0.000000
      0.00000      0.00000      0.00000         0.000000     -0.000000      0.000000
      0.62764     -4.24064     -2.91928        -0.000000     -0.001433     -0.000000
      0.62764     -1.42991     -2.91928         0.000000      0.001433      0.000000
 -----------------------------------------------------------------------------------
    total drift:                                0.000000     -0.000000      0.000000
```

The levels, in eV, are:

```
on the mesh  k = -0.4000 0.0000 0.3333  highest filled 4.7354  lowest empty 5.4899
```

The gap is 5.4899 − 4.7354 = 0.7545 eV.

Step 5:

```
point 1
DAV:  15    -0.438381813336E+03   -0.17295E-06   -0.46527E-06  7392   0.214E-02
   1 F= -.43838181E+03 E0= -.43838181E+03  d E =-.129574E-15
  in kB      -3.92039    -1.57125   -52.71946     0.00000    -0.00000    11.29935
  largest force 101.8 meV/Å
point 2
DAV:  12    -0.438382752298E+03   -0.23469E-07   -0.97983E-06  8512   0.215E-02
   1 F= -.43838275E+03 E0= -.43838275E+03  d E =-.880423E-11
  in kB      -7.53262    -3.74021   -59.30419     0.00000    -0.00000    11.29432
  largest force 99.1 meV/Å
point 3
DAV:  11    -0.438386594687E+03   -0.27756E-06   -0.50377E-06  8240   0.182E-02
   1 F= -.43838659E+03 E0= -.43838659E+03  d E =-.392503E-54
  in kB      -6.31914    -3.84915   -55.80578     0.00000    -0.00000    11.50960
  largest force 11.9 meV/Å
point 4
DAV:   8    -0.438386603199E+03   -0.20499E-06   -0.16642E-06  7752   0.155E-02
   1 F= -.43838660E+03 E0= -.43838660E+03  d E =-.158043E-60
  in kB      -6.39450    -3.91393   -56.09316     0.00000    -0.00000    11.50472
  largest force 5.2 meV/Å
```

The last point's cell, positions and forces are:

```
  volume of cell :      293.57
      direct lattice vectors                 reciprocal lattice vectors
     1.279653468 -0.000000000 -6.016672233    -0.005294904  0.000000000 -0.167330977
     0.000000000 -5.646498409 -0.000000000    -0.057861592 -0.177100909 -0.012306269
    -8.699861250  2.823249204  0.275292288    -0.115723184 -0.000000000 -0.024612538

 POSITION                                       TOTAL-FORCE (eV/Angst)
 -----------------------------------------------------------------------------------
     -6.00257     -1.40713     -2.29455        -0.000050      0.000146      0.001816
     -6.76059     -0.00000     -0.03549         0.000085      0.000000      0.001921
     -4.34993     -1.41162      0.13765        -0.000000      0.000000     -0.000000
     -4.34993      1.41162      0.13765        -0.000000      0.000000     -0.000000
     -3.78550      0.00000     -2.50685        -0.000793      0.000000      0.000004
     -3.63471     -2.82325     -3.23453         0.000793     -0.000000     -0.000004
     -1.41764     -1.41612     -3.44683         0.000050     -0.000146     -0.001816
     -1.41764     -4.23038     -3.44683         0.000050      0.000146     -0.001816
     -6.00257      1.40713     -2.29455        -0.000050     -0.000146      0.001816
     -5.70705     -2.82325     -4.76266        -0.002122      0.000000      0.000049
     -0.65962     -2.82325     -5.70589        -0.000085     -0.000000     -0.001921
     -1.71316     -0.00000     -0.97872         0.002122     -0.000000     -0.000049
     -2.10950     -0.00000     -2.59272        -0.001025     -0.000000     -0.003608
     -5.31071     -2.82325     -3.14866         0.001025      0.000000      0.003608
     -2.25270     -2.82325     -4.86760         0.001702     -0.000000     -0.004877
     -5.16751      0.00000     -0.87378        -0.001702      0.000000      0.004877
      0.00000     -2.82325     -0.00000        -0.000000      0.000000     -0.000000
      0.00000      0.00000      0.00000        -0.000000      0.000000     -0.000000
      0.63983     -4.22269     -3.00834        -0.000000      0.002033      0.000000
      0.63983     -1.42380     -3.00834         0.000000     -0.002033     -0.000000
 -----------------------------------------------------------------------------------
    total drift:                                0.000000      0.000000     -0.000000
```

The levels, in eV, are:

```
on the mesh  k = -0.4000 0.0000 0.3333  highest filled 4.6053  lowest empty 5.3111
```

The gap is 5.3111 − 4.6053 = 0.7058 eV.

Step 6:

```
point 1
DAV:  15    -0.438062013606E+03   -0.70649E-06   -0.55863E-06  7512   0.156E-02
   1 F= -.43806201E+03 E0= -.43806201E+03  d E =-.554413E-18
  in kB      -3.60036    -0.91031   -57.38036    -0.00000     0.00000    12.07058
  largest force 116.9 meV/Å
point 2
DAV:  14    -0.438063678602E+03   -0.94678E-06   -0.30099E-06  7744   0.166E-02
   1 F= -.43806368E+03 E0= -.43806368E+03  d E =-.373508E-54
  in kB      -8.13723    -3.82290   -65.95944    -0.00000     0.00000    12.33585
  largest force 120.3 meV/Å
point 3
DAV:  11    -0.438068352896E+03    0.31535E-06   -0.60689E-06  8272   0.202E-02
   1 F= -.43806835E+03 E0= -.43806835E+03  d E =-.311439E-55
  in kB      -6.66013    -3.83326   -61.52941    -0.00000     0.00000    12.81190
  largest force 18.6 meV/Å
point 4
DAV:   8    -0.438068363455E+03   -0.15442E-06   -0.24088E-06  8032   0.201E-02
   1 F= -.43806836E+03 E0= -.43806836E+03  d E =-.734438E-49
  in kB      -6.57008    -3.79004   -61.85174    -0.00000     0.00000    12.79233
  largest force 4.8 meV/Å
```

The last point's cell, positions and forces are:

```
  volume of cell :      299.28
      direct lattice vectors                 reciprocal lattice vectors
     1.302976123  0.000000000 -6.200541585    -0.006173099 -0.000000000 -0.162573444
     0.000000000 -5.624651692  0.000000000    -0.058266124 -0.177788787 -0.012243990
    -8.650338528  2.812325846  0.328463204    -0.116532249 -0.000000000 -0.024487980

 POSITION                                       TOTAL-FORCE (eV/Angst)
 -----------------------------------------------------------------------------------
     -5.94766     -1.40400     -2.31544        -0.000738      0.000112      0.001393
     -6.72651     -0.00000     -0.06623        -0.000223     -0.000000      0.001076
     -4.32517     -1.40616      0.16423         0.000000      0.000000      0.000000
     -4.32517      1.40616      0.16423         0.000000      0.000000      0.000000
     -3.75331      0.00000     -2.52937        -0.001700     -0.000000      0.000332
     -3.59406     -2.81233     -3.34271         0.001700      0.000000     -0.000332
     -1.39970     -1.40833     -3.55664         0.000738     -0.000112     -0.001393
     -1.39970     -4.21632     -3.55664         0.000738      0.000112     -0.001393
     -5.94766      1.40400     -2.31544        -0.000738     -0.000112      0.001393
     -5.70195     -2.81233     -4.79609        -0.004809      0.000000     -0.000218
     -0.62085     -2.81233     -5.80585         0.000223      0.000000     -0.001076
     -1.64541      0.00000     -1.07599         0.004809     -0.000000      0.000218
     -2.08010     -0.00000     -2.67790        -0.001335      0.000000     -0.004392
     -5.26726     -2.81233     -3.19418         0.001335     -0.000000      0.004392
     -2.22531     -2.81233     -4.99428         0.002594      0.000000     -0.003758
     -5.12205      0.00000     -0.87780        -0.002594     -0.000000      0.003758
      0.00000     -2.81233      0.00000         0.000000      0.000000      0.000000
      0.00000      0.00000      0.00000         0.000000     -0.000000      0.000000
      0.65149     -4.20570     -3.10027         0.000000      0.001230     -0.000000
      0.65149     -1.41895     -3.10027         0.000000     -0.001230      0.000000
 -----------------------------------------------------------------------------------
    total drift:                                0.000000     -0.000000      0.000000
```

The levels, in eV, are:

```
on the mesh  k = -0.4000 0.0000 0.3333  highest filled 4.4713  lowest empty 5.1386
```

The gap is 5.1386 − 4.4713 = 0.6673 eV.

Step 7:

```
point 1
DAV:  15    -0.437703127623E+03    0.39607E-06   -0.95666E-06  8144   0.285E-02
   1 F= -.43770313E+03 E0= -.43770313E+03  d E =-.111674E-12
  in kB      -4.04290    -1.54294   -60.20719     0.00000    -0.00000    13.36761
  largest force 144.8 meV/Å
point 2
DAV:  16    -0.437699088831E+03   -0.39886E-06   -0.14181E-06  7304   0.966E-03
   1 F= -.43769909E+03 E0= -.43769909E+03  d E =-.594041E-22
  in kB     -10.43892    -4.11473   -74.82163     0.00000    -0.00000    12.69719
  largest force 249.7 meV/Å
point 3
DAV:  14    -0.437713665152E+03    0.25204E-07   -0.27340E-06  7608   0.138E-02
   1 F= -.43771367E+03 E0= -.43771367E+03  d E =-.633154E-17
  in kB      -6.33122    -3.65710   -63.84139     0.00000    -0.00000    13.44492
  largest force 50.9 meV/Å
point 4
DAV:  11    -0.437714771803E+03   -0.94245E-06   -0.57312E-06  8600   0.195E-02
   1 F= -.43771477E+03 E0= -.43771477E+03  d E =-.371452E-13
  in kB      -7.08071    -3.68272   -66.45547     0.00000    -0.00000    13.63652
  largest force 13.8 meV/Å
point 5
DAV:   8    -0.437714892012E+03    0.91887E-06   -0.29674E-06  8144   0.178E-02
   1 F= -.43771489E+03 E0= -.43771489E+03  d E =-.241719E-11
  in kB      -6.81145    -3.68355   -65.94078     0.00000    -0.00000    13.76661
  largest force 4.7 meV/Å
```

The last point's cell, positions and forces are:

```
  volume of cell :      305.10
      direct lattice vectors                 reciprocal lattice vectors
     1.324832470 -0.000000000 -6.390520800    -0.007000861  0.000000000 -0.157933132
     0.000000000 -5.605603426 -0.000000000    -0.058705605 -0.178392927 -0.012170384
    -8.596069837  2.802801713  0.381046637    -0.117411211  0.000000000 -0.024340768

 POSITION                                       TOTAL-FORCE (eV/Angst)
 -----------------------------------------------------------------------------------
     -5.88860     -1.40087     -2.33484        -0.002079     -0.001153     -0.000436
     -6.69049     -0.00000     -0.09734         0.000706     -0.000000     -0.000686
     -4.29803     -1.40140      0.19052        -0.000000     -0.000000      0.000000
     -4.29803      1.40140      0.19052        -0.000000     -0.000000      0.000000
     -3.71393     -0.00000     -2.54864         0.000839      0.000000      0.000609
     -3.55731     -2.80280     -3.46083        -0.000839     -0.000000     -0.000609
     -1.38264     -1.40193     -3.67463         0.002079      0.001153      0.000436
     -1.38264     -4.20367     -3.67463         0.002079     -0.001153      0.000436
     -5.88860      1.40087     -2.33484        -0.002079      0.001153     -0.000436
     -5.71351     -2.80280     -4.82149         0.000931      0.000000      0.001012
     -0.58075     -2.80280     -5.91213        -0.000706      0.000000      0.000686
     -1.55773     -0.00000     -1.18798        -0.000931     -0.000000     -0.001012
     -2.04687     -0.00000     -2.77095        -0.004080      0.000000      0.002367
     -5.22437     -2.80280     -3.23852         0.004080     -0.000000     -0.002367
     -2.19696     -2.80280     -5.12848         0.001962      0.000000      0.001839
     -5.07428     -0.00000     -0.88100        -0.001962     -0.000000     -0.001839
      0.00000     -2.80280     -0.00000        -0.000000     -0.000000      0.000000
      0.00000      0.00000      0.00000        -0.000000     -0.000000      0.000000
      0.66242     -4.18992     -3.19526        -0.000000     -0.003042     -0.000000
      0.66242     -1.41569     -3.19526         0.000000      0.003042      0.000000
 -----------------------------------------------------------------------------------
    total drift:                                0.000000     -0.000000     -0.000000
```

The levels, in eV, are:

```
on the mesh  k = -0.4000 0.0000 0.3333  highest filled 4.3298  lowest empty 4.9739
```

The gap is 4.9739 − 4.3298 = 0.6441 eV.

Step 8:

```
point 1
DAV:  16    -0.437288690619E+03   -0.71968E-06   -0.55089E-06  7104   0.136E-02
   1 F= -.43728869E+03 E0= -.43728869E+03  d E =-.146287E-21
  in kB      -3.88493    -1.26054   -53.76925    -0.00000     0.00000    11.72710
  largest force 270.4 meV/Å
point 2
DAV:  15    -0.437328209965E+03   -0.68616E-06   -0.23483E-06  7552   0.125E-02
   1 F= -.43732821E+03 E0= -.43732821E+03  d E =-.251696E-42
  in kB     -10.38484    -4.22639   -71.20359    -0.00000     0.00000    12.22722
  largest force 251.1 meV/Å
point 3
DAV:  11    -0.437332001406E+03   -0.20666E-06   -0.62048E-06  8616   0.205E-02
   1 F= -.43733200E+03 E0= -.43733200E+03  d E =-.441400E-21
  in kB      -7.74929    -3.27222   -69.71428    -0.00000     0.00000    13.61432
  largest force 53.7 meV/Å
point 4
DAV:   8    -0.437332272100E+03   -0.31243E-06   -0.60660E-06  9664   0.236E-02
   1 F= -.43733227E+03 E0= -.43733227E+03  d E =-.642115E-14
  in kB      -6.59419    -3.62390   -69.05238    -0.00000     0.00000    14.38877
  largest force 8.6 meV/Å
```

The last point's cell, positions and forces are:

```
  volume of cell :      310.99
      direct lattice vectors                 reciprocal lattice vectors
     1.349204261  0.000000000 -6.585818560    -0.007866690 -0.000000000 -0.153453024
    -0.000000000 -5.588535268  0.000000000    -0.059174790 -0.178937763 -0.012122848
    -8.539225629  2.794267634  0.437758996    -0.118349581 -0.000000000 -0.024245697

 POSITION                                       TOTAL-FORCE (eV/Angst)
 -----------------------------------------------------------------------------------
     -5.82422     -1.39775     -2.35024        -0.005852      0.000385      0.001411
     -6.65350     -0.00000     -0.12136        -0.000517     -0.000000      0.001267
     -4.26961     -1.39713      0.21888        -0.000000      0.000000      0.000000
     -4.26961      1.39713      0.21888        -0.000000      0.000000      0.000000
     -3.66252      0.00000     -2.55282        -0.003791      0.000000     -0.000837
     -3.52751     -2.79427     -3.59524         0.003791     -0.000000      0.000837
     -1.36580     -1.39652     -3.79782         0.005852     -0.000385     -0.001411
     -1.36580     -4.19202     -3.79782         0.005852      0.000385     -0.001411
     -5.82422      1.39775     -2.35024        -0.005852     -0.000385      0.001411
     -5.74716     -2.79427     -4.83414         0.004137      0.000000     -0.002796
     -0.53652     -2.79427     -6.02670         0.000517      0.000000     -0.001267
     -1.44286     -0.00000     -1.31392        -0.004137     -0.000000      0.002796
     -2.00801      0.00000     -2.86684         0.003443      0.000000     -0.007321
     -5.18202     -2.79427     -3.28122        -0.003443     -0.000000      0.007321
     -2.16372     -2.79427     -5.26851         0.003124      0.000000     -0.001700
     -5.02630     -0.00000     -0.87955        -0.003124     -0.000000      0.001700
      0.00000     -2.79427      0.00000        -0.000000      0.000000      0.000000
      0.00000      0.00000      0.00000        -0.000000      0.000000      0.000000
      0.67460     -4.17435     -3.29291        -0.000000     -0.008604      0.000000
      0.67460     -1.41419     -3.29291        -0.000000      0.008604     -0.000000
 -----------------------------------------------------------------------------------
    total drift:                                0.000000     -0.000000     -0.000000
```

The levels, in eV, are:

```
on the mesh  k = -0.4000 0.0000 0.3333  highest filled 4.1825  lowest empty 4.8187
on the mesh  k = 0.0000 0.0000 0.0000  highest filled 4.0166  lowest empty 4.7810
```

The gap is 4.7810 − 4.1825 = 0.5985 eV.

Step 9:

```
point 1
DAV:  16    -0.436823146559E+03   -0.64477E-06   -0.60182E-06  7168   0.117E-02
   1 F= -.43682315E+03 E0= -.43682315E+03  d E =-.407925E-35
  in kB      -3.29285    -1.88910   -45.32915     0.00000    -0.00000     9.50559
  largest force 366.2 meV/Å
point 2
DAV:  15    -0.436912863531E+03   -0.45657E-06   -0.28760E-06  7536   0.146E-02
   1 F= -.43691286E+03 E0= -.43691286E+03  d E =-.569600E-15
  in kB     -10.27588    -4.16582   -63.65369     0.00000    -0.00000    12.36659
  largest force 239.6 meV/Å
point 3
DAV:  16    -0.436930411801E+03    0.37764E-06   -0.99618E-07  7176   0.103E-02
   1 F= -.43693041E+03 E0= -.43693041E+03  d E =-.208493E-14
  in kB     -12.32627    -3.08555   -75.90379     0.00000    -0.00000    12.47474
  largest force 276.6 meV/Å
point 4
DAV:  10    -0.436938453057E+03   -0.91172E-06   -0.73166E-06  9168   0.213E-02
   1 F= -.43693845E+03 E0= -.43693845E+03  d E =-.266876E-19
  in kB      -7.04564    -3.63053   -69.68133     0.00000    -0.00000    13.80333
  largest force 56.9 meV/Å
point 5
DAV:  11    -0.436938568806E+03    0.49285E-06   -0.91674E-07  7060   0.147E-02
   1 F= -.43693857E+03 E0= -.43693857E+03  d E =-.626405E-16
  in kB      -6.57218    -3.62914   -69.87627     0.00000    -0.00000    14.50369
  largest force 6.8 meV/Å
```

The last point's cell, positions and forces are:

```
  volume of cell :      316.74
      direct lattice vectors                 reciprocal lattice vectors
     1.382392056 -0.000000000 -6.785188969    -0.008942822  0.000000000 -0.149201812
     0.000000000 -5.577128530 -0.000000000    -0.059736201 -0.179303739 -0.012170457
    -8.473609500  2.788564265  0.507889175    -0.119472403  0.000000000 -0.024340914

 POSITION                                       TOTAL-FORCE (eV/Angst)
 -----------------------------------------------------------------------------------
     -5.74505     -1.39526     -2.35626         0.001427      0.002084      0.001780
     -6.61386      0.00000     -0.14410         0.000011      0.000000      0.001258
     -4.23680     -1.39428      0.25394        -0.000000     -0.000000      0.000000
     -4.23680      1.39428      0.25394        -0.000000     -0.000000      0.000000
     -3.59086     -0.00000     -2.53873         0.002478     -0.000000     -0.000732
     -3.50036     -2.78856     -3.73857        -0.002478      0.000000      0.000732
     -1.34617     -1.39330     -3.92104        -0.001427     -0.002084     -0.001780
     -1.34617     -4.18383     -3.92104        -0.001427      0.002084     -0.001780
     -5.74505      1.39526     -2.35626         0.001427     -0.002084      0.001780
     -5.79968     -2.78856     -4.82141        -0.002002     -0.000000     -0.006038
     -0.47735     -2.78856     -6.13320        -0.000011     -0.000000     -0.001258
     -1.29154      0.00000     -1.45589         0.002002      0.000000      0.006038
     -1.95827     -0.00000     -2.96301         0.001214     -0.000000     -0.006677
     -5.13295     -2.78856     -3.31429        -0.001214      0.000000      0.006677
     -2.11884     -2.78856     -5.40748        -0.001926     -0.000000     -0.006550
     -4.97238      0.00000     -0.86982         0.001926      0.000000      0.006550
      0.00000     -2.78856     -0.00000        -0.000000     -0.000000      0.000000
      0.00000      0.00000      0.00000        -0.000000     -0.000000      0.000000
      0.69120     -4.16198     -3.39259        -0.000000      0.003690      0.000000
      0.69120     -1.41515     -3.39259         0.000000     -0.003690     -0.000000
 -----------------------------------------------------------------------------------
    total drift:                                0.000000      0.000000      0.000000
```

The levels, in eV, are:

```
on the mesh  k = -0.4000 0.0000 0.3333  highest filled 4.0235  lowest empty 4.6799
on the mesh  k = 0.0000 0.0000 0.3333  highest filled 3.9563  lowest empty 4.5860
```

The gap is 4.5860 − 4.0235 = 0.5625 eV.

Step 10:

```
point 1
DAV:  18    -0.436369805593E+03    0.93888E-06   -0.46068E-06  8424   0.152E-02
   1 F= -.43636981E+03 E0= -.43636981E+03  d E =-.736901E-25
  in kB     -51.82841   -26.37192  -123.00533     0.00000     0.00000    15.64225
  largest force 839.1 meV/Å
point 2
DAV:  15    -0.436525113305E+03   -0.69818E-06   -0.34257E-06  7592   0.130E-02
   1 F= -.43652511E+03 E0= -.43652511E+03  d E =-.646771E-29
  in kB      -9.35114    -3.17482   -78.08104     0.00000     0.00000    14.22742
  largest force 110.2 meV/Å
point 3
DAV:  12    -0.436529176840E+03   -0.71139E-06   -0.23096E-06  7288   0.149E-02
   1 F= -.43652918E+03 E0= -.43652918E+03  d E =-.157665E-18
  in kB      -7.30299    -3.68028   -72.71255     0.00000    -0.00000    14.83209
  largest force 31.4 meV/Å
point 4
DAV:  12    -0.436529220062E+03   -0.59190E-06   -0.76060E-07  7028   0.130E-02
   1 F= -.43652922E+03 E0= -.43652922E+03  d E =-.627222E-17
  in kB      -7.39050    -3.73319   -71.43613     0.00000    -0.00000    14.77176
  largest force 18.9 meV/Å
point 5
DAV:  10    -0.436529217653E+03   -0.32777E-06   -0.48757E-07  6688   0.110E-02
   1 F= -.43652922E+03 E0= -.43652922E+03  d E =-.185438E-14
  in kB      -6.72639    -3.53720   -70.64134     0.00000    -0.00000    14.85712
  largest force 8.3 meV/Å
```

The last point's cell, positions and forces are:

```
  volume of cell :      321.93
      direct lattice vectors                 reciprocal lattice vectors
     1.432201382 -0.000000000 -6.986838203    -0.010384478  0.000000000 -0.145254926
    -0.000000017 -5.567953945 -0.000000003    -0.060421512 -0.179599186 -0.012385541
    -8.398272748  2.783976997  0.600404280    -0.120843023  0.000000000 -0.024771082

 POSITION                                       TOTAL-FORCE (eV/Angst)
 -----------------------------------------------------------------------------------
     -5.64196     -1.39120     -2.35428        -0.001537      0.000773      0.000760
     -6.56750      0.00001     -0.14833        -0.000056     -0.000000      0.000619
     -4.19914     -1.39198      0.30020         0.000000      0.000000     -0.000000
     -4.19914     -4.17596      0.30020         0.000000     -0.000000      0.000000
     -3.48809      0.00001     -2.49381        -0.001486      0.000000     -0.002118
     -3.47798     -2.78397     -3.89263         0.001486     -0.000000      0.002118
     -1.32411     -1.39277     -4.03215         0.001537     -0.000773     -0.000760
     -1.32411     -4.17517     -4.03215         0.001537      0.000773     -0.000760
     -5.64196      1.39121     -2.35428        -0.001537     -0.000773      0.000760
     -5.85933     -2.78397     -4.78996         0.001000     -0.000000      0.000037
     -0.39857     -2.78397     -6.23811         0.000056      0.000000     -0.000619
     -1.10675      0.00001     -1.59647        -0.001000      0.000000     -0.000037
     -1.89207      0.00001     -3.04322        -0.006515      0.000000     -0.005129
     -5.07400     -2.78397     -3.34322         0.006515     -0.000000      0.005129
     -2.05375     -2.78397     -5.54146         0.001465     -0.000000      0.000115
     -4.91232      0.00001     -0.84498        -0.001465      0.000000     -0.000115
     -0.00000     -2.78397     -0.00000         0.000000     -0.000000     -0.000000
     -0.00000     -5.56795     -0.00000         0.000000      0.000000     -0.000000
      0.71610     -4.14883     -3.49342        -0.000000     -0.005472     -0.000000
      0.71610     -1.41911     -3.49342         0.000000      0.005472      0.000000
 -----------------------------------------------------------------------------------
    total drift:                               -0.000000     -0.360713     -0.000000
```

The levels, in eV, are:

```
on the mesh  k = -0.4000 0.0000 0.3333  highest filled 3.8758  lowest empty 4.5605
on the mesh  k = 0.0000 0.0000 0.3333  highest filled 3.8347  lowest empty 4.4022
```

The gap is 4.4022 − 3.8758 = 0.5264 eV.

Step 11:

```
point 1
DAV:  17    -0.435940650686E+03   -0.23070E-06   -0.45077E-06  7088   0.168E-02
   1 F= -.43594065E+03 E0= -.43594065E+03  d E =-.488449E-15
  in kB     -51.80929   -26.57450  -125.29180     0.00000     0.00000    15.99242
  largest force 781.2 meV/Å
point 2
DAV:  16    -0.436098781184E+03    0.97403E-06   -0.14053E-06  7196   0.114E-02
   1 F= -.43609878E+03 E0= -.43609878E+03  d E =-.469903E-23
  in kB     -10.59283    -3.68375   -82.50505     0.00000     0.00000    14.40485
  largest force 106.4 meV/Å
point 3
DAV:  27    -0.436105690022E+03   -0.20726E-06   -0.11111E-07  5960   0.513E-03
   1 F= -.43610569E+03 E0= -.43610569E+03  d E =-.532231E-27
  in kB      -7.02114    -3.56875   -75.19513     0.00000    -0.00000    15.59854
  largest force 43.1 meV/Å
point 4
DAV:  11    -0.436106219858E+03   -0.54764E-06   -0.11541E-06  7112   0.119E-02
   1 F= -.43610622E+03 E0= -.43610622E+03  d E =-.217001E-25
  in kB      -7.46240    -3.65648   -73.46671     0.00000    -0.00000    15.35842
  largest force 17.1 meV/Å
point 5
DAV:   9    -0.436106112758E+03    0.86199E-06   -0.10711E-06  6984   0.137E-02
   1 F= -.43610611E+03 E0= -.43610611E+03  d E =-.713067E-11
  in kB      -6.66722    -3.38068   -72.85389     0.00000    -0.00000    15.51025
  largest force 12.5 meV/Å
point 6
DAV:   9    -0.436106233166E+03   -0.21630E-06   -0.60174E-07  6160   0.133E-02
   1 F= -.43610623E+03 E0= -.43610623E+03  d E =-.375663E-12
  in kB      -6.83802    -3.44136   -73.11485     0.00000    -0.00000    15.47922
  largest force 2.4 meV/Å
```

The last point's cell, positions and forces are:

```
  volume of cell :      325.79
      direct lattice vectors                 reciprocal lattice vectors
     1.500359279 -0.000000000 -7.190549612    -0.012266815  0.000000000 -0.141630986
    -0.000000017 -5.558369393 -0.000000003    -0.061339392 -0.179908878 -0.012798900
    -8.301391650  2.779184721  0.718992614    -0.122678783  0.000000000 -0.025597800

 POSITION                                       TOTAL-FORCE (eV/Angst)
 -----------------------------------------------------------------------------------
     -5.50551     -1.38748     -2.34860        -0.000902     -0.001324     -0.000174
     -6.51223      0.00001     -0.15949         0.000031      0.000000     -0.000422
     -4.15070     -1.38959      0.35950         0.000000      0.000000      0.000000
     -4.15070     -4.16877      0.35950         0.000000     -0.000000      0.000000
     -3.35910      0.00001     -2.43587         0.001399     -0.000000      0.000281
     -3.44193     -2.77918     -4.03569        -0.001399      0.000000     -0.000281
     -1.29552     -1.39169     -4.12296         0.000902      0.001324      0.000174
     -1.29552     -4.16666     -4.12296         0.000902     -0.001324      0.000174
     -5.50551      1.38749     -2.34860        -0.000902      0.001324     -0.000174
     -5.88501     -2.77918     -4.75930         0.000496     -0.000000     -0.001282
     -0.28880     -2.77918     -6.31207        -0.000031     -0.000000      0.000422
     -0.91602      0.00001     -1.71226        -0.000496      0.000000      0.001282
     -1.80875      0.00001     -3.09990        -0.002183      0.000000      0.000980
     -4.99229     -2.77918     -3.37166         0.002183     -0.000000     -0.000980
     -1.96453     -2.77918     -5.66159        -0.001984      0.000000     -0.000634
     -4.83650      0.00001     -0.80996         0.001984     -0.000000      0.000634
     -0.00000     -2.77918     -0.00000         0.000000     -0.000000     -0.000000
     -0.00000     -5.55836     -0.00000        -0.000000     -0.000000     -0.000000
      0.75018     -4.13630     -3.59527         0.000000      0.000874      0.000000
      0.75018     -1.42205     -3.59527        -0.000000     -0.000874     -0.000000
 -----------------------------------------------------------------------------------
    total drift:                               -0.000004     -0.360670     -0.000074
```

The levels, in eV, are:

```
on the mesh  k = 0.0000 0.0000 0.0000  highest filled 3.7849  lowest empty 4.2989
on the mesh  k = 0.0000 0.0000 0.3333  highest filled 3.7379  lowest empty 4.2562
```

The gap is 4.2562 − 3.7849 = 0.4713 eV.

Step 12:

```
point 1
DAV:  18    -0.435488961084E+03   -0.46631E-06   -0.33846E-06  7712   0.941E-03
   1 F= -.43548896E+03 E0= -.43548896E+03  d E =-.638546E-26
  in kB     -51.14713   -27.00721  -129.57788     0.00000    -0.00000    17.25641
  largest force 688.6 meV/Å
point 2
DAV:  16    -0.435652799343E+03   -0.22198E-06   -0.20515E-06  7312   0.117E-02
   1 F= -.43565280E+03 E0= -.43565280E+03  d E =-.603642E-16
  in kB      -9.80421    -3.56461   -86.18162     0.00000    -0.00000    15.33251
  largest force 105.6 meV/Å
point 3
DAV:  27    -0.435653575196E+03   -0.89072E-06   -0.53862E-08  5968   0.360E-03
   1 F= -.43565358E+03 E0= -.43565358E+03  d E =-.573833E-25
  in kB      -6.38969    -3.28126   -80.83829     0.00000    -0.00000    17.51563
  largest force 37.4 meV/Å
point 4
DAV:  14    -0.435655606038E+03   -0.31423E-06   -0.39791E-07  6992   0.840E-03
   1 F= -.43565561E+03 E0= -.43565561E+03  d E =-.213100E-24
  in kB      -8.12122    -3.91794   -81.13087     0.00000    -0.00000    17.30639
  largest force 31.3 meV/Å
point 5
DAV:   7    -0.435655598975E+03    0.18069E-06   -0.76345E-06 10736   0.262E-02
   1 F= -.43565560E+03 E0= -.43565560E+03  d E =-.217693E-24
  in kB      -7.44976    -3.71329   -80.81144     0.00000    -0.00000    17.22214
  largest force 3.4 meV/Å
```

The last point's cell, positions and forces are:

```
  volume of cell :      328.43
      direct lattice vectors                 reciprocal lattice vectors
     1.598245701 -0.000000000 -7.393974199    -0.014758238  0.000000000 -0.138435334
     0.000000000 -5.549672818 -0.000000000    -0.062469349 -0.180190803 -0.013503072
    -8.192716193  2.774836409  0.873404566    -0.124938697  0.000000000 -0.027006145

 POSITION                                       TOTAL-FORCE (eV/Angst)
 -----------------------------------------------------------------------------------
     -5.34595     -1.38613     -2.30726         0.001730      0.000018     -0.000130
     -6.44348     -0.00000     -0.11830         0.001273      0.000000     -0.000156
     -4.09636     -1.38742      0.43670         0.000000      0.000000     -0.000000
     -4.09636      1.38742      0.43670         0.000000      0.000000     -0.000000
     -3.20599     -0.00000     -2.39487         0.001455     -0.000000     -0.000839
     -3.38848     -2.77484     -4.12570        -0.001455      0.000000      0.000839
     -1.24853     -1.38870     -4.21331        -0.001730     -0.000018      0.000130
     -1.24853     -4.16097     -4.21331        -0.001730      0.000018      0.000130
     -5.34595      1.38613     -2.30726         0.001730     -0.000018     -0.000130
     -5.87204     -2.77484     -4.71015         0.002258      0.000000      0.002594
     -0.15099     -2.77484     -6.40227        -0.001273      0.000000      0.000156
     -0.72243     -0.00000     -1.81042        -0.002258     -0.000000     -0.002594
     -1.70644     -0.00000     -3.14707         0.001170      0.000000      0.001121
     -4.88803     -2.77484     -3.37350        -0.001170     -0.000000     -0.001121
     -1.83348     -2.77484     -5.77075        -0.000286     -0.000000     -0.000535
     -4.76099      0.00000     -0.74982         0.000286      0.000000      0.000535
      0.00000     -2.77484     -0.00000         0.000000      0.000000     -0.000000
      0.00000      0.00000      0.00000         0.000000      0.000000     -0.000000
      0.79912     -4.12491     -3.69699         0.000000     -0.000572     -0.000000
      0.79912     -1.42477     -3.69699         0.000000      0.000572      0.000000
 -----------------------------------------------------------------------------------
    total drift:                               -0.000000      0.000000     -0.000000
```

The levels, in eV, are:

```
on the mesh  k = 0.0000 0.0000 0.0000  highest filled 3.7238  lowest empty 4.2194
on the mesh  k = 0.0000 0.0000 0.3333  highest filled 3.6561  lowest empty 4.1585
```

The gap is 4.1585 − 3.7238 = 0.4347 eV.

The table follows the longest of each kind of bond that the unstrained crystal has, which are the contacts within 1.2 times an atom's nearest distance and under 1 Å longer than the sum of the covalent radii, or else under 1.1 times that sum, counting only a cation's distances to anions. Together, the steps are:

| strain (%) | stress (GPa) | energy (meV/atom) | volume (Å³/atom) | space group | gap on the mesh (eV) | longest Au–O (Å) | longest Ta–O (Å) | longest V–O (Å) |
| --- | --- | --- | --- | --- | --- | --- | --- | --- |
| 0.00 | -0.034 | 0.00 | 13.312 | C2/m | 0.969 | 2.127 | 2.139 | 1.786 |
| 3.00 | 1.571 | 2.01 | 13.573 | C2/m | 0.916 | 2.121 | 2.144 | 1.788 |
| 6.09 | 2.857 | 7.71 | 13.843 | C2/m | 0.861 | 2.116 | 2.149 | 1.789 |
| 9.27 | 3.883 | 16.48 | 14.118 | C2/m | 0.806 | 2.111 | 2.155 | 1.790 |
| 12.55 | 4.737 | 27.89 | 14.397 | C2/m | 0.754 | 2.107 | 2.161 | 1.791 |
| 15.93 | 5.439 | 41.64 | 14.679 | C2/m | 0.706 | 2.104 | 2.167 | 1.793 |
| 19.41 | 6.051 | 57.56 | 14.964 | C2/m | 0.667 | 2.101 | 2.172 | 1.794 |
| 22.99 | 6.491 | 75.23 | 15.255 | C2/m | 0.644 | 2.101 | 2.177 | 1.795 |
| 26.69 | 6.821 | 94.36 | 15.549 | C2/m | 0.599 | 2.102 | 2.180 | 1.797 |
| 30.49 | 6.912 | 114.05 | 15.837 | C2/m | 0.562 | 2.105 | 2.180 | 1.798 |
| 34.40 | 7.006 | 134.51 | 16.096 | C2/m | 0.526 | 2.110 | 2.179 | 1.800 |
| 38.43 | 7.274 | 155.66 | 16.290 | C2/m | 0.471 | 2.113 | 2.197 | 1.802 |
| 42.57 | 8.087 | 178.20 | 16.422 | C2/m | 0.435 | 2.112 | 2.264 | 1.810 |

In the relaxed steps the other five stresses stay within 0.032 GPa of the unstrained cell's. The first step's rise in stress over its strain is 53.5 GPa, where the elastic tensor, calculated separately, gives 60.5 for a very small one. The work of a step is the mean of stress times volume at its two ends, times its logarithmic strain, summed over the components. Up to step 12 that comes to 178.7 meV per atom, against a rise in energy of 178.2.

The stress was at its highest in the last relaxed step, and the steps ended there, so that stress, 8.09 GPa at a strain of 42.6%, is only a lower bound on this path's strength.

### The pull along [0 1 0]

In Cartesian axes the pull is along (0.00, 1.00, 0.00). Each step adds a strain of 3% to the last cell. At step 6 the stress fell when the relaxation started from the guess, so that run is set aside, and from that step on the listings are of runs without one.

Step 1:

```
point 1
DAV:  14    -0.439109589489E+03   -0.63856E-06   -0.80503E-06  8880   0.295E-02
   1 F= -.43910959E+03 E0= -.43910959E+03  d E =-.125341E-45
  in kB      -2.19914   -44.81165    -2.42017     0.00000     0.00000    -0.31448
  largest force 87.1 meV/Å
point 2
DAV:   9    -0.439111085814E+03    0.77533E-06   -0.37989E-06  8344   0.255E-02
   1 F= -.43911109E+03 E0= -.43911109E+03  d E =-.174852E-22
  in kB      -4.41667   -48.21382    -4.46366     0.00000     0.00000    -0.09014
  largest force 31.3 meV/Å
point 3
DAV:   8    -0.439111190493E+03   -0.76811E-06   -0.15075E-06  7408   0.174E-02
   1 F= -.43911119E+03 E0= -.43911119E+03  d E =-.165211E-12
  in kB      -4.31007   -47.79330    -4.44045     0.00000     0.00000    -0.08367
  largest force 8.3 meV/Å
```

The last point's cell, positions and forces are:

```
  volume of cell :      267.99
      direct lattice vectors                 reciprocal lattice vectors
     1.137479675  0.000000000 -5.096614806    -0.000005322 -0.000000000 -0.196209855
    -0.000000000 -5.961226600  0.000000000    -0.056684948 -0.167750711 -0.012651138
    -8.820737192  2.980613300  0.000239275    -0.113369896 -0.000000000 -0.025302276

 POSITION                                       TOTAL-FORCE (eV/Angst)
 -----------------------------------------------------------------------------------
     -6.17243     -1.48034     -2.13970        -0.000515     -0.000183      0.000343
     -5.70977      0.00000     -5.00437         0.000005     -0.000000      0.000189
     -4.41037     -1.49031      0.00012        -0.000000     -0.000000      0.000000
     -4.41037      1.49031      0.00012        -0.000000      0.000000      0.000000
     -3.86521      0.00000     -2.39265        -0.001506     -0.000000      0.001437
     -3.81805     -2.98061     -2.70373         0.001506      0.000000     -0.001437
     -1.51083     -1.50028     -2.95668         0.000515      0.000183     -0.000343
     -1.51083     -4.46095     -2.95668         0.000515     -0.000183     -0.000343
     -6.17243      1.48034     -2.13970        -0.000515      0.000183      0.000343
     -5.77153     -2.98061     -4.48855        -0.001868      0.000000      0.000067
     -1.97348     -2.98061     -0.09201        -0.000005      0.000000     -0.000189
     -1.91173      0.00000     -0.60782         0.001868     -0.000000     -0.000067
     -2.19479     -0.00000     -2.25379        -0.007968      0.000000     -0.002453
     -5.48846     -2.98061     -2.84258         0.007968     -0.000000      0.002453
     -2.39266     -2.98061     -4.26278         0.003548      0.000000     -0.002583
     -5.29060      0.00000     -0.83360        -0.003548     -0.000000      0.002583
      0.00000     -2.98061      0.00000        -0.000000     -0.000000      0.000000
      0.00000      0.00000      0.00000        -0.000000      0.000000      0.000000
      0.56874     -4.45112     -2.54831         0.000000      0.001179     -0.000000
      0.56874     -1.51011     -2.54831        -0.000000     -0.001179      0.000000
 -----------------------------------------------------------------------------------
    total drift:                                0.000000      0.000000     -0.000000
```

The levels, in eV, are:

```
on the mesh  k = -0.4000 0.0000 0.3333  highest filled 5.0766  lowest empty 6.2187
```

The gap is 6.2187 − 5.0766 = 1.1421 eV.

Step 2:

```
point 1
DAV:  14    -0.438792527895E+03   -0.62026E-06   -0.94313E-06  9544   0.251E-02
   1 F= -.43879253E+03 E0= -.43879253E+03  d E =-.202497E-38
  in kB      -2.39654   -84.56752    -2.29970     0.00000     0.00000     0.16704
  largest force 103.6 meV/Å
point 2
DAV:  12    -0.438794238619E+03   -0.22704E-06   -0.95015E-07  7042   0.147E-02
   1 F= -.43879424E+03 E0= -.43879424E+03  d E =-.281437E-23
  in kB      -4.62179   -88.29498    -4.13372     0.00000     0.00000    -0.06932
  largest force 47.5 meV/Å
point 3
DAV:   8    -0.438794583811E+03   -0.13550E-06   -0.85737E-06 11040   0.285E-02
   1 F= -.43879458E+03 E0= -.43879458E+03  d E =-.487785E-18
  in kB      -4.25033   -88.02566    -4.45189     0.00000     0.00000    -0.10763
  largest force 11.2 meV/Å
point 4
DAV:   7    -0.438794581353E+03   -0.36843E-06   -0.39128E-06  8864   0.222E-02
   1 F= -.43879458E+03 E0= -.43879458E+03  d E =-.602659E-14
  in kB      -4.23357   -87.85788    -4.18764     0.00000     0.00000    -0.08558
  largest force 5.4 meV/Å
```

The last point's cell, positions and forces are:

```
  volume of cell :      269.68
      direct lattice vectors                 reciprocal lattice vectors
     1.127447620  0.000000000 -5.013968443     0.000075798  0.000000000 -0.199425775
     0.000000000 -6.140063400 -0.000000000    -0.057079550 -0.162864768 -0.012834984
    -8.758956025  3.070031700 -0.003329110    -0.114159101  0.000000000 -0.025669967

 POSITION                                       TOTAL-FORCE (eV/Angst)
 -----------------------------------------------------------------------------------
     -6.12460     -1.53437     -2.10001        -0.000844     -0.000796      0.002790
     -5.66109      0.00000     -4.92244         0.000603     -0.000000      0.001074
     -4.37948     -1.53502     -0.00166         0.000000     -0.000000     -0.000000
     -4.37948      1.53502     -0.00166         0.000000     -0.000000     -0.000000
     -3.84112      0.00000     -2.39464        -0.000847     -0.000000     -0.001175
     -3.79039     -3.07003     -2.62266         0.000847     -0.000000      0.001175
     -1.50691     -1.53566     -2.91729         0.000844      0.000796     -0.002790
     -1.50691     -4.60441     -2.91729         0.000844     -0.000796     -0.002790
     -6.12460      1.53437     -2.10001        -0.000844      0.000796      0.002790
     -5.71723     -3.07003     -4.41670        -0.001567     -0.000000      0.000919
     -1.97042     -3.07003     -0.09486        -0.000603     -0.000000     -0.001074
     -1.91428     -0.00000     -0.60060         0.001567      0.000000     -0.000919
     -2.16653     -0.00000     -2.25176         0.000341     -0.000000      0.005385
     -5.46498     -3.07003     -2.76554        -0.000341      0.000000     -0.005385
     -2.40688     -3.07003     -4.20218        -0.001491     -0.000000      0.002935
     -5.22463      0.00000     -0.81512         0.001491     -0.000000     -0.002935
      0.00000     -3.07003     -0.00000         0.000000     -0.000000     -0.000000
      0.00000      0.00000     -0.00000         0.000000     -0.000000     -0.000000
      0.56372     -4.58329     -2.50698         0.000000      0.000491     -0.000000
      0.56372     -1.55677     -2.50698         0.000000     -0.000491     -0.000000
 -----------------------------------------------------------------------------------
    total drift:                               -0.000000     -0.000000      0.000000
```

The levels, in eV, are:

```
on the mesh  k = 0.0000 0.0000 0.3333  highest filled 4.9034  lowest empty 6.3951
on the mesh  k = -0.4000 0.0000 0.3333  highest filled 4.9034  lowest empty 6.1514
```

The gap is 6.1514 − 4.9034 = 1.2480 eV.

Step 3:

```
point 1
DAV:  14    -0.438280925331E+03   -0.98124E-06   -0.91019E-06  8872   0.270E-02
   1 F= -.43828093E+03 E0= -.43828093E+03  d E =-.162532E-21
  in kB      -2.25059  -122.36957    -3.25014    -0.00000    -0.00000     1.36494
  largest force 93.6 meV/Å
point 2
DAV:  10    -0.438282521805E+03   -0.57380E-06   -0.81889E-06  9720   0.248E-02
   1 F= -.43828252E+03 E0= -.43828252E+03  d E =-.421419E-92
  in kB      -4.60761  -125.03289    -4.13787    -0.00000    -0.00000    -0.05738
  largest force 57.2 meV/Å
point 3
DAV:   9    -0.438282901227E+03   -0.58095E-06   -0.24800E-06  8160   0.191E-02
   1 F= -.43828290E+03 E0= -.43828290E+03  d E =-.215472E-63
  in kB      -4.21704  -124.69407    -4.38182    -0.00000    -0.00000    -0.10212
  largest force 11.2 meV/Å
point 4
DAV:   8    -0.438282910720E+03    0.20886E-07   -0.78287E-07  6672   0.159E-02
   1 F= -.43828291E+03 E0= -.43828291E+03  d E =-.482891E-57
  in kB      -4.25490  -124.60271    -4.31925    -0.00000    -0.00000    -0.04973
  largest force 6.0 meV/Å
```

The last point's cell, positions and forces are:

```
  volume of cell :      271.54
      direct lattice vectors                 reciprocal lattice vectors
     1.112200933  0.000000000 -4.937247806     0.000353204  0.000000000 -0.202462425
    -0.000000018 -6.324265300 -0.000000004    -0.057496001 -0.158121134 -0.012951974
    -8.692840817  3.162132675 -0.015165028    -0.114992002  0.000000000 -0.025903948

 POSITION                                       TOTAL-FORCE (eV/Angst)
 -----------------------------------------------------------------------------------
     -6.07651     -1.59631     -2.06943        -0.000967      0.000552     -0.001270
     -5.61408      0.00000     -4.85839        -0.000074      0.000000     -0.000117
     -4.34642     -1.58107     -0.00758         0.000000      0.000000     -0.000000
     -4.34642      1.58107     -0.00758         0.000000      0.000000     -0.000000
     -3.82025      0.00000     -2.40249         0.000264     -0.000000     -0.000317
     -3.76039     -3.16213     -2.54992        -0.000264      0.000000      0.000317
     -1.50413     -1.56582     -2.88298         0.000967     -0.000552      0.001270
     -1.50413     -4.75844     -2.88298         0.000967      0.000552      0.001270
     -6.07651      1.59631     -2.06943        -0.000967     -0.000552     -0.001270
     -5.66179     -3.16213     -4.35777         0.000228     -0.000000     -0.000402
     -1.96656     -3.16213     -0.09402         0.000074     -0.000000      0.000117
     -1.91885      0.00000     -0.59465        -0.000228      0.000000      0.000402
     -2.13928      0.00000     -2.25088         0.002376     -0.000000      0.005559
     -5.44136     -3.16213     -2.70153        -0.002376      0.000000     -0.005559
     -2.42934     -3.16213     -4.15285        -0.003273      0.000000      0.003203
     -5.15130      0.00000     -0.79957         0.003273     -0.000000     -0.003203
     -0.00000     -3.16213     -0.00000         0.000000      0.000000     -0.000000
      0.00000      0.00000     -0.00000         0.000000      0.000000     -0.000000
      0.55610     -4.72578     -2.46862         0.000000      0.000872      0.000000
      0.55610     -1.59848     -2.46862        -0.000000     -0.000872     -0.000000
 -----------------------------------------------------------------------------------
    total drift:                                0.000000     -0.000000     -0.000000
```

The levels, in eV, are:

```
on the mesh  k = 0.0000 0.0000 0.3333  highest filled 4.9113  lowest empty 6.2914
on the mesh  k = -0.4000 0.0000 0.3333  highest filled 4.7507  lowest empty 6.0467
```

The gap is 6.0467 − 4.9113 = 1.1354 eV.

Step 4:

```
point 1
DAV:  16    -0.437594425249E+03   -0.24166E-06   -0.24149E-06  7224   0.124E-02
   1 F= -.43759443E+03 E0= -.43759443E+03  d E =-.250170E-74
  in kB      -2.02478  -153.91646    -4.10435    -0.00000    -0.00000     0.56626
  largest force 56.0 meV/Å
point 2
DAV:  11    -0.437596478760E+03   -0.12241E-06   -0.36247E-06  8312   0.162E-02
   1 F= -.43759648E+03 E0= -.43759648E+03  d E =-.533480E-39
  in kB      -4.58356  -154.76882    -4.18421    -0.00000    -0.00000    -0.14487
  largest force 79.7 meV/Å
point 3
DAV:  10    -0.437597152592E+03   -0.38102E-06   -0.17611E-06  7528   0.181E-02
   1 F= -.43759715E+03 E0= -.43759715E+03  d E =-.575812E-36
  in kB      -4.12264  -154.14077    -4.23989    -0.00000    -0.00000    -0.02971
  largest force 8.2 meV/Å
```

The last point's cell, positions and forces are:

```
  volume of cell :      273.47
      direct lattice vectors                 reciprocal lattice vectors
     1.091565700  0.000000000 -4.862354594     0.000864511  0.000000000 -0.205467600
    -0.000000019 -6.513993300 -0.000000004    -0.057909077 -0.153515663 -0.013000196
    -8.626077228  3.256996675 -0.036294464    -0.115818153  0.000000000 -0.026000391

 POSITION                                       TOTAL-FORCE (eV/Angst)
 -----------------------------------------------------------------------------------
     -6.03136     -1.67047     -2.05426        -0.000345     -0.001834      0.000531
     -5.57185      0.00000     -4.81655        -0.001063      0.000000      0.001000
     -4.31304     -1.62850     -0.01815        -0.000000     -0.000000     -0.000000
     -4.31304      1.62850     -0.01815        -0.000000     -0.000000     -0.000000
     -3.80546      0.00000     -2.41342        -0.005285      0.000000      0.001241
     -3.72905     -3.25700     -2.48523         0.005285     -0.000000     -0.001241
     -1.50315     -1.58653     -2.84439         0.000345      0.001834     -0.000531
     -1.50315     -4.92747     -2.84439         0.000345     -0.001834     -0.000531
     -6.03136      1.67047     -2.05426        -0.000345      0.001834      0.000531
     -5.60297     -3.25700     -4.32013        -0.002237      0.000000     -0.000967
     -1.96267     -3.25700     -0.08210         0.001063     -0.000000     -0.001000
     -1.93154      0.00000     -0.57852         0.002237     -0.000000      0.000967
     -2.11482      0.00000     -2.24093        -0.002141      0.000000     -0.007930
     -5.41969     -3.25700     -2.65772         0.002141     -0.000000      0.007930
     -2.46586     -3.25700     -4.11391         0.003679     -0.000000     -0.003100
     -5.06865      0.00000     -0.78473        -0.003679      0.000000      0.003100
     -0.00000     -3.25700     -0.00000        -0.000000     -0.000000     -0.000000
      0.00000      0.00000     -0.00000        -0.000000     -0.000000     -0.000000
      0.54578     -4.88367     -2.43118        -0.000000     -0.002835     -0.000000
      0.54578     -1.63032     -2.43118         0.000000      0.002835      0.000000
 -----------------------------------------------------------------------------------
    total drift:                               -0.000000      0.000000     -0.000000
```

The levels, in eV, are:

```
on the mesh  k = 0.0000 0.0000 0.3333  highest filled 4.9011  lowest empty 6.1796
on the mesh  k = 0.4000 0.0000 0.3333  highest filled 4.5453  lowest empty 5.8937
```

The gap is 5.8937 − 4.9011 = 0.9926 eV.

Step 5:

```
point 1
DAV:  15    -0.436796941506E+03   -0.33728E-07   -0.64838E-06  7752   0.144E-02
   1 F= -.43679694E+03 E0= -.43679694E+03  d E =-.130734E-86
  in kB      -1.64209  -167.29019    -2.98159    -0.00000    -0.00000     1.52202
  largest force 91.3 meV/Å
point 2
DAV:  11    -0.436800665945E+03   -0.57480E-09   -0.31794E-06  7992   0.184E-02
   1 F= -.43680067E+03 E0= -.43680067E+03  d E =-.222295E-17
  in kB      -4.31882  -164.72885    -3.92926    -0.00000    -0.00000     0.19286
  largest force 90.9 meV/Å
point 3
DAV:   9    -0.436801015555E+03    0.61312E-06   -0.46008E-06  8952   0.227E-02
   1 F= -.43680102E+03 E0= -.43680102E+03  d E =-.951668E-13
  in kB      -4.35906  -162.94397    -4.37841    -0.00000    -0.00000    -0.14368
  largest force 20.6 meV/Å
point 4
DAV:   8    -0.436801004289E+03   -0.23484E-06   -0.11008E-06  7008   0.201E-02
   1 F= -.43680100E+03 E0= -.43680100E+03  d E =-.583456E-26
  in kB      -4.13068  -162.88935    -4.18050    -0.00000    -0.00000    -0.06382
  largest force 10.1 meV/Å
point 5
DAV:   8    -0.436801017741E+03   -0.41445E-06   -0.87730E-07  6608   0.148E-02
   1 F= -.43680102E+03 E0= -.43680102E+03  d E =-.770896E-21
  in kB      -4.01028  -162.64376    -4.15262    -0.00000    -0.00000    -0.07368
  largest force 6.6 meV/Å
```

The last point's cell, positions and forces are:

```
  volume of cell :      276.52
      direct lattice vectors                 reciprocal lattice vectors
     1.059459564  0.000000000 -4.805484540     0.001891410  0.000000000 -0.207678564
    -0.000000020 -6.709413100 -0.000000004    -0.058299688 -0.149044333 -0.012853264
    -8.559189253  3.354706575 -0.077951875    -0.116599376  0.000000000 -0.025706528

 POSITION                                       TOTAL-FORCE (eV/Angst)
 -----------------------------------------------------------------------------------
     -5.99666     -1.77713     -2.06695         0.000372     -0.001105      0.000585
     -5.54062      0.00000     -4.83789         0.002680     -0.000000     -0.000075
     -4.27959     -1.67735     -0.03898         0.000000      0.000000     -0.000000
     -4.27959      1.67735     -0.03898         0.000000     -0.000000     -0.000000
     -3.81490      0.00000     -2.43226         0.000130      0.000000     -0.000659
     -3.68483     -3.35471     -2.45117        -0.000130     -0.000000      0.000659
     -1.50307     -1.57757     -2.81648        -0.000372      0.001105     -0.000585
     -1.50307     -5.13184     -2.81648        -0.000372     -0.001105     -0.000585
     -5.99666      1.77713     -2.06695         0.000372      0.001105      0.000585
     -5.54383     -3.35471     -4.32621         0.001035     -0.000000     -0.000070
     -1.95911     -3.35471     -0.04555        -0.002680      0.000000      0.000075
     -1.95590      0.00000     -0.55722        -0.001035      0.000000      0.000070
     -2.10338      0.00000     -2.22695         0.004112     -0.000000     -0.000032
     -5.39635     -3.35471     -2.65648        -0.004112      0.000000      0.000032
     -2.53323     -3.35471     -4.11497         0.000121     -0.000000      0.000807
     -4.96650      0.00000     -0.76846        -0.000121      0.000000     -0.000807
     -0.00000     -3.35471     -0.00000         0.000000      0.000000     -0.000000
      0.00000      0.00000     -0.00000         0.000000      0.000000     -0.000000
      0.52973     -5.07155     -2.40274        -0.000000     -0.006646     -0.000000
      0.52973     -1.63787     -2.40274         0.000000      0.006646      0.000000
 -----------------------------------------------------------------------------------
    total drift:                                0.000000     -0.000000      0.000000
```

The levels, in eV, are:

```
on the mesh  k = 0.0000 0.0000 0.3333  highest filled 4.8214  lowest empty 6.0308
on the mesh  k = 0.4000 0.0000 0.3333  highest filled 4.4307  lowest empty 5.6773
```

The gap is 5.6773 − 4.8214 = 0.8559 eV.

Step 6:

```
point 1
DAV:  15    -0.435803782837E+03    0.91667E-06   -0.88147E-06  8096   0.185E-02
   1 F= -.43580378E+03 E0= -.43580378E+03  d E =-.398576E-16
  in kB     -27.24013  -229.67918   -25.50547    -0.00000    -0.00000     1.09156
  largest force 768.4 meV/Å
point 2
DAV:  17    -0.436056243772E+03    0.99804E-06   -0.28172E-06  7376   0.114E-02
   1 F= -.43605624E+03 E0= -.43605624E+03  d E =-.275608E-27
  in kB      -6.84122  -126.38560    -3.49071    -0.00000    -0.00000     4.17838
  largest force 497.8 meV/Å
point 3
DAV:  12    -0.436068916720E+03   -0.48818E-06   -0.28444E-06  7268   0.170E-02
   1 F= -.43606892E+03 E0= -.43606892E+03  d E =-.685079E-25
  in kB      -2.93555  -125.13267    -2.33413    -0.00000    -0.00000     1.76995
  largest force 75.5 meV/Å
point 4
DAV:  12    -0.436072301554E+03    0.82352E-06   -0.49511E-06  8064   0.161E-02
   1 F= -.43607230E+03 E0= -.43607230E+03  d E =-.202779E-11
  in kB      -5.05832  -118.28256    -3.54109    -0.00000    -0.00000     0.08599
  largest force 42.6 meV/Å
point 5
DAV:  11    -0.436073024920E+03   -0.16046E-06   -0.38331E-06  7824   0.167E-02
   1 F= -.43607302E+03 E0= -.43607302E+03  d E =-.185867E-21
  in kB      -4.72257  -115.96461    -4.39377    -0.00000    -0.00000    -0.34559
  largest force 20.7 meV/Å
point 6
DAV:  10    -0.436073147864E+03   -0.65377E-06   -0.33193E-06  7672   0.160E-02
   1 F= -.43607315E+03 E0= -.43607315E+03  d E =-.496488E-22
  in kB      -4.21540  -114.40965    -3.97789    -0.00000    -0.00000    -0.24743
  largest force 6.8 meV/Å
```

The last point's cell, positions and forces are:

```
  volume of cell :      284.85
      direct lattice vectors                 reciprocal lattice vectors
     1.015510120  0.000000000 -4.847763441     0.003349370  0.000000000 -0.205579066
    -0.000000020 -6.910695500 -0.000000004    -0.058805846 -0.144703236 -0.012318656
    -8.473636113  3.455347775 -0.138055620    -0.117611692  0.000000000 -0.024637313

 POSITION                                       TOTAL-FORCE (eV/Angst)
 -----------------------------------------------------------------------------------
     -5.96173     -1.93552     -2.17120         0.001895      0.001381      0.001274
     -6.51602      0.00000     -0.26332        -0.003523      0.000000      0.002267
     -4.23682     -1.72767     -0.06903        -0.000000     -0.000000     -0.000000
     -4.23682      1.72767     -0.06903        -0.000000     -0.000000     -0.000000
     -3.86238      0.00000     -2.46350         0.002109     -0.000000     -0.004369
     -3.59574     -3.45535     -2.52232        -0.002109      0.000000      0.004369
     -1.49639     -1.51983     -2.81462        -0.001895     -0.001381     -0.001274
     -1.49639     -5.39087     -2.81462        -0.001895      0.001381     -0.001274
     -5.96173      1.93552     -2.17120         0.001895     -0.001381      0.001274
     -5.45159     -3.45535     -4.45224        -0.001910      0.000000     -0.003582
     -0.94211     -3.45535     -4.72250         0.003523     -0.000000     -0.002267
     -2.00653      0.00000     -0.53358         0.001910     -0.000000      0.003582
     -2.10590      0.00000     -2.21757        -0.001582      0.000000      0.000960
     -5.35223     -3.45535     -2.76825         0.001582     -0.000000     -0.000960
     -2.65944     -3.45535     -4.24381        -0.006460      0.000000      0.001987
     -4.79868      0.00000     -0.74201         0.006460     -0.000000     -0.001987
     -0.00000     -3.45535     -0.00000        -0.000000     -0.000000     -0.000000
      0.00000      0.00000     -0.00000        -0.000000     -0.000000     -0.000000
      0.50776     -5.30713     -2.42388        -0.000000     -0.003141     -0.000000
      0.50776     -1.60357     -2.42388         0.000000      0.003141      0.000000
 -----------------------------------------------------------------------------------
    total drift:                                0.000000      0.000000      0.000000
```

The levels, in eV, are:

```
on the mesh  k = 0.0000 0.0000 0.3333  highest filled 4.4551  lowest empty 5.7271
on the mesh  k = 0.4000 0.0000 0.0000  highest filled 4.0424  lowest empty 5.3697
```

The gap is 5.3697 − 4.4551 = 0.9146 eV.

The table follows the longest of each kind of bond that the unstrained crystal has, which are the contacts within 1.2 times an atom's nearest distance and under 1 Å longer than the sum of the covalent radii, or else under 1.1 times that sum, counting only a cation's distances to anions. Together, the steps are:

| strain (%) | stress (GPa) | energy (meV/atom) | volume (Å³/atom) | space group | gap on the mesh (eV) | longest Au–O (Å) | longest Ta–O (Å) | longest V–O (Å) |
| --- | --- | --- | --- | --- | --- | --- | --- | --- |
| 0.00 | -0.037 | 0.00 | 13.312 | C2/m | 0.969 | 2.127 | 2.139 | 1.786 |
| 3.00 | 4.315 | 5.42 | 13.400 | C2/m | 1.142 | 2.119 | 2.162 | 1.792 |
| 6.09 | 8.325 | 21.25 | 13.484 | C2/m | 1.248 | 2.111 | 2.194 | 1.799 |
| 9.27 | 12.002 | 46.83 | 13.577 | C2/m | 1.135 | 2.102 | 2.240 | 1.804 |
| 12.55 | 14.959 | 81.12 | 13.674 | C2/m | 0.993 | 2.091 | 2.308 | 1.804 |
| 15.93 | 15.815 | 120.92 | 13.826 | C2/m | 0.856 | 2.075 | 2.430 | 1.788 |
| 19.41 | 11.004 | 157.32 | 14.242 | C2/m | 0.915 | 2.076 | 2.672 | 1.774 |

In the relaxed steps the other five stresses stay within 0.026 GPa of the unstrained cell's. The first step's rise in stress over its strain is 145.1 GPa, where the elastic tensor, calculated separately, gives 154.2 for a very small one. The work of a step is the mean of stress times volume at its two ends, times its logarithmic strain, summed over the components. Up to step 5 that comes to 119.6 meV per atom, against a rise in energy of 120.9.

The highest stress is 15.81 GPa, at step 5, so the peak lies at a strain between 12.6 and 19.4%. If the curve bends downwards, no step rises by more than the one before it, so the peak is at most 2 × 14.959 − 12.002 = 17.92 GPa. The strength is then 15.81 to 17.92 GPa. At step 6 the bond that has stretched most in proportion, which need not be the longest, is Ta–O, from 2.14 Å at rest to 2.67.

### The shear on (1 0 0) along [0 0 −1]

In Cartesian axes the plane's normal is (0.98, 0.00, 0.22), and the side that it faces slides along (0.22, 0.00, -0.98). Each step adds a strain of 4% to the last cell. At step 8 the stress fell when the relaxation started from the guess, so that run is set aside, and from that step on the listings are of runs without one.

Step 1:

```
point 1
DAV:  14    -0.439170321889E+03   -0.55823E-06   -0.73499E-06  7952   0.200E-02
   1 F= -.43917032E+03 E0= -.43917032E+03  d E =-.416580E-86
  in kB     -11.15262    -3.71198     0.64602     0.00000    -0.00000    13.00190
  largest force 78.2 meV/Å
point 2
DAV:  11    -0.439171326204E+03   -0.39064E-06   -0.17617E-06  7272   0.156E-02
   1 F= -.43917133E+03 E0= -.43917133E+03  d E =-.205458E-11
  in kB     -10.34563    -4.48481     1.57325     0.00000    -0.00000    13.38531
  largest force 40.5 meV/Å
point 3
DAV:   8    -0.439171484482E+03    0.55318E-06   -0.57874E-06 10248   0.240E-02
   1 F= -.43917148E+03 E0= -.43917148E+03  d E =-.607858E-78
  in kB     -10.65527    -4.38091     2.11652     0.00000    -0.00000    13.40744
  largest force 7.7 meV/Å
```

The last point's cell, positions and forces are:

```
  volume of cell :      265.17
      direct lattice vectors                 reciprocal lattice vectors
     1.142900278  0.000000000 -5.166615353    -0.007432449  0.000000000 -0.195194432
    -0.000000016 -5.797265183 -0.000000004    -0.056478042 -0.172495128 -0.012493434
    -8.928200359  2.898632616  0.339960481    -0.112956084  0.000000000 -0.024986869

 POSITION                                       TOTAL-FORCE (eV/Angst)
 -----------------------------------------------------------------------------------
     -6.24552     -1.43749     -1.97605        -0.000955     -0.001165     -0.000365
     -5.79654      0.00000     -4.87333         0.000960     -0.000000      0.000143
     -4.46410     -1.44932      0.16998         0.000000     -0.000000     -0.000000
     -4.46410      1.44932      0.16998         0.000000     -0.000000     -0.000000
     -3.92931      0.00000     -2.22095        -0.000929      0.000000      0.002341
     -3.85599     -2.89863     -2.60571         0.000929     -0.000000     -0.002341
     -1.53978     -1.46114     -2.85061         0.000955      0.001165      0.000365
     -1.53978     -4.33612     -2.85061         0.000955     -0.001165      0.000365
     -6.24552      1.43749     -1.97605        -0.000955      0.001165     -0.000365
     -5.83850     -2.89863     -4.35410         0.003731     -0.000000     -0.002308
     -1.98876     -2.89863      0.04668        -0.000960      0.000000     -0.000143
     -1.94680      0.00000     -0.47255        -0.003731      0.000000      0.002308
     -2.26245      0.00000     -2.11265         0.006916     -0.000000     -0.003411
     -5.52285     -2.89863     -2.71401        -0.006916      0.000000      0.003411
     -2.39072     -2.89863     -4.16627        -0.002527      0.000000     -0.000598
     -5.39458      0.00000     -0.66039         0.002527     -0.000000      0.000598
     -0.00000     -2.89863     -0.00000         0.000000     -0.000000     -0.000000
      0.00000      0.00000      0.00000         0.000000     -0.000000     -0.000000
      0.57145     -4.34075     -2.58331        -0.000000     -0.001140     -0.000000
      0.57145     -1.45652     -2.58331         0.000000      0.001140      0.000000
 -----------------------------------------------------------------------------------
    total drift:                                0.000000      0.000000     -0.000000
```

The levels, in eV, are:

```
on the mesh  k = -0.4000 0.0000 0.3333  highest filled 5.3196  lowest empty 6.2587
```

The gap is 6.2587 − 5.3196 = 0.9391 eV.

Step 2:

```
point 1
DAV:  14    -0.439021208142E+03   -0.37566E-06   -0.78204E-06  8432   0.200E-02
   1 F= -.43902121E+03 E0= -.43902121E+03  d E =-.134303E-14
  in kB     -18.07495    -4.24129     7.62355     0.00000    -0.00000    27.44595
  largest force 63.4 meV/Å
point 2
DAV:  10    -0.439022081872E+03   -0.53543E-06   -0.40481E-06  8336   0.221E-02
   1 F= -.43902208E+03 E0= -.43902208E+03  d E =-.565332E-77
  in kB     -17.02574    -4.54541     8.34918     0.00000    -0.00000    27.87468
  largest force 39.0 meV/Å
point 3
DAV:   8    -0.439022346719E+03    0.72687E-06   -0.42628E-06  9226   0.231E-02
   1 F= -.43902235E+03 E0= -.43902235E+03  d E =-.422232E-64
  in kB     -17.31311    -4.34070     8.70316     0.00000    -0.00000    27.86523
  largest force 9.2 meV/Å
```

The last point's cell, positions and forces are:

```
  volume of cell :      263.45
      direct lattice vectors                 reciprocal lattice vectors
     1.137502670  0.000000000 -5.142214899    -0.014810032  0.000000000 -0.197744838
    -0.000000016 -5.806954360 -0.000000004    -0.056671366 -0.172207312 -0.012536199
    -8.971430618  2.903477205  0.671912223    -0.113342731  0.000000000 -0.025072398

 POSITION                                       TOTAL-FORCE (eV/Angst)
 -----------------------------------------------------------------------------------
     -6.27248     -1.44411     -1.76562        -0.000413     -0.000884     -0.000419
     -6.97298      0.00000      0.50888         0.000403     -0.000000      0.000495
     -4.48572     -1.45174      0.33596         0.000000     -0.000000      0.000000
     -4.48572      1.45174      0.33596         0.000000     -0.000000      0.000000
     -3.96389      0.00000     -2.04737        -0.002070      0.000000      0.001905
     -3.87003     -2.90348     -2.42293         0.002070     -0.000000     -0.001905
     -1.56145     -1.45937     -2.70468         0.000413      0.000884      0.000419
     -1.56145     -4.34759     -2.70468         0.000413     -0.000884      0.000419
     -6.27248      1.44411     -1.76562        -0.000413      0.000884     -0.000419
     -5.85860     -2.90348     -4.14104         0.001328     -0.000000     -0.001267
     -0.86094     -2.90348     -4.97918        -0.000403      0.000000     -0.000495
     -1.97533      0.00000     -0.32926        -0.001328      0.000000      0.001267
     -2.29821      0.00000     -1.96867         0.008790     -0.000000      0.002668
     -5.53571     -2.90348     -2.50163        -0.008790      0.000000     -0.002668
     -2.39575     -2.90348     -4.00433        -0.002817      0.000000      0.002574
     -5.43818      0.00000     -0.46598         0.002817     -0.000000     -0.002574
     -0.00000     -2.90348     -0.00000         0.000000     -0.000000      0.000000
      0.00000      0.00000      0.00000         0.000000     -0.000000      0.000000
      0.56875     -4.35693     -2.57111        -0.000000     -0.000030     -0.000000
      0.56875     -1.45002     -2.57111         0.000000      0.000030      0.000000
 -----------------------------------------------------------------------------------
    total drift:                                0.000000      0.000000     -0.000000
```

The levels, in eV, are:

```
on the mesh  k = -0.4000 0.0000 0.3333  highest filled 5.3704  lowest empty 6.2806
```

The gap is 6.2806 − 5.3704 = 0.9102 eV.

Step 3:

```
point 1
DAV:  15    -0.438763399795E+03    0.25703E-06   -0.73177E-06 11288   0.245E-02
   1 F= -.43876340E+03 E0= -.43876340E+03  d E =-.278456E-26
  in kB     -25.74977    -4.65066    15.16061    -0.00000     0.00000    43.09070
  largest force 60.5 meV/Å
point 2
DAV:  10    -0.438764484098E+03   -0.70067E-06   -0.42842E-06  8728   0.206E-02
   1 F= -.43876448E+03 E0= -.43876448E+03  d E =-.116872E-23
  in kB     -24.41637    -4.67828    15.53798    -0.00000     0.00000    43.76585
  largest force 47.7 meV/Å
point 3
DAV:   8    -0.438764716875E+03    0.76029E-06   -0.50374E-06  9680   0.233E-02
   1 F= -.43876472E+03 E0= -.43876472E+03  d E =-.316712E-17
  in kB     -24.75704    -4.36538    15.92710    -0.00000     0.00000    43.57500
  largest force 4.7 meV/Å
```

The last point's cell, positions and forces are:

```
  volume of cell :      261.33
      direct lattice vectors                 reciprocal lattice vectors
     1.129981245  0.000000000 -5.108213329    -0.022154513 -0.000000000 -0.200663934
     0.000000017 -5.817038800  0.000000004    -0.056852032 -0.171908773 -0.012576164
    -9.014929925  2.908519375  0.995302839    -0.113704066 -0.000000000 -0.025152329

 POSITION                                       TOTAL-FORCE (eV/Angst)
 -----------------------------------------------------------------------------------
     -6.30320     -1.45106     -1.55205        -0.000056     -0.000177     -0.000010
     -7.00722     -0.00000      0.73160         0.000550      0.000000      0.000439
     -4.50746     -1.45426      0.49765        -0.000000     -0.000000      0.000000
     -4.50746      1.45426      0.49765        -0.000000     -0.000000      0.000000
     -3.99774     -0.00000     -1.87361        -0.000311      0.000000      0.002410
     -3.88721     -2.90852     -2.23930         0.000311     -0.000000     -0.002410
     -1.58175     -1.45745     -2.56087         0.000056      0.000177      0.000010
     -1.58175     -4.35958     -2.56087         0.000056     -0.000177      0.000010
     -6.30320      1.45106     -1.55205        -0.000056      0.000177     -0.000010
     -5.88967     -2.90852     -3.92286         0.000538      0.000000     -0.001651
     -0.87773     -2.90852     -4.84451        -0.000550     -0.000000     -0.000439
     -1.99528     -0.00000     -0.19005        -0.000538     -0.000000      0.001651
     -2.33359     -0.00000     -1.82720         0.004426      0.000000     -0.001347
     -5.55136     -2.90852     -2.28571        -0.004426     -0.000000      0.001347
     -2.39952     -2.90852     -3.84301        -0.004065     -0.000000      0.002443
     -5.48543     -0.00000     -0.26990         0.004065      0.000000     -0.002443
      0.00000     -2.90852      0.00000        -0.000000     -0.000000      0.000000
      0.00000      0.00000      0.00000        -0.000000     -0.000000      0.000000
      0.56499     -4.37277     -2.55411         0.000000     -0.000679      0.000000
      0.56499     -1.44427     -2.55411        -0.000000      0.000679     -0.000000
 -----------------------------------------------------------------------------------
    total drift:                               -0.000000      0.000000      0.000000
```

The levels, in eV, are:

```
on the mesh  k = -0.4000 0.0000 0.3333  highest filled 5.4241  lowest empty 6.3067
```

The gap is 6.3067 − 5.4241 = 0.8826 eV.

Step 4:

```
point 1
DAV:  15    -0.438392034229E+03    0.21595E-06   -0.45118E-06  7872   0.192E-02
   1 F= -.43839203E+03 E0= -.43839203E+03  d E =-.823562E-42
  in kB     -33.47729    -4.79930    22.53215     0.00000    -0.00000    59.42434
  largest force 64.0 meV/Å
point 2
DAV:  10    -0.438393364694E+03   -0.84005E-06   -0.35998E-06  8352   0.192E-02
   1 F= -.43839336E+03 E0= -.43839336E+03  d E =-.322999E-39
  in kB     -32.19256    -4.79744    23.46830     0.00000    -0.00000    60.55420
  largest force 36.5 meV/Å
point 3
DAV:   8    -0.438393573392E+03    0.51962E-06   -0.35677E-06  8848   0.203E-02
   1 F= -.43839357E+03 E0= -.43839357E+03  d E =-.141439E-32
  in kB     -32.56245    -4.42556    23.66675     0.00000    -0.00000    60.35786
  largest force 5.4 meV/Å
```

The last point's cell, positions and forces are:

```
  volume of cell :      259.07
      direct lattice vectors                 reciprocal lattice vectors
     1.120846068 -0.000000000 -5.066916731    -0.029447336  0.000000000 -0.203872687
    -0.000000017 -5.827049591 -0.000000004    -0.056983589 -0.171613435 -0.012605266
    -9.064065201  2.913524820  1.309212023    -0.113967178  0.000000000 -0.025210531

 POSITION                                       TOTAL-FORCE (eV/Angst)
 -----------------------------------------------------------------------------------
     -6.34046     -1.45756     -1.33615        -0.000277      0.000564     -0.000114
     -7.04559      0.00000      0.95709         0.001646     -0.000000     -0.000387
     -4.53203     -1.45676      0.65461         0.000000      0.000000      0.000000
     -4.53203      1.45676      0.65461         0.000000      0.000000      0.000000
     -4.03272      0.00000     -1.70178         0.000705     -0.000000      0.000599
     -3.91050     -2.91352     -2.05593        -0.000705      0.000000     -0.000599
     -1.60276     -1.45597     -2.42156         0.000277     -0.000564      0.000114
     -1.60276     -4.37108     -2.42156         0.000277      0.000564      0.000114
     -6.34046      1.45756     -1.33615        -0.000277     -0.000564     -0.000114
     -5.93559     -2.91352     -3.69795         0.000828     -0.000000     -0.001811
     -0.89763     -2.91352     -4.71479        -0.001646      0.000000      0.000387
     -2.00763      0.00000     -0.05975        -0.000828      0.000000      0.001811
     -2.37065      0.00000     -1.69235         0.005364     -0.000000      0.000373
     -5.57257     -2.91352     -2.06535        -0.005364      0.000000     -0.000373
     -2.40500     -2.91352     -3.68470        -0.003706      0.000000      0.002204
     -5.53822      0.00000     -0.07301         0.003706     -0.000000     -0.002204
     -0.00000     -2.91352     -0.00000         0.000000      0.000000      0.000000
      0.00000      0.00000      0.00000         0.000000      0.000000      0.000000
      0.56042     -4.38758     -2.53346         0.000000      0.001796      0.000000
      0.56042     -1.43946     -2.53346        -0.000000     -0.001796     -0.000000
 -----------------------------------------------------------------------------------
    total drift:                                0.000000      0.000000     -0.000000
```

The levels, in eV, are:

```
on the mesh  k = -0.4000 0.0000 0.3333  highest filled 5.4693  lowest empty 6.3226
```

The gap is 6.3226 − 5.4693 = 0.8533 eV.

Step 5:

```
point 1
DAV:  14    -0.437905506505E+03   -0.22296E-06   -0.60998E-06  8552   0.274E-02
   1 F= -.43790551E+03 E0= -.43790551E+03  d E =-.551834E-78
  in kB     -40.82701    -5.07073    30.63420    -0.00000     0.00000    76.63643
  largest force 69.7 meV/Å
point 2
DAV:  10    -0.437907285787E+03   -0.67907E-06   -0.45718E-06  8688   0.235E-02
   1 F= -.43790729E+03 E0= -.43790729E+03  d E =-.398603E-65
  in kB     -40.29058    -4.79179    30.91684    -0.00000     0.00000    77.28828
  largest force 53.8 meV/Å
point 3
DAV:   8    -0.437907563851E+03    0.94491E-06   -0.53213E-06 10080   0.255E-02
   1 F= -.43790756E+03 E0= -.43790756E+03  d E =-.715071E-36
  in kB     -40.37768    -4.48161    31.38148    -0.00000     0.00000    77.05295
  largest force 4.8 meV/Å
```

The last point's cell, positions and forces are:

```
  volume of cell :      256.76
      direct lattice vectors                 reciprocal lattice vectors
     1.110044981 -0.000000000 -5.018088926    -0.036615598 -0.000000000 -0.207378740
     0.000000017 -5.834738608  0.000000004    -0.057017793 -0.171387284 -0.012612833
    -9.125615833  2.917369279  1.611254269    -0.114035587 -0.000000000 -0.025225665

 POSITION                                       TOTAL-FORCE (eV/Angst)
 -----------------------------------------------------------------------------------
     -6.38733     -1.46205     -1.12258         0.000152     -0.001014      0.000985
     -7.09279     -0.00000      1.17973         0.001023      0.000000      0.000549
     -4.56281     -1.45868      0.80563        -0.000000      0.000000      0.000000
     -4.56281      1.45868      0.80563        -0.000000      0.000000      0.000000
     -4.06839     -0.00000     -1.53235        -0.000909     -0.000000      0.001642
     -3.94718     -2.91737     -1.87448         0.000909      0.000000     -0.001642
     -1.62824     -1.45532     -2.28426        -0.000152      0.001014     -0.000985
     -1.62824     -4.37942     -2.28426        -0.000152     -0.001014     -0.000985
     -6.38733      1.46205     -1.12258         0.000152      0.001014      0.000985
     -6.00131     -2.91737     -3.47359        -0.000589     -0.000000     -0.000467
     -0.92278     -2.91737     -4.58657        -0.001023     -0.000000     -0.000549
     -2.01426     -0.00000      0.06675         0.000589      0.000000      0.000467
     -2.40948     -0.00000     -1.55975         0.003975      0.000000      0.002596
     -5.60609     -2.91737     -1.84709        -0.003975     -0.000000     -0.002596
     -2.41627     -2.91737     -3.52943        -0.002758     -0.000000      0.003048
     -5.59930     -0.00000      0.12260         0.002758      0.000000     -0.003048
      0.00000     -2.91737      0.00000        -0.000000      0.000000      0.000000
      0.00000      0.00000      0.00000        -0.000000      0.000000      0.000000
      0.55502     -4.39834     -2.50904        -0.000000      0.000132     -0.000000
      0.55502     -1.43640     -2.50904         0.000000     -0.000132      0.000000
 -----------------------------------------------------------------------------------
    total drift:                                0.000000      0.000000      0.000000
```

The levels, in eV, are:

```
on the mesh  k = -0.4000 0.0000 0.3333  highest filled 5.4987  lowest empty 6.3131
```

The gap is 6.3131 − 5.4987 = 0.8144 eV.

Step 6:

```
point 1
DAV:  17    -0.437311129780E+03    0.15668E-06   -0.20390E-06  7056   0.150E-02
   1 F= -.43731113E+03 E0= -.43731113E+03  d E =-.254413E-14
  in kB     -48.23075    -4.14164    37.22417    -0.00000     0.00000    92.30248
  largest force 67.6 meV/Å
point 2
DAV:  11    -0.437313297644E+03   -0.42394E-06   -0.21747E-06  7400   0.158E-02
   1 F= -.43731330E+03 E0= -.43731330E+03  d E =-.136814E-55
  in kB     -47.17815    -4.77150    38.10054    -0.00000     0.00000    92.52104
  largest force 41.4 meV/Å
point 3
DAV:   8    -0.437313502507E+03    0.31886E-06   -0.27447E-06  8424   0.190E-02
   1 F= -.43731350E+03 E0= -.43731350E+03  d E =-.252675E-63
  in kB     -47.45509    -4.51420    38.36203    -0.00000     0.00000    92.23567
  largest force 6.2 meV/Å
```

The last point's cell, positions and forces are:

```
  volume of cell :      254.70
      direct lattice vectors                 reciprocal lattice vectors
     1.098097394  0.000000000 -4.964078339    -0.043579193 -0.000000000 -0.211087361
     0.000000017 -5.838818050  0.000000004    -0.056899808 -0.171267539 -0.012586733
    -9.207888656  2.919409000  1.900977654    -0.113799617 -0.000000000 -0.025173467

 POSITION                                       TOTAL-FORCE (eV/Angst)
 -----------------------------------------------------------------------------------
     -6.44705     -1.46366     -0.91294         0.000967     -0.000430     -0.001604
     -7.15548     -0.00000      1.39457         0.000043      0.000000      0.000192
     -4.60394     -1.45970      0.95049         0.000000      0.000000      0.000000
     -4.60394      1.45970      0.95049         0.000000      0.000000      0.000000
     -4.10748     -0.00000     -1.36706        -0.000196     -0.000000      0.000039
     -4.00231     -2.91941     -1.69604         0.000196      0.000000     -0.000039
     -1.66274     -1.45575     -2.15016        -0.000967      0.000430      0.001604
     -1.66274     -4.38306     -2.15016        -0.000967     -0.000430      0.001604
     -6.44705      1.46366     -0.91294         0.000967      0.000430     -0.001604
     -6.09426     -2.91941     -3.24945        -0.000148     -0.000000     -0.003203
     -0.95431     -2.91941     -4.45767        -0.000043     -0.000000     -0.000192
     -2.01553     -0.00000      0.18635         0.000148      0.000000      0.003203
     -2.45291     -0.00000     -1.43170         0.006122      0.000000     -0.001002
     -5.65688     -2.91941     -1.63140        -0.006122     -0.000000      0.001002
     -2.43748     -2.91941     -3.37912        -0.004661     -0.000000      0.001864
     -5.67231     -0.00000      0.31602         0.004661      0.000000     -0.001864
      0.00000     -2.91941      0.00000         0.000000      0.000000      0.000000
      0.00000      0.00000      0.00000         0.000000      0.000000      0.000000
      0.54905     -4.40292     -2.48204         0.000000     -0.000284      0.000000
      0.54905     -1.43590     -2.48204        -0.000000      0.000284     -0.000000
 -----------------------------------------------------------------------------------
    total drift:                                0.000000     -0.000000     -0.000000
```

The levels, in eV, are:

```
on the mesh  k = -0.4000 0.0000 0.3333  highest filled 5.4925  lowest empty 6.2484
```

The gap is 6.2484 − 5.4925 = 0.7559 eV.

Step 7:

```
point 1
DAV:  28    -0.436631488616E+03    0.71118E-06   -0.31553E-06  8368   0.246E-02
   1 F= -.43663149E+03 E0= -.43663149E+03  d E =-.193960E-29
  in kB     -53.50135    -4.08486    41.68017     0.00000     0.00000   101.88307
  largest force 100.9 meV/Å
point 2
DAV:  11    -0.436634462414E+03   -0.69998E-06   -0.39980E-06  7952   0.161E-02
   1 F= -.43663446E+03 E0= -.43663446E+03  d E =-.468167E-46
  in kB     -51.78566    -4.51801    42.94807     0.00000     0.00000   103.09234
  largest force 37.1 meV/Å
point 3
DAV:   8    -0.436634680662E+03    0.49141E-06   -0.55278E-06  9728   0.238E-02
   1 F= -.43663468E+03 E0= -.43663468E+03  d E =-.998953E-44
  in kB     -52.33433    -4.53760    43.15488     0.00000     0.00000   102.46526
  largest force 8.8 meV/Å
```

The last point's cell, positions and forces are:

```
  volume of cell :      253.11
      direct lattice vectors                 reciprocal lattice vectors
     1.085296470 -0.000000000 -4.906210194    -0.050216209  0.000000000 -0.214931573
     0.000000000 -5.836839734 -0.000000000    -0.056569685 -0.171325588 -0.012513707
    -9.320358403  2.918419867  2.177591031    -0.113139370  0.000000000 -0.025027415

 POSITION                                       TOTAL-FORCE (eV/Angst)
 -----------------------------------------------------------------------------------
     -6.51671     -1.46077     -0.71936        -0.003404     -0.000025      0.000534
     -7.24187     -0.00000      1.58665        -0.000417      0.000000      0.000988
     -4.66018     -1.45921      1.08880        -0.000000     -0.000000     -0.000000
     -4.66018      1.45921      1.08880        -0.000000     -0.000000     -0.000000
     -4.15300     -0.00000     -1.20311         0.000557      0.000000      0.001309
     -4.08206     -2.91842     -1.52551        -0.000557     -0.000000     -0.001309
     -1.71835     -1.45765     -2.00926         0.003404      0.000025     -0.000534
     -1.71835     -4.37919     -2.00926         0.003404     -0.000025     -0.000534
     -6.51671      1.46077     -0.71936        -0.003404      0.000025      0.000534
     -6.22364     -2.91842     -3.03918         0.000180     -0.000000     -0.003661
     -0.99320     -2.91842     -4.31527         0.000417     -0.000000     -0.000988
     -2.01142      0.00000      0.31056        -0.000180      0.000000      0.003661
     -2.50314     -0.00000     -1.29762         0.005021     -0.000000     -0.007191
     -5.73192     -2.91842     -1.43100        -0.005021      0.000000      0.007191
     -2.47752     -2.91842     -3.22875        -0.001168      0.000000      0.000532
     -5.75754     -0.00000      0.50013         0.001168     -0.000000     -0.000532
      0.00000     -2.91842     -0.00000        -0.000000     -0.000000     -0.000000
      0.00000      0.00000      0.00000        -0.000000     -0.000000     -0.000000
      0.54265     -4.39904     -2.45311         0.000000     -0.002629     -0.000000
      0.54265     -1.43780     -2.45311        -0.000000      0.002629      0.000000
 -----------------------------------------------------------------------------------
    total drift:                                0.000000      0.000000     -0.000000
```

The levels, in eV, are:

```
on the mesh  k = -0.4000 0.0000 0.3333  highest filled 5.4179  lowest empty 6.0788
```

The gap is 6.0788 − 5.4179 = 0.6609 eV.

Step 8:

```
point 1
DAV:  22    -0.435794086336E+03    0.41805E-06   -0.16991E-06  7826   0.173E-02
   1 F= -.43579409E+03 E0= -.43579409E+03  d E =-.244245E-23
  in kB     -72.17102    -4.28915    48.29806     0.00000    -0.00000   139.78999
  largest force 1237.0 meV/Å
point 2
DAV:  14    -0.435919450689E+03   -0.35751E-06   -0.53984E-06  7576   0.190E-02
   1 F= -.43591945E+03 E0= -.43591945E+03  d E =-.121977E-10
  in kB     -51.84692    -5.39187    47.04068     0.00000    -0.00000   101.57199
  largest force 281.8 meV/Å
point 3
DAV:  14    -0.435927642663E+03    0.69325E-07   -0.29370E-06  7664   0.165E-02
   1 F= -.43592764E+03 E0= -.43592764E+03  d E =-.189003E-19
  in kB     -42.27124    -7.13504    43.50211     0.00000    -0.00000    94.02250
  largest force 130.3 meV/Å
point 4
DAV:  13    -0.435923650974E+03    0.93357E-06   -0.32660E-06  8080   0.201E-02
   1 F= -.43592365E+03 E0= -.43592365E+03  d E =-.149601E-18
  in kB     -48.97251    -4.41323    37.45766     0.00000    -0.00000    96.66953
  largest force 193.6 meV/Å
point 5
DAV:  12    -0.435933742571E+03   -0.99626E-07   -0.68888E-06 10352   0.246E-02
   1 F= -.43593374E+03 E0= -.43593374E+03  d E =-.251377E-18
  in kB     -45.09760    -6.53243    40.11187     0.00000    -0.00000    93.83985
  largest force 32.9 meV/Å
point 6
DAV:  10    -0.435935797403E+03    0.32186E-06   -0.53750E-06  8176   0.202E-02
   1 F= -.43593580E+03 E0= -.43593580E+03  d E =-.315606E-23
  in kB     -46.61295    -4.48851    38.16344     0.00000    -0.00000    91.56123
  largest force 17.1 meV/Å
point 7
DAV:   7    -0.435935772582E+03    0.87830E-06   -0.32921E-06  8272   0.189E-02
   1 F= -.43593577E+03 E0= -.43593577E+03  d E =-.325482E-24
  in kB     -46.95331    -4.57393    38.06141     0.00000    -0.00000    91.46696
  largest force 8.5 meV/Å
```

The last point's cell, positions and forces are:

```
  volume of cell :      253.67
      direct lattice vectors                 reciprocal lattice vectors
     1.078272192 -0.000000000 -4.874455982    -0.056331087  0.000000000 -0.217612027
    -0.000000016 -5.807517347 -0.000000004    -0.055797835 -0.172190618 -0.012342968
    -9.505209687  2.903758699  2.460520231    -0.111595670  0.000000000 -0.024685936

 POSITION                                       TOTAL-FORCE (eV/Angst)
 -----------------------------------------------------------------------------------
     -6.56511     -1.45370     -0.61116         0.001491      0.000354      0.000128
     -7.38574      0.00000      1.66141        -0.000745      0.000000     -0.000264
     -4.75260     -1.45188      1.23026        -0.000000     -0.000000     -0.000000
     -4.75260      1.45188      1.23026        -0.000000      0.000000     -0.000000
     -4.23944      0.00000     -0.99877        -0.000628      0.000000      0.001439
     -4.18750     -2.90376     -1.41516         0.000628     -0.000000     -0.001439
     -1.86183     -1.45006     -1.80278        -0.001491     -0.000354     -0.000128
     -1.86183     -4.35746     -1.80278        -0.001491      0.000354     -0.000128
     -6.56511      1.45370     -0.61116         0.001491     -0.000354      0.000128
     -6.43985     -2.90376     -2.92049        -0.000804      0.000000      0.001945
     -1.04120     -2.90376     -4.07534         0.000745     -0.000000      0.000264
     -1.98709      0.00000      0.50655         0.000804     -0.000000     -0.001945
     -2.58701      0.00000     -1.08729         0.003600     -0.000000      0.007694
     -5.83992     -2.90376     -1.32665        -0.003600      0.000000     -0.007694
     -2.58289     -2.90376     -3.03165        -0.003245      0.000000     -0.001784
     -5.84405      0.00000      0.61772         0.003245     -0.000000      0.001784
     -0.00000     -2.90376     -0.00000        -0.000000      0.000000     -0.000000
      0.00000      0.00000      0.00000        -0.000000      0.000000     -0.000000
      0.53914     -4.36238     -2.43723         0.000000      0.001949      0.000000
      0.53914     -1.44514     -2.43723        -0.000000     -0.001949     -0.000000
 -----------------------------------------------------------------------------------
    total drift:                               -0.000000      0.000000     -0.000000
```

The levels, in eV, are:

```
on the mesh  k = -0.4000 0.0000 0.3333  highest filled 5.0722  lowest empty 5.6059
```

The gap is 5.6059 − 5.0722 = 0.5337 eV.

The table follows the longest of each kind of bond that the unstrained crystal has, which are the contacts within 1.2 times an atom's nearest distance and under 1 Å longer than the sum of the covalent radii, or else under 1.1 times that sum, counting only a cation's distances to anions. Together, the steps are:

| strain (%) | stress (GPa) | energy (meV/atom) | volume (Å³/atom) | space group | gap on the mesh (eV) | longest Au–O (Å) | longest Ta–O (Å) | longest V–O (Å) |
| --- | --- | --- | --- | --- | --- | --- | --- | --- |
| 0.00 | -0.010 | 0.00 | 13.312 | C2/m | 0.969 | 2.127 | 2.139 | 1.786 |
| 3.99 | 1.485 | 2.40 | 13.258 | C2/m | 0.939 | 2.128 | 2.141 | 1.789 |
| 7.94 | 3.075 | 9.86 | 13.173 | C2/m | 0.910 | 2.134 | 2.162 | 1.793 |
| 11.83 | 4.809 | 22.74 | 13.067 | C2/m | 0.883 | 2.147 | 2.187 | 1.797 |
| 15.67 | 6.658 | 41.30 | 12.953 | C2/m | 0.853 | 2.166 | 2.218 | 1.800 |
| 19.43 | 8.500 | 65.60 | 12.838 | C2/m | 0.814 | 2.195 | 2.254 | 1.804 |
| 23.13 | 10.173 | 95.30 | 12.735 | C2/m | 0.756 | 2.237 | 2.298 | 1.805 |
| 26.77 | 11.304 | 129.24 | 12.656 | C2/m | 0.661 | 2.304 | 2.340 | 1.802 |
| 30.56 | 10.086 | 164.19 | 12.684 | C2/m | 0.534 | 2.483 | 2.278 | 1.772 |

In the relaxed steps the other five stresses stay within 0.020 GPa of the unstrained cell's. The first step's rise in stress over its strain is 37.5 GPa, where the elastic tensor, calculated separately, gives 35.2 for a very small one. The work of a step is the mean of stress times volume at its two ends, times its logarithmic strain, summed over the components. Up to step 7 that comes to 129.2 meV per atom, against a rise in energy of 129.2.

The highest stress is 11.30 GPa, at step 7, so the peak lies at a strain between 23.1 and 30.6%. If the curve bends downwards, no step rises by more than the one before it, so the peak is at most 2 × 11.304 − 10.173 = 12.44 GPa. The strength is then 11.30 to 12.44 GPa. At step 8 the bond that has stretched most in proportion, which need not be the longest, is Au–O, from 2.13 Å at rest to 2.48.

### All the loads

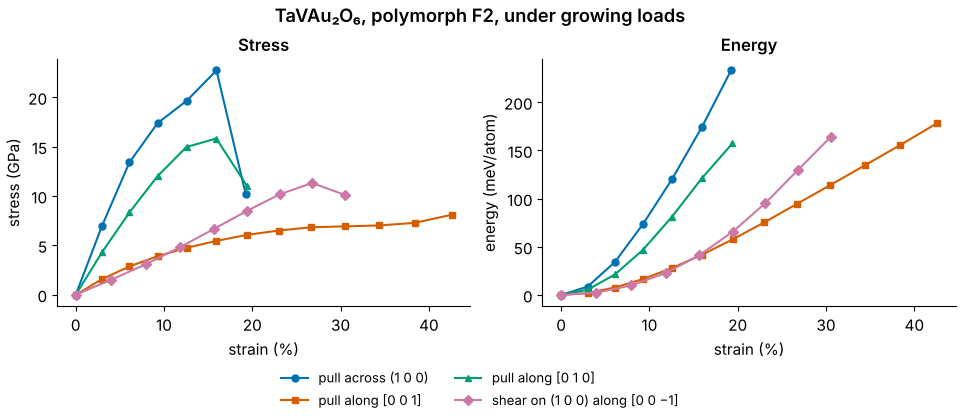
The stress (left) and the energy (right) of polymorph F2 along each load, with the other strains and the atoms relaxed at every step. A curve's peak, which lies near its highest point, is its ideal strength. A curve that ends without a peak gives only a lower bound on its strength.

In the pull across (1 0 0) the gap on the mesh is under 0.1 eV by a strain of 9.3%, while the mesh and the smearing stay an insulator's, so that strength is less certain than its range. These strengths are for a perfect crystal at 0 K, with its symmetry kept, and along these loads alone. The weakest direction may be another, and vibrations and flaws would lower them all. Their ranges come from the steps' size alone, and leave out the k-mesh and the functional's error.

## The vibrations under pressure: polymorph F2 of TaVAu2O6

The state of this polymorph that was run is F2-1.

The modes are from r²SCAN+rVV10, in our DFT code.

Pressure shortens bonds and usually raises their frequencies, and a mode that falls instead may point to a coming distortion. The elastic constants and the atoms' shifts under strain, from strained cells, gave the cell and the atoms for a small pressure of each sign. Each of those cells then had its force constants calculated as the relaxed one had, by displacements of 0.015 Å in r²SCAN+rVV10, in our DFT code.

### The squeezed cell

Its vectors, as rows in Å, are:

```
 1.1377   0.0000  -5.1264
 0.0000  -5.7781   0.0000
-8.8674   2.8891  -0.0098
```

It returned this stress in GPa, positive in tension:

```
-0.9587   0.0000   0.0060
 0.0000  -0.9821   0.0000
 0.0060   0.0000  -0.9914
```

So its pressure is +0.9818 GPa from the relaxed cell's -0.0044, at a volume -1.20% from it. The largest force left on an atom is 4.4 meV/Å. Its displaced cells returned these forces in eV/Å, with the shifts in Å:

```
at rest
O1 0.00048 -0.00145 -0.00102
O2 -0.00154 0.00000 -0.00010
O3 0.00000 0.00000 0.00000
O4 0.00000 0.00000 0.00000
O5 0.00440 0.00001 0.00034
O6 -0.00440 -0.00001 -0.00034
O7 -0.00048 0.00145 0.00102
O8 -0.00049 -0.00146 0.00102
O9 0.00049 0.00146 -0.00102
O10 -0.00261 0.00001 0.00311
O11 0.00154 0.00000 0.00010
O12 0.00261 -0.00001 -0.00311
V1 -0.00368 0.00000 0.00187
V2 0.00368 0.00000 -0.00187
Ta1 0.00067 0.00000 -0.00295
Ta2 -0.00067 0.00000 0.00295
Au1 0.00000 0.00000 0.00000
Au2 0.00000 0.00000 0.00000
Au3 0.00000 0.00002 0.00000
Au4 0.00000 -0.00002 0.00000

O1 moved by 0.00325 0.00000 -0.01464
O1 -0.04053 0.13398 0.14969
O2 0.00844 -0.01560 -0.02131
O3 -0.01683 0.00823 -0.01641
O4 -0.01539 -0.02591 -0.01286
O5 0.00573 0.00200 0.00353
O6 0.02021 0.00266 -0.00149
O7 0.00104 -0.00069 -0.00243
O8 -0.00418 -0.00138 0.00396
O9 -0.01045 -0.01932 0.02090
O10 -0.00274 -0.01204 -0.02118
O11 -0.00012 0.00003 0.00105
O12 0.00275 -0.00002 -0.00304
V1 -0.00461 0.00117 0.00328
V2 0.04892 -0.08324 -0.08123
Ta1 0.00155 -0.00287 0.01457
Ta2 0.00800 0.01502 -0.02054
Au1 -0.00183 -0.00057 -0.00174
Au2 0.00097 -0.00010 -0.00140
Au3 -0.00185 -0.00166 -0.01247
Au4 0.00093 0.00030 -0.00088

O1 moved by -0.00325 0.00000 0.01464
O1 0.03864 -0.13441 -0.15245
O2 -0.01180 0.01625 0.02172
O3 0.01714 -0.00837 0.01658
O4 0.01550 0.02607 0.01301
O5 0.00303 -0.00201 -0.00286
O6 -0.02865 -0.00261 0.00080
O7 -0.00187 0.00363 0.00452
O8 0.00290 -0.00161 -0.00197
O9 0.01114 0.02214 -0.02285
O10 -0.00239 0.01136 0.02711
O11 0.00324 -0.00003 -0.00086
O12 0.00249 0.00000 -0.00317
V1 -0.00278 -0.00110 0.00040
V2 -0.04019 0.07956 0.07654
Ta1 -0.00043 0.00290 -0.02043
Ta2 -0.00864 -0.01385 0.02712
Au1 0.00193 0.00054 0.00171
Au2 -0.00087 0.00015 0.00143
Au3 0.00254 0.00172 0.01272
Au4 -0.00090 -0.00032 0.00093

O1 moved by 0.00000 -0.01500 0.00000
O1 -0.05112 0.26747 0.12838
O2 0.00933 -0.01135 -0.01332
O3 -0.00825 0.01320 -0.00876
O4 -0.01935 -0.03757 -0.01490
O5 -0.01629 -0.00566 0.00263
O6 0.03341 0.00715 -0.00205
O7 0.00069 0.00157 -0.00094
O8 -0.00465 0.00200 0.00001
O9 -0.00846 -0.06335 0.01828
O10 -0.01616 0.00253 -0.03350
O11 0.00333 -0.00020 0.00051
O12 0.00302 -0.00017 -0.00447
V1 0.00367 -0.00001 0.00394
V2 0.08139 -0.18430 -0.07991
Ta1 -0.00655 0.00157 0.01780
Ta2 0.01152 0.02248 -0.00700
Au1 -0.00392 -0.00095 0.00019
Au2 0.00245 -0.00037 -0.00100
Au3 -0.01442 -0.01230 -0.00533
Au4 0.00034 -0.00173 -0.00053

O1 moved by 0.00000 0.01500 0.00000
O1 0.04378 -0.26132 -0.12568
O2 -0.01281 0.01141 0.01357
O3 0.00825 -0.01341 0.00872
O4 0.01950 0.03797 0.01498
O5 0.02529 0.00562 -0.00199
O6 -0.04108 -0.00687 0.00148
O7 -0.00143 0.00139 0.00301
O8 0.00331 -0.00509 0.00201
O9 0.00910 0.06635 -0.02029
O10 0.01033 -0.00230 0.03860
O11 -0.00004 0.00019 -0.00033
O12 0.00228 0.00015 -0.00165
V1 -0.01115 0.00009 -0.00032
V2 -0.06725 0.17225 0.06950
Ta1 0.00728 -0.00168 -0.02353
Ta2 -0.01136 -0.02054 0.01505
Au1 0.00397 0.00093 -0.00017
Au2 -0.00231 0.00044 0.00099
Au3 0.01458 0.01275 0.00544
Au4 -0.00022 0.00164 0.00061

O1 moved by -0.01426 0.00465 -0.00002
O1 0.19954 -0.12495 -0.03599
O2 0.00947 0.00799 0.00507
O3 -0.00968 -0.00052 -0.01327
O4 -0.00377 0.00172 -0.00013
O5 -0.01674 -0.00921 0.00011
O6 -0.02483 0.00809 0.00722
O7 -0.01261 0.00243 0.00041
O8 0.01815 0.00112 0.00173
O9 0.02276 0.02967 -0.01294
O10 0.01493 -0.00416 0.03425
O11 -0.00857 0.00014 0.00167
O12 -0.00245 -0.00015 -0.00817
V1 0.01028 -0.00429 0.00583
V2 -0.09108 0.10755 0.04010
Ta1 0.02197 -0.00374 -0.00519
Ta2 -0.02749 -0.01225 -0.00471
Au1 -0.00171 0.00339 0.00041
Au2 -0.00423 -0.00397 -0.00139
Au3 -0.08954 0.00171 -0.01342
Au4 -0.00438 -0.00057 -0.00156

O1 moved by 0.01426 -0.00465 0.00002
O1 -0.19178 0.12870 0.03916
O2 -0.01237 -0.00798 -0.00515
O3 0.00957 0.00068 0.01327
O4 0.00342 -0.00227 -0.00019
O5 0.02541 0.00929 0.00055
O6 0.01697 -0.00849 -0.00821
O7 0.01165 0.00047 0.00159
O8 -0.01969 -0.00425 0.00015
O9 -0.02200 -0.02715 0.01127
O10 -0.02050 0.00442 -0.02886
O11 0.01164 -0.00011 -0.00148
O12 0.00761 0.00011 0.00193
V1 -0.01759 0.00447 -0.00218
V2 0.10033 -0.11409 -0.04703
Ta1 -0.02074 0.00358 -0.00022
Ta2 0.02606 0.01311 0.01079
Au1 0.00165 -0.00337 -0.00040
Au2 0.00440 0.00403 0.00146
Au3 0.08147 -0.00171 0.01193
Au4 0.00448 0.00056 0.00161

O2 moved by -0.01426 0.00465 -0.00002
O1 0.01323 0.01259 0.01674
O2 0.54678 -0.02257 -0.15860
O3 -0.03590 0.04082 -0.01480
O4 -0.02966 -0.04089 -0.01751
O5 -0.06107 0.00022 0.03610
O6 0.00380 0.00008 -0.00189
O7 -0.01001 0.00312 -0.00273
O8 -0.00998 -0.00301 -0.00271
O9 0.01616 -0.00556 0.00735
O10 0.00478 0.00545 0.01127
O11 -0.02334 -0.00381 0.01299
O12 -0.00329 0.00012 -0.01367
V1 0.03039 -0.00003 0.01262
V2 -0.00493 -0.00450 -0.01067
Ta1 0.04337 -0.00154 0.01478
Ta2 -0.27543 0.01071 0.13077
Au1 -0.19975 0.00783 -0.02008
Au2 -0.00132 0.00055 0.00013
Au3 -0.00235 0.00019 -0.00004
Au4 -0.00146 0.00024 -0.00005

O2 moved by 0.01426 -0.00465 0.00002
O1 -0.01253 -0.01548 -0.01875
O2 -0.55194 0.02179 0.17506
O3 0.03655 -0.04150 0.01496
O4 0.02971 0.04134 0.01780
O5 0.07094 -0.00031 -0.03620
O6 -0.01299 -0.00009 0.00131
O7 0.00918 -0.00021 0.00482
O8 0.00913 0.00008 0.00478
O9 -0.01544 0.00842 -0.00923
O10 -0.00992 -0.00537 -0.00528
O11 0.02515 0.00358 -0.01267
O12 0.00858 -0.00013 0.00767
V1 -0.03809 0.00004 -0.00911
V2 0.01264 0.00450 0.00731
Ta1 -0.04198 0.00170 -0.02115
Ta2 0.29395 -0.00905 -0.14001
Au1 0.18223 -0.00837 0.01871
Au2 0.00118 -0.00052 -0.00015
Au3 0.00228 -0.00013 0.00007
Au4 0.00136 -0.00028 0.00004

O2 moved by 0.00325 0.00000 -0.01464
O1 -0.00174 -0.01713 -0.02533
O2 -0.30672 0.00001 0.20948
O3 0.01283 -0.02748 0.01854
O4 0.01283 0.02747 0.01854
O5 0.03222 0.00001 -0.02323
O6 -0.00830 -0.00001 0.00057
O7 0.00345 0.00149 0.00322
O8 0.00345 -0.00150 0.00321
O9 -0.00173 0.01713 -0.02533
O10 -0.00491 0.00001 -0.00470
O11 0.01990 0.00000 0.00354
O12 0.00529 -0.00001 0.00070
V1 -0.01750 0.00000 -0.00227
V2 0.00621 0.00000 0.01159
Ta1 -0.02493 0.00000 -0.01155
Ta2 0.25223 0.00000 -0.15532
Au1 0.01792 0.00000 -0.01592
Au2 -0.00167 0.00000 -0.00086
Au3 0.00059 -0.00224 -0.00244
Au4 0.00059 0.00224 -0.00244

O2 moved by -0.00325 0.00000 0.01464
O1 0.00281 0.01393 0.02319
O2 0.28644 0.00000 -0.20184
O3 -0.01314 0.02750 -0.01830
O4 -0.01314 -0.02750 -0.01830
O5 -0.02312 0.00001 0.02361
O6 -0.00052 -0.00001 -0.00125
O7 -0.00441 0.00140 -0.00118
O8 -0.00442 -0.00141 -0.00119
O9 0.00281 -0.01392 0.02320
O10 -0.00031 0.00001 0.01077
O11 -0.01748 0.00000 -0.00338
O12 -0.00005 -0.00001 -0.00683
V1 0.01009 0.00000 0.00591
V2 0.00117 0.00000 -0.01525
Ta1 0.02651 0.00000 0.00576
Ta2 -0.23689 0.00000 0.15404
Au1 -0.01680 0.00000 0.01539
Au2 0.00164 0.00000 0.00088
Au3 -0.00059 0.00226 0.00239
Au4 -0.00059 -0.00226 0.00239

O3 moved by 0.00325 0.00000 -0.01464
O1 -0.01327 -0.00818 -0.01681
O2 -0.01073 -0.00670 0.01340
O3 0.05395 -0.11490 0.13513
O4 0.01731 0.02365 0.01904
O5 0.02288 0.01033 -0.02148
O6 0.01385 0.00988 -0.02186
O7 -0.01396 -0.00530 -0.01469
O8 -0.00306 0.00906 -0.00915
O9 -0.00197 0.01169 -0.01098
O10 -0.00011 0.00094 0.00260
O11 -0.00768 -0.00662 0.01358
O12 0.00511 0.00097 -0.00357
V1 -0.01903 0.00183 0.00924
V2 -0.01140 0.00192 0.00553
Ta1 -0.02138 0.03492 -0.05286
Ta2 -0.02333 0.03570 -0.04667
Au1 0.00425 -0.00004 0.00078
Au2 0.00000 0.00046 -0.00077
Au3 0.00431 0.00023 -0.00025
Au4 0.00426 0.00017 -0.00023

O3 moved by 0.00000 -0.01500 0.00000
O1 0.00431 0.01173 0.00840
O2 0.04138 -0.00019 -0.01837
O3 -0.16034 0.31003 -0.15340
O4 -0.04360 -0.12204 -0.03390
O5 -0.02252 -0.00584 0.01050
O6 -0.03136 -0.00562 0.00996
O7 0.00306 0.01487 0.01024
O8 0.00976 -0.03954 0.03010
O9 0.01058 -0.03600 0.02766
O10 -0.00602 -0.00144 0.00382
O11 0.04518 0.00006 -0.01873
O12 -0.00087 -0.00154 -0.00232
V1 0.02403 0.00447 0.00079
V2 0.03110 0.00413 -0.00287
Ta1 0.06704 -0.06892 0.06423
Ta2 0.05896 -0.05961 0.06313
Au1 -0.01682 -0.00333 0.00212
Au2 -0.00076 -0.00035 0.00096
Au3 -0.00660 -0.00042 -0.00116
Au4 -0.00653 -0.00046 -0.00116

O3 moved by -0.01426 0.00465 -0.00002
O1 -0.01280 -0.01356 -0.02327
O2 -0.04848 0.01025 0.01107
O3 0.22634 -0.24861 0.13949
O4 0.04755 0.07929 0.03494
O5 0.02901 -0.00020 -0.00292
O6 0.02036 0.00003 -0.00362
O7 -0.01384 -0.01039 -0.02103
O8 -0.01313 0.02851 -0.02495
O9 -0.01237 0.03185 -0.02732
O10 -0.00810 -0.00254 0.00458
O11 -0.04430 0.00986 0.01111
O12 -0.00295 -0.00256 -0.00161
V1 -0.02630 0.00308 0.00440
V2 -0.01943 0.00292 0.00064
Ta1 -0.07990 0.04895 -0.05144
Ta2 -0.08508 0.05733 -0.05101
Au1 0.01905 0.00457 -0.00214
Au2 0.00461 -0.00028 0.00093
Au3 0.00987 0.00077 0.00108
Au4 0.00991 0.00072 0.00109

O5 moved by -0.01426 0.00465 -0.00002
O1 -0.02355 -0.01964 -0.00569
O2 -0.06779 0.00029 0.01229
O3 0.01700 -0.02378 0.01837
O4 0.01580 0.02743 0.02466
O5 0.47587 -0.02249 0.01115
O6 -0.00151 0.00640 -0.00097
O7 -0.01310 0.03435 0.02097
O8 -0.00652 -0.03859 0.02406
O9 -0.03099 0.02323 -0.00599
O10 -0.00548 0.00022 -0.00181
O11 0.00985 0.00008 -0.00183
O12 -0.00670 -0.00043 -0.05478
V1 -0.40577 0.01410 -0.01903
V2 0.00958 -0.00228 0.00701
Ta1 -0.05089 -0.00387 -0.02939
Ta2 0.04900 0.00435 -0.00987
Au1 0.01249 0.00035 0.00152
Au2 0.00556 -0.00021 0.00247
Au3 0.00794 -0.00086 0.00305
Au4 0.00921 0.00137 0.00384

O5 moved by 0.01426 -0.00465 0.00002
O1 0.02431 0.01640 0.00356
O2 0.06415 -0.00024 -0.01229
O3 -0.01685 0.02388 -0.01845
O4 -0.01561 -0.02734 -0.02444
O5 -0.49996 0.02051 -0.01652
O6 -0.00698 -0.00629 0.00045
O7 0.01247 -0.03213 -0.01927
O8 0.00542 0.03657 -0.02255
O9 0.03121 -0.01980 0.00390
O10 0.00032 -0.00020 0.00809
O11 -0.00694 -0.00009 0.00201
O12 0.01187 0.00041 0.05026
V1 0.43433 -0.01253 0.02552
V2 -0.00283 0.00218 -0.01078
Ta1 0.05297 0.00373 0.02374
Ta2 -0.05226 -0.00450 0.01783
Au1 -0.01242 -0.00032 -0.00158
Au2 -0.00583 0.00025 -0.00259
Au3 -0.00807 0.00087 -0.00307
Au4 -0.00930 -0.00135 -0.00384

O5 moved by 0.00325 0.00000 -0.01464
O1 0.00722 0.00523 0.00330
O2 0.04981 0.00000 -0.01775
O3 -0.00369 0.01541 -0.02629
O4 -0.00369 -0.01541 -0.02629
O5 -0.08914 0.00000 0.12828
O6 -0.00573 -0.00001 -0.00085
O7 0.00904 -0.00813 -0.00324
O8 0.00903 0.00812 -0.00325
O9 0.00723 -0.00523 0.00331
O10 -0.00195 0.00001 0.00349
O11 -0.00196 0.00000 0.00106
O12 -0.01829 -0.00001 0.01286
V1 0.03213 0.00000 -0.04329
V2 0.00670 0.00000 -0.00487
Ta1 0.01874 0.00000 0.01164
Ta2 -0.00069 0.00000 -0.03403
Au1 -0.00718 0.00000 -0.00184
Au2 -0.00122 0.00000 0.00021
Au3 -0.00316 0.00029 -0.00123
Au4 -0.00317 -0.00029 -0.00122

O5 moved by -0.00325 0.00000 0.01464
O1 -0.00633 -0.00829 -0.00549
O2 -0.05456 0.00000 0.01823
O3 0.00391 -0.01625 0.02689
O4 0.00391 0.01625 0.02689
O5 0.10504 0.00000 -0.13246
O6 -0.00302 -0.00001 0.00028
O7 -0.00996 0.01147 0.00568
O8 -0.00996 -0.01147 0.00567
O9 -0.00632 0.00829 -0.00549
O10 -0.00330 0.00001 0.00273
O11 0.00516 0.00000 -0.00091
O12 0.02360 -0.00001 -0.01881
V1 -0.04142 0.00000 0.04604
V2 0.00062 0.00000 0.00118
Ta1 -0.01811 0.00000 -0.01808
Ta2 -0.00419 0.00000 0.04352
Au1 0.00738 0.00000 0.00192
Au2 0.00117 0.00000 -0.00028
Au3 0.00319 -0.00024 0.00125
Au4 0.00319 0.00024 0.00125

O10 moved by -0.01426 0.00465 -0.00002
O1 0.01521 -0.01471 0.00583
O2 0.00582 0.00541 -0.00069
O3 -0.00559 -0.00277 0.00089
O4 -0.00748 0.00367 0.00104
O5 0.00149 0.00022 0.00036
O6 -0.01350 -0.00039 -0.02245
O7 -0.00534 0.00184 0.00007
O8 -0.00546 -0.00174 0.00003
O9 0.01299 0.01334 -0.00215
O10 0.21876 -0.01704 0.10561
O11 -0.00439 0.00012 0.00138
O12 0.01022 -0.00232 -0.00623
V1 -0.00058 -0.00035 0.00349
V2 -0.05324 0.01166 -0.03961
Ta1 0.01686 0.00087 -0.00250
Ta2 -0.00116 -0.00288 0.00342
Au1 -0.00443 0.00096 -0.00020
Au2 -0.16959 0.00383 -0.04947
Au3 -0.00507 0.00265 0.00066
Au4 -0.00553 -0.00236 0.00052

O10 moved by 0.01426 -0.00465 0.00002
O1 -0.01435 0.01203 -0.00776
O2 -0.00889 -0.00541 0.00054
O3 0.00563 0.00285 -0.00089
O4 0.00767 -0.00380 -0.00108
O5 0.00730 -0.00020 0.00033
O6 0.00514 0.00045 0.02246
O7 0.00439 0.00104 0.00196
O8 0.00450 -0.00114 0.00199
O9 -0.01196 -0.01042 0.00012
O10 -0.21111 0.01733 -0.09288
O11 0.00750 -0.00013 -0.00118
O12 -0.00560 0.00218 -0.00058
V1 -0.00690 0.00033 0.00048
V2 0.05967 -0.01170 0.03297
Ta1 -0.01560 -0.00088 -0.00335
Ta2 -0.00006 0.00285 0.00237
Au1 0.00436 -0.00090 0.00019
Au2 0.15765 -0.00425 0.04549
Au3 0.00509 -0.00254 -0.00065
Au4 0.00556 0.00230 -0.00052

O10 moved by 0.00325 0.00000 -0.01464
O1 0.01810 -0.03337 -0.02111
O2 0.00523 0.00000 -0.00570
O3 0.00325 0.00148 -0.00031
O4 0.00325 -0.00148 -0.00031
O5 0.00000 0.00001 -0.00041
O6 -0.05537 -0.00001 0.00824
O7 -0.00493 0.00001 0.00007
O8 -0.00494 -0.00002 0.00006
O9 0.01810 0.03338 -0.02110
O10 0.04536 0.00000 0.42874
O11 -0.00794 0.00000 0.00111
O12 -0.00233 -0.00001 -0.00455
V1 -0.00110 0.00000 0.00965
V2 -0.06435 0.00000 -0.39612
Ta1 0.01756 0.00000 -0.01506
Ta2 0.00031 0.00000 0.02294
Au1 0.00259 0.00000 0.00009
Au2 0.02613 0.00000 -0.00109
Au3 0.00054 -0.00048 -0.00258
Au4 0.00054 0.00048 -0.00258

O10 moved by -0.00325 0.00000 0.01464
O1 -0.01761 0.03128 0.01918
O2 -0.00842 0.00000 0.00572
O3 -0.00327 -0.00147 0.00033
O4 -0.00327 0.00147 0.00033
O5 0.00884 0.00001 0.00108
O6 0.04826 -0.00001 -0.00974
O7 0.00409 0.00293 0.00200
O8 0.00408 -0.00294 0.00200
O9 -0.01760 -0.03127 0.01918
O10 -0.05974 0.00000 -0.45339
O11 0.01127 0.00000 -0.00097
O12 0.00706 0.00000 -0.00167
V1 -0.00640 0.00000 -0.00588
V2 0.07979 0.00000 0.42417
Ta1 -0.01673 0.00000 0.00950
Ta2 -0.00165 0.00000 -0.01743
Au1 -0.00266 0.00000 -0.00011
Au2 -0.02513 0.00000 0.00038
Au3 -0.00045 0.00058 0.00265
Au4 -0.00045 -0.00058 0.00265

V1 moved by -0.01426 0.00465 -0.00002
O1 0.01819 0.00564 0.00163
O2 0.03276 -0.00003 -0.00591
O3 -0.01588 0.02512 -0.01901
O4 -0.01302 -0.02774 -0.01723
O5 -0.43433 0.01226 -0.05901
O6 0.00186 -0.00231 0.00408
O7 -0.09038 0.12273 0.04768
O8 -0.05554 -0.01645 0.00601
O9 0.01543 -0.00561 0.00172
O10 0.00064 -0.00033 0.00651
O11 -0.00727 -0.00447 0.00060
O12 -0.05474 0.01155 -0.08589
V1 0.72054 -0.15431 0.04061
V2 -0.02639 0.00052 -0.00736
Ta1 0.07087 0.03520 0.03822
Ta2 -0.10478 -0.00528 0.06002
Au1 -0.00841 0.00100 -0.00327
Au2 -0.01252 0.00040 -0.00753
Au3 -0.00916 -0.00383 0.00062
Au4 -0.02788 0.00597 -0.00252

V1 moved by 0.01426 -0.00465 0.00002
O1 -0.01714 -0.00848 -0.00370
O2 -0.03576 0.00004 0.00577
O3 0.01555 -0.02464 0.01877
O4 0.01276 0.02735 0.01692
O5 0.40570 -0.01436 0.05578
O6 -0.01056 0.00215 -0.00459
O7 0.09129 -0.12879 -0.05033
O8 0.05362 0.01414 -0.00471
O9 -0.01417 0.00844 -0.00378
O10 -0.00568 0.00035 -0.00007
O11 0.01033 0.00453 -0.00044
O12 0.05804 -0.01180 0.08011
V1 -0.68820 0.16577 -0.02835
V2 0.03350 -0.00046 0.00346
Ta1 -0.06787 -0.03557 -0.04349
Ta2 0.10266 0.00508 -0.05327
Au1 0.00819 -0.00103 0.00339
Au2 0.01162 -0.00044 0.00710
Au3 0.00838 0.00388 -0.00091
Au4 0.02776 -0.00617 0.00236

V1 moved by 0.00325 0.00000 -0.01464
O1 0.00152 -0.00100 0.00089
O2 0.00162 0.00000 -0.00034
O3 0.00567 -0.00701 0.01207
O4 0.00567 0.00701 0.01207
O5 0.07745 0.00001 -0.03565
O6 0.00329 -0.00001 -0.00236
O7 0.03848 -0.08993 -0.07987
O8 0.03847 0.08993 -0.07988
O9 0.00153 0.00100 0.00090
O10 -0.00158 0.00001 0.01054
O11 -0.00571 0.00000 0.01126
O12 -0.01800 -0.00001 -0.38599
V1 -0.13616 0.00000 0.63860
V2 0.00508 0.00000 -0.00829
Ta1 -0.01967 0.00000 -0.05888
Ta2 0.01435 0.00000 -0.01876
Au1 -0.00340 0.00000 -0.00246
Au2 -0.04284 0.00000 -0.02427
Au3 0.01711 0.00083 0.00521
Au4 0.01711 -0.00083 0.00521

V1 moved by -0.00325 0.00000 0.01464
O1 -0.00067 -0.00195 -0.00288
O2 -0.00509 0.00000 0.00023
O3 -0.00534 0.00697 -0.01191
O4 -0.00534 -0.00697 -0.01191
O5 -0.06828 0.00001 0.03768
O6 -0.01214 -0.00001 0.00161
O7 -0.03679 0.08797 0.08095
O8 -0.03680 -0.08798 0.08095
O9 -0.00066 0.00195 -0.00287
O10 -0.00321 0.00001 -0.00417
O11 0.00878 0.00000 -0.01126
O12 0.03018 0.00000 0.41302
V1 0.11514 0.00000 -0.66753
V2 0.00252 0.00000 0.00453
Ta1 0.02070 0.00000 0.05372
Ta2 -0.01528 0.00000 0.02332
Au1 0.00361 0.00000 0.00243
Au2 0.04328 0.00000 0.02430
Au3 -0.01731 -0.00082 -0.00511
Au4 -0.01731 0.00082 -0.00511

Ta1 moved by -0.01426 0.00465 -0.00002
O1 0.02065 -0.00849 0.00539
O2 0.04100 -0.00166 -0.01558
O3 -0.07565 0.08419 -0.05235
O4 -0.05171 -0.04017 -0.02246
O5 -0.04760 -0.00385 0.00671
O6 0.04525 0.00453 0.01362
O7 -0.02194 0.00556 -0.00051
O8 -0.02506 -0.01984 0.00874
O9 0.01855 0.00751 0.00304
O10 0.01365 0.00090 0.02310
O11 -0.27297 0.01067 0.16651
O12 0.00202 -0.00284 -0.00212
V1 0.06566 0.03520 -0.00258
V2 -0.10042 -0.00529 -0.01008
Ta1 0.57575 -0.12563 -0.05562
Ta2 -0.06246 0.06235 -0.05907
Au1 -0.06328 -0.00252 0.01330
Au2 -0.01337 0.00041 -0.00274
Au3 -0.02990 0.00337 -0.00991
Au4 -0.01818 -0.00442 -0.00741

Ta1 moved by 0.01426 -0.00465 0.00002
O1 -0.01983 0.00561 -0.00740
O2 -0.04442 0.00157 0.01559
O3 0.07192 -0.07552 0.04657
O4 0.05264 0.03983 0.02194
O5 0.05633 0.00375 -0.00613
O6 -0.05592 -0.00433 -0.01214
O7 0.02062 -0.00287 0.00193
O8 0.02537 0.01521 -0.00537
O9 -0.01782 -0.00459 -0.00517
O10 -0.01877 -0.00085 -0.01746
O11 0.29652 -0.00909 -0.18331
O12 0.00313 0.00289 -0.00382
V1 -0.07315 -0.03556 0.00605
V2 0.10685 0.00507 0.00709
Ta1 -0.59113 0.11668 0.06991
Ta2 0.06185 -0.06107 0.06472
Au1 0.06386 0.00267 -0.01308
Au2 0.01355 -0.00043 0.00274
Au3 0.03014 -0.00333 0.00998
Au4 0.01824 0.00434 0.00736

Ta1 moved by 0.00325 0.00000 -0.01464
O1 0.00014 0.01994 0.01596
O2 0.00717 0.00000 -0.00104
O3 -0.01854 0.04965 -0.04917
O4 -0.01854 -0.04965 -0.04917
O5 -0.01095 0.00001 0.00760
O6 -0.03102 -0.00001 -0.04327
O7 -0.00631 -0.01152 -0.02590
O8 -0.00632 0.01151 -0.02591
O9 0.00014 -0.01993 0.01596
O10 -0.00580 0.00001 -0.01358
O11 0.21487 0.00000 -0.16807
O12 0.00321 -0.00001 0.01699
V1 0.02235 0.00000 -0.04413
V2 0.08403 0.00000 -0.00797
Ta1 -0.20414 0.00000 0.42626
Ta2 -0.04944 0.00000 -0.05082
Au1 0.03561 0.00000 -0.00609
Au2 0.00402 0.00000 0.00205
Au3 -0.01024 -0.00195 0.00015
Au4 -0.01024 0.00195 0.00015

Ta1 moved by -0.00325 0.00000 0.01464
O1 0.00090 -0.02339 -0.01844
O2 -0.01027 0.00000 0.00098
O3 0.01728 -0.04728 0.04839
O4 0.01728 0.04728 0.04839
O5 0.01995 0.00001 -0.00708
O6 0.02036 -0.00001 0.04646
O7 0.00598 0.01494 0.02818
O8 0.00597 -0.01495 0.02817
O9 0.00090 0.02340 -0.01843
O10 0.00069 0.00000 0.02003
O11 -0.19316 0.00000 0.15928
O12 0.00193 0.00000 -0.02323
V1 -0.03004 0.00000 0.04789
V2 -0.07958 0.00000 0.00440
Ta1 0.19159 0.00000 -0.42670
Ta2 0.04922 0.00000 0.05791
Au1 -0.03588 0.00000 0.00624
Au2 -0.00396 0.00000 -0.00205
Au3 0.01041 0.00203 -0.00020
Au4 0.01041 -0.00203 -0.00020

Au1 moved by -0.01426 0.00465 -0.00002
O1 -0.00340 -0.00495 -0.00357
O2 -0.18366 0.00855 -0.02506
O3 0.01267 -0.01496 0.00696
O4 0.01498 0.01702 0.00745
O5 0.01696 0.00033 -0.00402
O6 0.00797 0.00033 -0.00463
O7 -0.00441 -0.00197 -0.00147
O8 -0.00236 0.00256 -0.00139
O9 -0.00142 0.00552 -0.00347
O10 -0.00698 0.00092 0.00466
O11 -0.19829 0.00765 -0.02585
O12 -0.00182 0.00094 -0.00151
V1 -0.01205 0.00102 -0.00348
V2 -0.00455 0.00100 -0.00703
Ta1 -0.06324 -0.00263 0.01777
Ta2 -0.06393 -0.00256 0.02363
Au1 0.46556 -0.04182 0.00421
Au2 0.01220 0.02048 0.00003
Au3 0.00786 0.00127 0.00831
Au4 0.00790 0.00129 0.00848

Au1 moved by 0.00325 0.00000 -0.01464
O1 0.00165 -0.00046 -0.00210
O2 0.02228 0.00000 -0.01406
O3 -0.00467 0.00571 -0.00120
O4 -0.00467 -0.00571 -0.00120
O5 0.00327 0.00001 -0.00026
O6 -0.00576 -0.00001 -0.00082
O7 0.00061 0.00252 -0.00002
O8 0.00061 -0.00252 -0.00002
O9 0.00165 0.00046 -0.00209
O10 -0.00187 0.00001 0.00273
O11 0.02489 0.00000 -0.01446
O12 0.00347 -0.00001 -0.00334
V1 -0.00525 0.00000 -0.00016
V2 0.00220 0.00000 -0.00385
Ta1 0.02880 0.00000 -0.01093
Ta2 0.02727 0.00000 -0.00481
Au1 -0.10180 0.00000 0.10032
Au2 -0.00352 0.00000 0.01078
Au3 0.00542 -0.00070 -0.02726
Au4 0.00542 0.00070 -0.02726

Au2 moved by -0.01426 0.00465 -0.00002
O1 -0.00186 0.00103 -0.00055
O2 -0.00281 0.00052 -0.00196
O3 0.00450 -0.00061 0.00085
O4 0.00425 0.00083 0.00109
O5 0.00995 -0.00022 0.00046
O6 0.00145 -0.00024 -0.00026
O7 -0.00261 0.00374 0.00142
O8 -0.00534 -0.00345 0.00071
O9 -0.00451 -0.00082 -0.00119
O10 -0.15990 0.00442 -0.00595
O11 0.00031 0.00054 -0.00181
O12 -0.16741 0.00366 -0.01682
V1 -0.01583 0.00036 -0.04279
V2 -0.00824 0.00048 -0.04648
Ta1 -0.01290 0.00042 -0.00194
Ta2 -0.01403 0.00042 0.00375
Au1 0.01220 0.02048 -0.00071
Au2 0.35162 -0.03408 0.09981
Au3 0.00561 0.00130 0.00627
Au4 0.00557 0.00120 0.00611

Au2 moved by 0.00325 0.00000 -0.01464
O1 -0.00049 -0.00287 -0.00282
O2 -0.00121 0.00000 -0.00051
O3 0.00027 0.00110 -0.00071
O4 0.00027 -0.00110 -0.00071
O5 0.00557 0.00001 0.00111
O6 -0.00298 -0.00001 0.00047
O7 -0.00144 -0.00011 -0.00084
O8 -0.00145 0.00010 -0.00085
O9 -0.00048 0.00287 -0.00281
O10 -0.01397 0.00001 -0.00564
O11 0.00206 0.00000 -0.00031
O12 -0.00889 0.00000 -0.01227
V1 -0.00837 0.00000 -0.01350
V2 -0.00110 0.00000 -0.01807
Ta1 0.00083 0.00000 -0.00171
Ta2 -0.00033 0.00000 0.00414
Au1 -0.00276 0.00000 0.01095
Au2 0.02218 0.00000 0.09584
Au3 0.00614 0.00073 -0.02589
Au4 0.00614 -0.00073 -0.02589

Au3 moved by -0.01426 0.00465 -0.00002
O1 -0.08457 -0.01112 -0.02150
O2 -0.00339 0.00159 0.00078
O3 0.00766 -0.00613 0.00581
O4 0.00806 0.00636 0.00602
O5 0.01331 0.00218 -0.00084
O6 0.00398 -0.00168 -0.00152
O7 -0.00445 0.00220 0.00091
O8 -0.09536 0.01602 -0.02274
O9 -0.00422 0.00165 -0.00104
O10 -0.00867 -0.00059 0.00234
O11 -0.00037 -0.00118 -0.00049
O12 -0.00192 0.00084 -0.00371
V1 -0.02043 -0.02823 0.01467
V2 -0.01612 0.03023 0.01070
Ta1 -0.02487 0.01771 -0.01806
Ta2 -0.02341 -0.01858 -0.01280
Au1 0.00791 0.00132 0.00708
Au2 0.00556 0.00122 0.00710
Au3 0.23038 -0.03398 0.02719
Au4 0.01092 0.02017 0.00008

Au3 moved by 0.01426 -0.00465 0.00002
O1 0.09398 0.00872 0.02136
O2 0.00030 -0.00160 -0.00097
O3 -0.00765 0.00608 -0.00580
O4 -0.00805 -0.00639 -0.00602
O5 -0.00468 -0.00216 0.00153
O6 -0.01256 0.00167 0.00083
O7 0.00353 0.00062 0.00109
O8 0.08601 -0.01930 0.02289
O9 0.00518 0.00113 -0.00094
O10 0.00357 0.00057 0.00375
O11 0.00339 0.00117 0.00063
O12 0.00710 -0.00086 -0.00234
V1 0.01295 0.02805 -0.01094
V2 0.02372 -0.03047 -0.01452
Ta1 0.02587 -0.01753 0.01205
Ta2 0.02229 0.01872 0.01872
Au1 -0.00785 -0.00123 -0.00690
Au2 -0.00562 -0.00129 -0.00728
Au3 -0.23061 0.03430 -0.02707
Au4 -0.01089 -0.02020 -0.00008

Au3 moved by 0.00325 0.00000 -0.01464
O1 0.00675 -0.00377 -0.01180
O2 -0.00130 -0.00027 -0.00248
O3 -0.00104 0.00029 -0.00139
O4 -0.00105 -0.00029 -0.00145
O5 0.00596 0.00080 0.00019
O6 -0.00281 -0.00079 -0.00055
O7 -0.00117 0.00081 -0.00028
O8 0.00481 0.00047 -0.00983
O9 -0.00046 0.00205 -0.00230
O10 -0.00086 -0.00007 0.00061
O11 0.00205 0.00033 -0.00245
O12 0.00449 0.00002 -0.00525
V1 -0.00034 0.00194 0.00365
V2 0.00695 -0.00129 0.00050
Ta1 -0.00280 -0.00023 -0.00104
Ta2 -0.00400 -0.00004 0.00446
Au1 0.00685 0.00065 -0.02694
Au2 0.00512 -0.00062 -0.02611
Au3 -0.02475 0.00004 0.07151
Au4 -0.00241 -0.00003 0.01096
```

### The stretched cell

Its vectors, as rows in Å, are:

```
 1.1521   0.0000  -5.2345
 0.0000  -5.7938   0.0000
-8.8763   2.8969   0.0130
```

It returned this stress in GPa, positive in tension:

```
0.9580  0.0000  0.0045
0.0000  0.9363  0.0000
0.0045  0.0000  0.9295
```

So its pressure is -0.9369 GPa from the relaxed cell's -0.0044, at a volume +1.20% from it. The largest force left on an atom is 4.4 meV/Å. Its displaced cells returned these forces in eV/Å, with the shifts in Å:

```
at rest
O1 0.00044 -0.00139 -0.00091
O2 -0.00157 0.00000 0.00039
O3 0.00000 0.00000 0.00000
O4 0.00000 0.00000 0.00000
O5 0.00436 0.00000 0.00010
O6 -0.00436 0.00000 -0.00010
O7 -0.00044 0.00139 0.00091
O8 -0.00044 -0.00138 0.00090
O9 0.00044 0.00138 -0.00090
O10 -0.00310 0.00000 0.00185
O11 0.00157 0.00000 -0.00039
O12 0.00310 0.00000 -0.00185
V1 -0.00394 -0.00001 0.00116
V2 0.00394 0.00001 -0.00116
Ta1 0.00082 0.00000 -0.00263
Ta2 -0.00082 0.00000 0.00263
Au1 0.00000 0.00000 0.00000
Au2 0.00000 0.00000 0.00000
Au3 0.00000 -0.00002 0.00000
Au4 0.00000 0.00002 0.00000

O1 moved by 0.00322 0.00000 -0.01465
O1 -0.04137 0.12997 0.14749
O2 0.00824 -0.01636 -0.02013
O3 -0.01631 0.00810 -0.01644
O4 -0.01475 -0.02518 -0.01282
O5 0.00549 0.00192 0.00347
O6 0.02058 0.00263 -0.00185
O7 0.00109 -0.00070 -0.00250
O8 -0.00373 -0.00129 0.00401
O9 -0.01033 -0.01895 0.02125
O10 -0.00354 -0.01261 -0.02125
O11 -0.00010 0.00003 0.00047
O12 0.00321 -0.00001 -0.00180
V1 -0.00492 0.00102 0.00268
V2 0.04766 -0.08177 -0.08177
Ta1 0.00145 -0.00280 0.01533
Ta2 0.01001 0.01783 -0.01869
Au1 -0.00207 -0.00043 -0.00149
Au2 0.00115 0.00000 -0.00133
Au3 -0.00272 -0.00170 -0.01384
Au4 0.00096 0.00033 -0.00076

O1 moved by -0.00322 0.00000 0.01465
O1 0.03946 -0.13015 -0.14993
O2 -0.01168 0.01701 0.02154
O3 0.01661 -0.00823 0.01662
O4 0.01484 0.02534 0.01296
O5 0.00317 -0.00196 -0.00328
O6 -0.02893 -0.00256 0.00162
O7 -0.00185 0.00350 0.00436
O8 0.00257 -0.00156 -0.00224
O9 0.01093 0.02162 -0.02297
O10 -0.00257 0.01195 0.02465
O11 0.00329 -0.00004 -0.00127
O12 0.00299 0.00000 -0.00189
V1 -0.00299 -0.00098 -0.00042
V2 -0.03839 0.07804 0.07843
Ta1 -0.00003 0.00284 -0.02054
Ta2 -0.01101 -0.01672 0.02464
Au1 0.00217 0.00041 0.00146
Au2 -0.00104 0.00005 0.00136
Au3 0.00336 0.00170 0.01409
Au4 -0.00092 -0.00028 0.00081

O1 moved by 0.00000 -0.01500 0.00000
O1 -0.05085 0.26020 0.12436
O2 0.00923 -0.01122 -0.01353
O3 -0.00785 0.01261 -0.00872
O4 -0.01833 -0.03631 -0.01496
O5 -0.01621 -0.00561 0.00258
O6 0.03348 0.00723 -0.00274
O7 0.00089 0.00161 -0.00095
O8 -0.00419 0.00217 -0.00003
O9 -0.00853 -0.06250 0.01795
O10 -0.01651 0.00235 -0.03451
O11 0.00326 -0.00019 -0.00011
O12 0.00341 -0.00014 -0.00339
V1 0.00325 -0.00024 0.00322
V2 0.07815 -0.18049 -0.07750
Ta1 -0.00677 0.00157 0.01824
Ta2 0.01299 0.02463 -0.00345
Au1 -0.00394 -0.00080 0.00035
Au2 0.00249 -0.00020 -0.00095
Au3 -0.01454 -0.01301 -0.00547
Au4 0.00056 -0.00167 -0.00038

O1 moved by 0.00000 0.01500 0.00000
O1 0.04377 -0.25400 -0.12133
O2 -0.01276 0.01128 0.01476
O3 0.00786 -0.01282 0.00868
O4 0.01847 0.03669 0.01504
O5 0.02512 0.00555 -0.00242
O6 -0.04106 -0.00693 0.00262
O7 -0.00157 0.00122 0.00281
O8 0.00298 -0.00510 0.00182
O9 0.00908 0.06532 -0.01973
O10 0.00972 -0.00213 0.03713
O11 0.00009 0.00018 -0.00071
O12 0.00286 0.00013 -0.00024
V1 -0.01125 0.00029 -0.00100
V2 -0.06372 0.16867 0.06855
Ta1 0.00783 -0.00167 -0.02333
Ta2 -0.01326 -0.02278 0.01070
Au1 0.00400 0.00079 -0.00033
Au2 -0.00235 0.00027 0.00095
Au3 0.01467 0.01340 0.00558
Au4 -0.00044 0.00165 0.00045

O1 moved by -0.01426 0.00465 0.00002
O1 0.19341 -0.12304 -0.03749
O2 0.00859 0.00822 0.00622
O3 -0.00898 -0.00052 -0.01273
O4 -0.00353 0.00164 -0.00024
O5 -0.01660 -0.00925 0.00016
O6 -0.02468 0.00802 0.00785
O7 -0.01242 0.00250 0.00036
O8 0.01628 0.00079 0.00153
O9 0.02244 0.02941 -0.01269
O10 0.01399 -0.00402 0.03198
O11 -0.00798 0.00012 0.00116
O12 -0.00146 -0.00017 -0.00636
V1 0.01011 -0.00358 0.00403
V2 -0.08907 0.10407 0.04029
Ta1 0.02177 -0.00386 -0.00476
Ta2 -0.02792 -0.01082 -0.00416
Au1 -0.00121 0.00290 0.00033
Au2 -0.00383 -0.00373 -0.00127
Au3 -0.08447 0.00198 -0.01261
Au4 -0.00446 -0.00065 -0.00159

O1 moved by 0.01426 -0.00465 -0.00002
O1 -0.18595 0.12668 0.04080
O2 -0.01157 -0.00822 -0.00530
O3 0.00886 0.00067 0.01272
O4 0.00320 -0.00216 -0.00007
O5 0.02518 0.00932 0.00003
O6 0.01688 -0.00838 -0.00839
O7 0.01153 0.00027 0.00143
O8 -0.01771 -0.00377 0.00011
O9 -0.02176 -0.02702 0.01123
O10 -0.02055 0.00427 -0.02909
O11 0.01112 -0.00009 -0.00196
O12 0.00760 0.00014 0.00263
V1 -0.01792 0.00374 -0.00181
V2 0.09876 -0.11043 -0.04574
Ta1 -0.02023 0.00372 0.00000
Ta2 0.02621 0.01167 0.00963
Au1 0.00115 -0.00288 -0.00032
Au2 0.00398 0.00378 0.00133
Au3 0.07667 -0.00201 0.01115
Au4 0.00456 0.00070 0.00163

O2 moved by -0.01426 0.00465 0.00002
O1 0.01229 0.01259 0.01677
O2 0.54849 -0.02270 -0.16068
O3 -0.03563 0.04100 -0.01571
O4 -0.02893 -0.04071 -0.01816
O5 -0.06004 0.00018 0.03779
O6 0.00381 0.00011 -0.00178
O7 -0.00946 0.00295 -0.00273
O8 -0.00943 -0.00284 -0.00271
O9 0.01536 -0.00564 0.00692
O10 0.00422 0.00483 0.01039
O11 -0.02336 -0.00380 0.01226
O12 -0.00291 0.00011 -0.01258
V1 0.02959 -0.00002 0.01131
V2 -0.00435 -0.00442 -0.01038
Ta1 0.04277 -0.00173 0.01610
Ta2 -0.28263 0.01105 0.12819
Au1 -0.19519 0.00801 -0.01478
Au2 -0.00122 0.00062 0.00019
Au3 -0.00213 0.00007 -0.00020
Au4 -0.00124 0.00032 -0.00022

O2 moved by 0.01426 -0.00465 -0.00002
O1 -0.01166 -0.01534 -0.01854
O2 -0.55477 0.02190 0.17756
O3 0.03626 -0.04168 0.01589
O4 0.02896 0.04117 0.01847
O5 0.06984 -0.00030 -0.03841
O6 -0.01292 -0.00010 0.00168
O7 0.00870 -0.00018 0.00460
O8 0.00867 0.00006 0.00456
O9 -0.01473 0.00834 -0.00855
O10 -0.01033 -0.00476 -0.00691
O11 0.02531 0.00357 -0.01291
O12 0.00916 -0.00013 0.00910
V1 -0.03782 0.00001 -0.00922
V2 0.01257 0.00444 0.00842
Ta1 -0.04109 0.00189 -0.02179
Ta2 0.30170 -0.00939 -0.13812
Au1 0.17786 -0.00854 0.01393
Au2 0.00109 -0.00059 -0.00021
Au3 0.00206 -0.00009 0.00022
Au4 0.00114 -0.00029 0.00021

O2 moved by 0.00322 0.00000 -0.01465
O1 -0.00117 -0.01771 -0.02437
O2 -0.30790 0.00000 0.20603
O3 0.01181 -0.02646 0.01873
O4 0.01181 0.02646 0.01873
O5 0.03259 0.00000 -0.02353
O6 -0.00770 0.00000 0.00067
O7 0.00331 0.00133 0.00297
O8 0.00331 -0.00133 0.00296
O9 -0.00117 0.01771 -0.02436
O10 -0.00549 0.00000 -0.00660
O11 0.01966 0.00000 0.00349
O12 0.00582 0.00000 0.00220
V1 -0.01780 -0.00001 -0.00286
V2 0.00574 0.00001 0.01276
Ta1 -0.02402 0.00000 -0.01105
Ta2 0.24904 0.00000 -0.15240
Au1 0.02220 0.00000 -0.01789
Au2 -0.00161 0.00000 -0.00074
Au3 0.00079 -0.00216 -0.00236
Au4 0.00079 0.00216 -0.00236

O2 moved by -0.00322 0.00000 0.01465
O1 0.00217 0.01465 0.02241
O2 0.28818 0.00000 -0.19775
O3 -0.01215 0.02652 -0.01851
O4 -0.01215 -0.02652 -0.01851
O5 -0.02360 0.00000 0.02344
O6 -0.00102 0.00000 -0.00087
O7 -0.00419 0.00143 -0.00116
O8 -0.00419 -0.00143 -0.00117
O9 0.00217 -0.01465 0.02242
O10 -0.00070 0.00000 0.01017
O11 -0.01720 0.00000 -0.00432
O12 0.00039 0.00000 -0.00581
V1 0.00985 -0.00001 0.00507
V2 0.00215 0.00001 -0.01502
Ta1 0.02593 0.00000 0.00594
Ta2 -0.23432 0.00000 0.15098
Au1 -0.02133 0.00000 0.01729
Au2 0.00158 0.00000 0.00076
Au3 -0.00079 0.00211 0.00232
Au4 -0.00079 -0.00211 0.00232

O3 moved by 0.00322 0.00000 -0.01465
O1 -0.01299 -0.00818 -0.01679
O2 -0.01173 -0.00643 0.01416
O3 0.05146 -0.11167 0.13407
O4 0.01749 0.02459 0.02026
O5 0.02288 0.00997 -0.02049
O6 0.01394 0.00959 -0.02040
O7 -0.01361 -0.00543 -0.01488
O8 -0.00332 0.00944 -0.00945
O9 -0.00234 0.01195 -0.01107
O10 -0.00088 0.00080 0.00126
O11 -0.00861 -0.00633 0.01333
O12 0.00531 0.00083 -0.00239
V1 -0.01942 0.00203 0.00901
V2 -0.01129 0.00213 0.00673
Ta1 -0.01884 0.03250 -0.05412
Ta2 -0.02118 0.03345 -0.04873
Au1 0.00435 -0.00010 0.00080
Au2 0.00008 0.00044 -0.00086
Au3 0.00437 0.00020 -0.00023
Au4 0.00433 0.00022 -0.00022

O3 moved by 0.00000 -0.01500 0.00000
O1 0.00412 0.01121 0.00832
O2 0.04131 -0.00077 -0.01693
O3 -0.15072 0.29814 -0.14764
O4 -0.04254 -0.12135 -0.03454
O5 -0.02194 -0.00515 0.01078
O6 -0.03070 -0.00493 0.01071
O7 0.00296 0.01421 0.00995
O8 0.00959 -0.03818 0.02916
O9 0.01032 -0.03481 0.02696
O10 -0.00600 -0.00126 0.00270
O11 0.04518 -0.00052 -0.01828
O12 0.00013 -0.00135 -0.00093
V1 0.02270 0.00443 -0.00048
V2 0.03031 0.00412 -0.00273
Ta1 0.06159 -0.06439 0.06190
Ta2 0.05356 -0.05530 0.06022
Au1 -0.01632 -0.00288 0.00214
Au2 -0.00083 -0.00030 0.00100
Au3 -0.00639 -0.00047 -0.00116
Au4 -0.00632 -0.00045 -0.00116

O3 moved by -0.01426 0.00465 0.00002
O1 -0.01197 -0.01291 -0.02233
O2 -0.04795 0.01113 0.01043
O3 0.21617 -0.23553 0.13306
O4 0.04615 0.07804 0.03497
O5 0.02816 -0.00040 -0.00383
O6 0.01958 -0.00017 -0.00406
O7 -0.01294 -0.00989 -0.02033
O8 -0.01252 0.02721 -0.02403
O9 -0.01184 0.03037 -0.02615
O10 -0.00797 -0.00220 0.00320
O11 -0.04371 0.01072 0.00950
O12 -0.00183 -0.00222 -0.00048
V1 -0.02570 0.00287 0.00398
V2 -0.01827 0.00274 0.00165
Ta1 -0.07611 0.04351 -0.04814
Ta2 -0.08131 0.05139 -0.04815
Au1 0.01846 0.00408 -0.00234
Au2 0.00450 -0.00017 0.00080
Au3 0.00953 0.00070 0.00112
Au4 0.00957 0.00072 0.00113

O5 moved by -0.01426 0.00465 0.00002
O1 -0.02336 -0.01947 -0.00567
O2 -0.06682 0.00026 0.01358
O3 0.01641 -0.02344 0.01840
O4 0.01523 0.02666 0.02449
O5 0.47029 -0.02218 0.00539
O6 -0.00114 0.00615 -0.00085
O7 -0.01288 0.03428 0.02124
O8 -0.00631 -0.03857 0.02429
O9 -0.03083 0.02302 -0.00599
O10 -0.00604 0.00021 -0.00323
O11 0.00985 0.00010 -0.00182
O12 -0.00736 -0.00057 -0.05391
V1 -0.40088 0.01438 -0.01281
V2 0.00915 -0.00227 0.00784
Ta1 -0.04986 -0.00362 -0.02959
Ta2 0.04929 0.00444 -0.01234
Au1 0.01233 0.00035 0.00073
Au2 0.00551 -0.00022 0.00298
Au3 0.00806 -0.00097 0.00323
Au4 0.00935 0.00148 0.00403

O5 moved by 0.01426 -0.00465 -0.00002
O1 0.02407 0.01637 0.00375
O2 0.06313 -0.00022 -0.01258
O3 -0.01626 0.02351 -0.01848
O4 -0.01504 -0.02655 -0.02429
O5 -0.49431 0.02021 -0.01029
O6 -0.00728 -0.00602 0.00080
O7 0.01230 -0.03219 -0.01977
O8 0.00529 0.03669 -0.02301
O9 0.03099 -0.01974 0.00413
O10 -0.00010 -0.00020 0.00701
O11 -0.00688 -0.00011 0.00101
O12 0.01352 0.00055 0.05190
V1 0.42874 -0.01287 0.01695
V2 -0.00188 0.00219 -0.01017
Ta1 0.05221 0.00350 0.02457
Ta2 -0.05286 -0.00458 0.01966
Au1 -0.01226 -0.00032 -0.00079
Au2 -0.00577 0.00026 -0.00312
Au3 -0.00818 0.00091 -0.00325
Au4 -0.00944 -0.00139 -0.00404

O5 moved by 0.00322 0.00000 -0.01465
O1 0.00745 0.00543 0.00368
O2 0.05139 0.00000 -0.01710
O3 -0.00412 0.01575 -0.02512
O4 -0.00412 -0.01575 -0.02512
O5 -0.09308 0.00000 0.12423
O6 -0.00588 0.00000 -0.00052
O7 0.00915 -0.00902 -0.00397
O8 0.00915 0.00903 -0.00398
O9 0.00745 -0.00543 0.00369
O10 -0.00251 0.00000 0.00213
O11 -0.00204 0.00000 0.00028
O12 -0.01875 0.00000 0.01435
V1 0.03906 -0.00001 -0.04458
V2 0.00709 0.00001 -0.00443
Ta1 0.01934 0.00000 0.01312
Ta2 -0.00449 0.00000 -0.03318
Au1 -0.00747 0.00000 -0.00135
Au2 -0.00110 0.00000 0.00049
Au3 -0.00327 0.00030 -0.00130
Au4 -0.00327 -0.00030 -0.00130

O5 moved by -0.00322 0.00000 0.01465
O1 -0.00664 -0.00835 -0.00566
O2 -0.05622 0.00000 0.01857
O3 0.00432 -0.01656 0.02574
O4 0.00432 0.01656 0.02574
O5 0.10847 0.00001 -0.12900
O6 -0.00279 0.00000 0.00043
O7 -0.00997 0.01223 0.00619
O8 -0.00997 -0.01223 0.00618
O9 -0.00664 0.00834 -0.00565
O10 -0.00370 0.00000 0.00158
O11 0.00529 0.00000 -0.00111
O12 0.02502 0.00000 -0.01778
V1 -0.04859 -0.00001 0.04605
V2 0.00073 0.00001 0.00217
Ta1 -0.01838 0.00000 -0.01894
Ta2 -0.00056 0.00000 0.04198
Au1 0.00767 0.00000 0.00142
Au2 0.00104 0.00000 -0.00056
Au3 0.00330 -0.00032 0.00133
Au4 0.00330 0.00032 0.00133

O10 moved by -0.01426 0.00465 0.00002
O1 0.01470 -0.01437 0.00575
O2 0.00569 0.00479 -0.00030
O3 -0.00493 -0.00235 0.00080
O4 -0.00658 0.00314 0.00093
O5 0.00139 0.00020 0.00003
O6 -0.01451 -0.00051 -0.02337
O7 -0.00481 0.00168 0.00006
O8 -0.00493 -0.00159 0.00001
O9 0.01251 0.01310 -0.00259
O10 0.22030 -0.01648 0.11549
O11 -0.00443 0.00012 0.00092
O12 0.00978 -0.00239 -0.00576
V1 -0.00101 -0.00035 0.00321
V2 -0.05539 0.01175 -0.04285
Ta1 0.01681 0.00085 -0.00263
Ta2 -0.00093 -0.00284 0.00333
Au1 -0.00443 0.00104 -0.00021
Au2 -0.16887 0.00392 -0.05449
Au3 -0.00498 0.00263 0.00094
Au4 -0.00539 -0.00234 0.00071

O10 moved by 0.01426 -0.00465 -0.00002
O1 -0.01392 0.01184 -0.00747
O2 -0.00883 -0.00480 0.00114
O3 0.00498 0.00242 -0.00081
O4 0.00675 -0.00325 -0.00097
O5 0.00732 -0.00021 0.00018
O6 0.00629 0.00061 0.02387
O7 0.00394 0.00107 0.00176
O8 0.00407 -0.00115 0.00179
O9 -0.01158 -0.01033 0.00079
O10 -0.21374 0.01673 -0.10498
O11 0.00760 -0.00012 -0.00171
O12 -0.00415 0.00224 0.00146
V1 -0.00699 0.00031 -0.00070
V2 0.06221 -0.01175 0.03774
Ta1 -0.01525 -0.00085 -0.00258
Ta2 -0.00061 0.00280 0.00181
Au1 0.00437 -0.00097 0.00020
Au2 0.15713 -0.00436 0.05012
Au3 0.00499 -0.00258 -0.00092
Au4 0.00542 0.00234 -0.00071

O10 moved by 0.00322 0.00000 -0.01465
O1 0.01714 -0.03315 -0.01996
O2 0.00561 0.00000 -0.00577
O3 0.00299 0.00151 -0.00038
O4 0.00299 -0.00151 -0.00038
O5 -0.00021 0.00000 -0.00077
O6 -0.05552 0.00000 0.00890
O7 -0.00450 -0.00019 0.00004
O8 -0.00450 0.00019 0.00003
O9 0.01714 0.03315 -0.01995
O10 0.05712 0.00000 0.42505
O11 -0.00807 0.00000 0.00083
O12 -0.00242 0.00000 -0.00423
V1 -0.00156 -0.00001 0.00969
V2 -0.06797 0.00001 -0.39326
Ta1 0.01760 0.00000 -0.01546
Ta2 0.00055 0.00000 0.02284
Au1 0.00248 0.00000 0.00008
Au2 0.02007 0.00000 -0.00173
Au3 0.00053 -0.00061 -0.00279
Au4 0.00053 0.00061 -0.00279

O10 moved by -0.00322 0.00000 0.01465
O1 -0.01673 0.03118 0.01827
O2 -0.00885 0.00000 0.00676
O3 -0.00300 -0.00149 0.00040
O4 -0.00300 0.00149 0.00040
O5 0.00897 0.00000 0.00096
O6 0.04843 0.00000 -0.01000
O7 0.00373 0.00301 0.00181
O8 0.00373 -0.00300 0.00180
O9 -0.01674 -0.03118 0.01828
O10 -0.07273 0.00000 -0.45208
O11 0.01147 0.00000 -0.00168
O12 0.00814 0.00000 0.00053
V1 -0.00646 -0.00001 -0.00735
V2 0.08426 0.00001 0.42255
Ta1 -0.01645 0.00000 0.01054
Ta2 -0.00221 0.00000 -0.01797
Au1 -0.00254 0.00000 -0.00009
Au2 -0.01913 0.00000 0.00113
Au3 -0.00044 0.00064 0.00286
Au4 -0.00044 -0.00064 0.00286

V1 moved by -0.01426 0.00465 0.00002
O1 0.01799 0.00562 0.00166
O2 0.03215 -0.00001 -0.00561
O3 -0.01530 0.02411 -0.01907
O4 -0.01257 -0.02671 -0.01718
O5 -0.42912 0.01258 -0.04988
O6 0.00120 -0.00230 0.00430
O7 -0.08874 0.11865 0.04637
O8 -0.05554 -0.01438 0.00512
O9 0.01562 -0.00547 0.00177
O10 -0.00001 -0.00032 0.00500
O11 -0.00689 -0.00440 -0.00055
O12 -0.05677 0.01165 -0.08794
V1 0.71445 -0.15227 0.03469
V2 -0.02540 0.00027 -0.00595
Ta1 0.06888 0.03425 0.03821
Ta2 -0.10318 -0.00503 0.06157
Au1 -0.00809 0.00095 -0.00286
Au2 -0.01220 0.00055 -0.00736
Au3 -0.00882 -0.00355 0.00051
Au4 -0.02766 0.00580 -0.00279

V1 moved by 0.01426 -0.00465 -0.00002
O1 -0.01700 -0.00833 -0.00352
O2 -0.03522 0.00002 0.00646
O3 0.01498 -0.02365 0.01884
O4 0.01231 0.02635 0.01689
O5 0.40060 -0.01465 0.04716
O6 -0.00982 0.00216 -0.00433
O7 0.08966 -0.12464 -0.04917
O8 0.05371 0.01224 -0.00404
O9 -0.01447 0.00815 -0.00361
O10 -0.00599 0.00034 -0.00106
O11 0.01001 0.00446 -0.00029
O12 0.06094 -0.01185 0.08469
V1 -0.68269 0.16339 -0.02495
V2 0.03302 -0.00019 0.00347
Ta1 -0.06564 -0.03463 -0.04285
Ta2 0.10079 0.00483 -0.05545
Au1 0.00788 -0.00098 0.00298
Au2 0.01136 -0.00061 0.00688
Au3 0.00804 0.00351 -0.00078
Au4 0.02753 -0.00592 0.00265

V1 moved by 0.00322 0.00000 -0.01465
O1 0.00040 -0.00091 0.00087
O2 0.00116 0.00000 0.00016
O3 0.00567 -0.00728 0.01255
O4 0.00567 0.00728 0.01255
O5 0.08287 0.00000 -0.03699
O6 0.00362 0.00000 -0.00237
O7 0.03795 -0.08752 -0.08102
O8 0.03795 0.08752 -0.08102
O9 0.00040 0.00090 0.00088
O10 -0.00155 0.00000 0.01020
O11 -0.00616 0.00000 0.01130
O12 -0.02208 0.00000 -0.38279
V1 -0.13697 0.00000 0.64002
V2 0.00580 0.00001 -0.00807
Ta1 -0.02007 0.00000 -0.05794
Ta2 0.01611 0.00000 -0.02046
Au1 -0.00324 0.00000 -0.00226
Au2 -0.04193 0.00000 -0.02623
Au3 0.01721 0.00078 0.00531
Au4 0.01721 -0.00078 0.00531

V1 moved by -0.00322 0.00000 0.01465
O1 0.00040 -0.00191 -0.00264
O2 -0.00468 0.00000 0.00072
O3 -0.00536 0.00724 -0.01238
O4 -0.00536 -0.00724 -0.01238
O5 -0.07396 0.00000 0.03844
O6 -0.01238 0.00000 0.00210
O7 -0.03620 0.08547 0.08179
O8 -0.03620 -0.08547 0.08178
O9 0.00040 0.00191 -0.00263
O10 -0.00424 0.00000 -0.00635
O11 0.00930 0.00000 -0.01229
O12 0.03555 0.00000 0.41220
V1 0.11539 0.00000 -0.66997
V2 0.00229 0.00001 0.00576
Ta1 0.02141 0.00000 0.05339
Ta2 -0.01738 0.00000 0.02440
Au1 0.00344 0.00000 0.00222
Au2 0.04235 0.00000 0.02626
Au3 -0.01740 -0.00084 -0.00522
Au4 -0.01740 0.00084 -0.00522

Ta1 moved by -0.01426 0.00465 0.00002
O1 0.02019 -0.00884 0.00505
O2 0.04012 -0.00186 -0.01458
O3 -0.07202 0.07727 -0.04817
O4 -0.05097 -0.03616 -0.02049
O5 -0.04666 -0.00362 0.00716
O6 0.04579 0.00463 0.01035
O7 -0.02231 0.00643 0.00062
O8 -0.02405 -0.02199 0.01190
O9 0.01799 0.00786 0.00273
O10 0.01302 0.00087 0.02168
O11 -0.27988 0.01100 0.16240
O12 0.00291 -0.00279 -0.00044
V1 0.06318 0.03425 -0.00430
V2 -0.09857 -0.00502 -0.00689
Ta1 0.57216 -0.12075 -0.06193
Ta2 -0.05932 0.06177 -0.05936
Au1 -0.06169 -0.00236 0.01475
Au2 -0.01314 0.00038 -0.00301
Au3 -0.02912 0.00322 -0.00996
Au4 -0.01765 -0.00429 -0.00753

Ta1 moved by 0.01426 -0.00465 -0.00002
O1 -0.01943 0.00609 -0.00685
O2 -0.04363 0.00176 0.01558
O3 0.06858 -0.06912 0.04264
O4 0.05188 0.03590 0.02000
O5 0.05531 0.00351 -0.00706
O6 -0.05642 -0.00440 -0.00841
O7 0.02111 -0.00386 0.00062
O8 0.02442 0.01768 -0.00891
O9 -0.01734 -0.00507 -0.00463
O10 -0.01912 -0.00082 -0.01857
O11 0.30436 -0.00943 -0.18013
O12 0.00322 0.00285 -0.00300
V1 -0.07118 -0.03463 0.00635
V2 0.10557 0.00483 0.00536
Ta1 -0.58843 0.11210 0.07667
Ta2 0.05840 -0.06054 0.06440
Au1 0.06229 0.00252 -0.01459
Au2 0.01331 -0.00039 0.00303
Au3 0.02937 -0.00325 0.01003
Au4 0.01772 0.00428 0.00748

Ta1 moved by 0.00322 0.00000 -0.01465
O1 0.00045 0.02021 0.01664
O2 0.00840 0.00000 -0.00035
O3 -0.01695 0.04845 -0.05105
O4 -0.01695 -0.04845 -0.05105
O5 -0.01182 0.00000 0.00832
O6 -0.03333 0.00000 -0.04152
O7 -0.00435 -0.00810 -0.02385
O8 -0.00435 0.00810 -0.02386
O9 0.00044 -0.02022 0.01665
O10 -0.00671 0.00000 -0.01559
O11 0.21328 0.00000 -0.16491
O12 0.00391 0.00000 0.01842
V1 0.02227 -0.00001 -0.04413
V2 0.08568 0.00001 -0.00886
Ta1 -0.20756 0.00000 0.42346
Ta2 -0.05065 0.00000 -0.05445
Au1 0.03488 0.00000 -0.00645
Au2 0.00391 0.00000 0.00219
Au3 -0.01027 -0.00192 0.00019
Au4 -0.01027 0.00192 0.00019

Ta1 moved by -0.00322 0.00000 0.01465
O1 0.00051 -0.02351 -0.01888
O2 -0.01156 0.00000 0.00125
O3 0.01563 -0.04597 0.05016
O4 0.01563 0.04597 0.05016
O5 0.02071 0.00000 -0.00827
O6 0.02273 0.00000 0.04512
O7 0.00400 0.01134 0.02594
O8 0.00401 -0.01133 0.02593
O9 0.00051 0.02351 -0.01888
O10 0.00064 0.00000 0.01952
O11 -0.19184 0.00000 0.15569
O12 0.00221 0.00000 -0.02216
V1 -0.03044 -0.00001 0.04648
V2 -0.08065 0.00001 0.00679
Ta1 0.19598 0.00000 -0.42362
Ta2 0.05004 0.00000 0.06085
Au1 -0.03515 0.00000 0.00660
Au2 -0.00385 0.00000 -0.00219
Au3 0.01045 0.00192 -0.00025
Au4 0.01045 -0.00192 -0.00025

Au1 moved by -0.01426 0.00465 0.00002
O1 -0.00282 -0.00495 -0.00359
O2 -0.17938 0.00871 -0.01917
O3 0.01237 -0.01463 0.00699
O4 0.01445 0.01642 0.00738
O5 0.01674 0.00032 -0.00460
O6 0.00783 0.00034 -0.00473
O7 -0.00374 -0.00210 -0.00171
O8 -0.00198 0.00262 -0.00161
O9 -0.00114 0.00543 -0.00346
O10 -0.00746 0.00100 0.00330
O11 -0.19369 0.00784 -0.02041
O12 -0.00133 0.00102 -0.00035
V1 -0.01200 0.00097 -0.00394
V2 -0.00398 0.00096 -0.00607
Ta1 -0.06148 -0.00247 0.01785
Ta2 -0.06249 -0.00242 0.02306
Au1 0.45450 -0.03973 -0.00342
Au2 0.01134 0.01915 0.00033
Au3 0.00711 0.00072 0.00701
Au4 0.00715 0.00081 0.00714

Au1 moved by 0.00322 0.00000 -0.01465
O1 0.00148 -0.00024 -0.00172
O2 0.02611 0.00000 -0.01564
O3 -0.00475 0.00560 -0.00121
O4 -0.00475 -0.00560 -0.00121
O5 0.00247 0.00000 -0.00012
O6 -0.00647 0.00000 -0.00020
O7 0.00051 0.00261 0.00014
O8 0.00051 -0.00261 0.00013
O9 0.00148 0.00024 -0.00171
O10 -0.00238 0.00000 0.00148
O11 0.02861 0.00000 -0.01706
O12 0.00394 0.00000 -0.00207
V1 -0.00518 -0.00001 -0.00064
V2 0.00278 0.00001 -0.00290
Ta1 0.02997 0.00000 -0.01056
Ta2 0.02818 0.00000 -0.00510
Au1 -0.10606 0.00000 0.08918
Au2 -0.00310 0.00000 0.00934
Au3 0.00333 -0.00058 -0.02006
Au4 0.00333 0.00057 -0.02006

Au2 moved by -0.01426 0.00465 0.00002
O1 -0.00156 0.00109 -0.00022
O2 -0.00275 0.00059 -0.00139
O3 0.00432 -0.00070 0.00089
O4 0.00415 0.00088 0.00113
O5 0.00985 -0.00024 0.00032
O6 0.00142 -0.00024 0.00008
O7 -0.00224 0.00366 0.00153
O8 -0.00476 -0.00347 0.00093
O9 -0.00403 -0.00098 -0.00075
O10 -0.15979 0.00452 -0.01242
O11 0.00044 0.00061 -0.00223
O12 -0.16610 0.00375 -0.02123
V1 -0.01589 0.00052 -0.04244
V2 -0.00778 0.00064 -0.04474
Ta1 -0.01250 0.00039 -0.00165
Ta2 -0.01395 0.00038 0.00338
Au1 0.01134 0.01915 -0.00054
Au2 0.35001 -0.03201 0.11068
Au3 0.00492 0.00075 0.00439
Au4 0.00490 0.00071 0.00427

Au2 moved by 0.00322 0.00000 -0.01465
O1 -0.00048 -0.00276 -0.00266
O2 -0.00120 0.00000 0.00010
O3 0.00019 0.00116 -0.00084
O4 0.00019 -0.00116 -0.00084
O5 0.00611 0.00000 0.00126
O6 -0.00239 0.00000 0.00109
O7 -0.00138 -0.00013 -0.00091
O8 -0.00138 0.00014 -0.00092
O9 -0.00048 0.00276 -0.00265
O10 -0.01985 0.00000 -0.00744
O11 0.00213 0.00000 -0.00070
O12 -0.01386 0.00000 -0.01146
V1 -0.00856 -0.00001 -0.01646
V2 -0.00078 0.00001 -0.01954
Ta1 0.00063 0.00000 -0.00128
Ta2 -0.00085 0.00000 0.00391
Au1 -0.00221 0.00000 0.00953
Au2 0.03460 0.00000 0.08721
Au3 0.00479 0.00053 -0.01870
Au4 0.00479 -0.00053 -0.01870

Au3 moved by -0.01426 0.00465 0.00002
O1 -0.07989 -0.01095 -0.02095
O2 -0.00319 0.00157 0.00150
O3 0.00740 -0.00592 0.00580
O4 0.00778 0.00617 0.00601
O5 0.01341 0.00220 -0.00117
O6 0.00411 -0.00170 -0.00137
O7 -0.00439 0.00234 0.00084
O8 -0.09027 0.01640 -0.02239
O9 -0.00431 0.00136 -0.00091
O10 -0.00904 -0.00053 0.00114
O11 -0.00013 -0.00120 -0.00070
O12 -0.00131 0.00077 -0.00245
V1 -0.02046 -0.02829 0.01411
V2 -0.01547 0.03040 0.01160
Ta1 -0.02404 0.01727 -0.01759
Ta2 -0.02296 -0.01817 -0.01296
Au1 0.00714 0.00080 0.00490
Au2 0.00489 0.00069 0.00570
Au3 0.22041 -0.03224 0.02852
Au4 0.01029 0.01902 0.00036

Au3 moved by 0.01426 -0.00465 -0.00002
O1 0.08895 0.00863 0.02102
O2 0.00002 -0.00158 -0.00070
O3 -0.00740 0.00588 -0.00579
O4 -0.00777 -0.00620 -0.00601
O5 -0.00486 -0.00219 0.00140
O6 -0.01261 0.00171 0.00115
O7 0.00354 0.00036 0.00094
O8 0.08131 -0.01953 0.02234
O9 0.00517 0.00128 -0.00085
O10 0.00296 0.00051 0.00242
O11 0.00323 0.00118 -0.00015
O12 0.00747 -0.00079 -0.00108
V1 0.01246 0.02809 -0.01180
V2 0.02357 -0.03063 -0.01399
Ta1 0.02536 -0.01710 0.01223
Ta2 0.02153 0.01829 0.01823
Au1 -0.00710 -0.00072 -0.00476
Au2 -0.00494 -0.00076 -0.00583
Au3 -0.22067 0.03254 -0.02840
Au4 -0.01026 -0.01898 -0.00036

Au3 moved by 0.00322 0.00000 -0.01465
O1 0.00618 -0.00384 -0.01301
O2 -0.00154 -0.00028 -0.00200
O3 -0.00092 0.00024 -0.00136
O4 -0.00094 -0.00023 -0.00141
O5 0.00610 0.00081 -0.00007
O6 -0.00259 -0.00081 -0.00034
O7 -0.00113 0.00085 -0.00027
O8 0.00433 0.00069 -0.01126
O9 -0.00049 0.00187 -0.00207
O10 -0.00113 -0.00022 -0.00081
O11 0.00184 0.00035 -0.00296
O12 0.00517 0.00017 -0.00417
V1 -0.00089 0.00165 0.00300
V2 0.00691 -0.00101 0.00125
Ta1 -0.00292 -0.00021 -0.00074
Ta2 -0.00444 -0.00004 0.00412
Au1 0.00563 0.00050 -0.01955
Au2 0.00331 -0.00048 -0.01902
Au3 -0.02054 0.00000 0.06119
Au4 -0.00194 0.00000 0.00950
```

### The modes' shifts

Each relaxed mode's eigenvector was applied to the two cells' dynamical matrices, which gives its frequency in each to first order and keeps the modes paired. The bulk modulus from the two cells is 1.9187/0.02400 = 79.9 GPa. For the highest mode the slope is (990.13 − 981.95)/1.9187 = 4.27 cm⁻¹ per GPa, and its Grüneisen parameter, the modulus times the slope over the frequency, is 79.9 × 4.27/986.2 = 0.35. An error bar is half the difference between the slopes from squeezing and from stretching, so it holds both the noise and the curvature.

| cm⁻¹ | Symmetry | Squeezed | Stretched | Slope (cm⁻¹ per GPa) | Grüneisen parameter | Kinetic energy and motion |
| --- | --- | --- | --- | --- | --- | --- |
| 56.68 | Bu | 56.86 | 56.58 | 0.15 ± 0.04 | 0.21 | Au 65%, Ta 19% |
| 58.25 | Au | 61.09 | 55.79 | 2.76 ± 0.14 | 3.79 | Au 91% |
| 69.60 | Au | 69.94 | 69.29 | 0.34 ± 0.01 | 0.39 | Ta 50%, Au 42% |
| 69.92 | Bg | 73.54 | 66.64 | 3.60 ± 0.10 | 4.11 | Au 98% |
| 73.81 | Bu | 76.95 | 70.99 | 3.11 ± 0.10 | 3.37 | Au 96% |
| 90.01 | Bu | 90.34 | 89.76 | 0.31 ± 0.04 | 0.27 | Au 63%, Ta 27% |
| 90.66 | Bg | 90.75 | 90.54 | 0.11 ± 0.03 | 0.10 | Au 81% |
| 102.95 | Bu | 106.75 | 99.45 | 3.81 ± 0.08 | 2.96 | Au 92% |
| 107.05 | Ag | 105.82 | 108.42 | -1.35 ± 0.11 | -1.01 | Ta 61%, O 28% |
| 115.21 | Bu | 117.61 | 113.01 | 2.40 ± 0.05 | 1.67 | Au 76% |
| 123.52 | Ag | 125.38 | 121.76 | 1.89 ± 0.01 | 1.22 | Au 99% |
| 124.83 | Au | 126.84 | 122.92 | 2.04 ± 0.01 | 1.31 | Au 96% |
| 131.00 | Au | 131.76 | 130.92 | 0.44 ± 0.35 | 0.27 | O 85% |
| 149.61 | Bg | 150.42 | 148.82 | 0.84 ± 0.02 | 0.45 | O 55%, V 25% |
| 162.35 | Bg | 163.48 | 161.83 | 0.86 ± 0.30 | 0.42 | O 93% |
| 162.55 | Ag | 162.94 | 162.41 | 0.28 ± 0.13 | 0.14 | V 44%, O 37%, Ta 19% |
| 178.35 | Bu | 178.19 | 178.57 | -0.20 ± 0.04 | -0.09 | Ta 35%, Au 28%, O 21% |
| 178.53 | Au | 179.56 | 177.59 | 1.03 ± 0.03 | 0.46 | O 60%, Ta 19%, V 18% |
| 193.11 | Bu | 192.81 | 193.59 | -0.41 ± 0.10 | -0.17 | V 34%, O 27%, Au 22% |
| 209.59 | Au | 210.88 | 208.64 | 1.17 ± 0.16 | 0.44 | O 94% |
| 213.36 | Ag | 213.65 | 213.02 | 0.33 ± 0.04 | 0.12 | Ta 66%, V 21% |
| 216.93 | Au | 216.34 | 217.67 | -0.69 ± 0.10 | -0.26 | O 96% |
| 231.42 | Bg | 234.35 | 228.51 | 3.04 ± 0.07 | 1.05 | Ta 70%, O 26% |
| 235.32 | Bu | 235.31 | 235.35 | -0.02 ± 0.02 | -0.01 | O 42%, V 38% |
| 238.41 | Ag | 239.24 | 237.57 | 0.87 ± 0.03 | 0.29 | V 41%, Ta 31%, O 28% |
| 271.37 | Bu | 270.96 | 271.80 | -0.44 ± 0.03 | -0.13 | O 77% |
| 272.18 | Bg | 273.59 | 270.83 | 1.44 ± 0.01 | 0.42 | O 85% |
| 279.67 | Au | 281.46 | 277.99 | 1.81 ± 0.01 | 0.52 | O 97% |
| 287.45 | Bu | 286.63 | 288.40 | -0.92 ± 0.09 | -0.26 | O 91% |
| 287.63 | Bg | 289.54 | 285.77 | 1.96 ± 0.02 | 0.55 | O 86% |
| 313.91 | Ag | 313.26 | 314.63 | -0.71 ± 0.06 | -0.18 | O 86% |
| 317.23 | Au | 316.54 | 317.82 | -0.67 ± 0.04 | -0.17 | O 77%, V 22% |
| 342.45 | Ag | 347.17 | 337.98 | 4.79 ± 0.02 | 1.12 | O 95% |
| 349.51 | Au | 350.16 | 348.84 | 0.69 ± 0.03 | 0.16 | O 98% |
| 353.49 | Bu | 353.49 | 353.58 | -0.05 ± 0.05 | -0.01 | O 94% |
| 355.61 | Bg | 356.59 | 354.69 | 0.99 ± 0.01 | 0.22 | O 77%, V 21% |
| 378.48 | Ag | 382.64 | 374.41 | 4.29 ± 0.06 | 0.91 | O 90% |
| 391.92 | Bu | 397.00 | 387.01 | 5.20 ± 0.03 | 1.06 | O 91% |
| 411.77 | Bu | 415.72 | 407.95 | 4.05 ± 0.03 | 0.79 | O 84% |
| 415.30 | Au | 419.60 | 410.98 | 4.49 ± 0.12 | 0.87 | O 96% |
| 455.72 | Ag | 457.93 | 453.30 | 2.41 ± 0.17 | 0.42 | O 98% |
| 490.45 | Bg | 495.77 | 485.15 | 5.53 ± 0.13 | 0.90 | O 96% |
| 493.23 | Bu | 498.18 | 488.28 | 5.16 ± 0.13 | 0.84 | O 93% |
| 495.46 | Ag | 497.65 | 492.96 | 2.45 ± 0.22 | 0.39 | O 92% |
| 529.13 | Bu | 530.79 | 527.08 | 1.93 ± 0.25 | 0.29 | O 86% |
| 624.54 | Au | 631.59 | 617.29 | 7.45 ± 0.29 | 0.95 | O 85% |
| 670.48 | Bg | 674.50 | 666.37 | 4.23 ± 0.15 | 0.50 | O 68%, V 32%; stretches V–O |
| 683.10 | Au | 688.97 | 677.10 | 6.18 ± 0.22 | 0.72 | O 80%, V 19%; stretches V–O |
| 695.60 | Bu | 699.69 | 691.35 | 4.35 ± 0.18 | 0.50 | O 83%, V 16%; stretches V–O |
| 736.11 | Ag | 739.65 | 732.45 | 3.75 ± 0.15 | 0.41 | O 82%, V 18%; stretches V–O |
| 793.95 | Bu | 795.83 | 791.72 | 2.14 ± 0.24 | 0.22 | O 94% |
| 822.64 | Ag | 823.50 | 821.19 | 1.20 ± 0.34 | 0.12 | O 80%, V 19%; stretches V–O |
| 826.37 | Bu | 828.44 | 823.80 | 2.42 ± 0.32 | 0.23 | O 75%, V 25%; stretches V–O |
| 865.44 | Bu | 864.32 | 866.40 | -1.08 ± 0.07 | -0.10 | O 86%; stretches V–O |
| 870.94 | Ag | 868.68 | 872.99 | -2.25 ± 0.06 | -0.21 | O 84%, V 16%; stretches V–O |
| 945.25 | Ag | 945.89 | 944.15 | 0.91 ± 0.27 | 0.08 | O 87% |
| 986.19 | Bu | 990.13 | 981.95 | 4.27 ± 0.26 | 0.35 | O 94% |

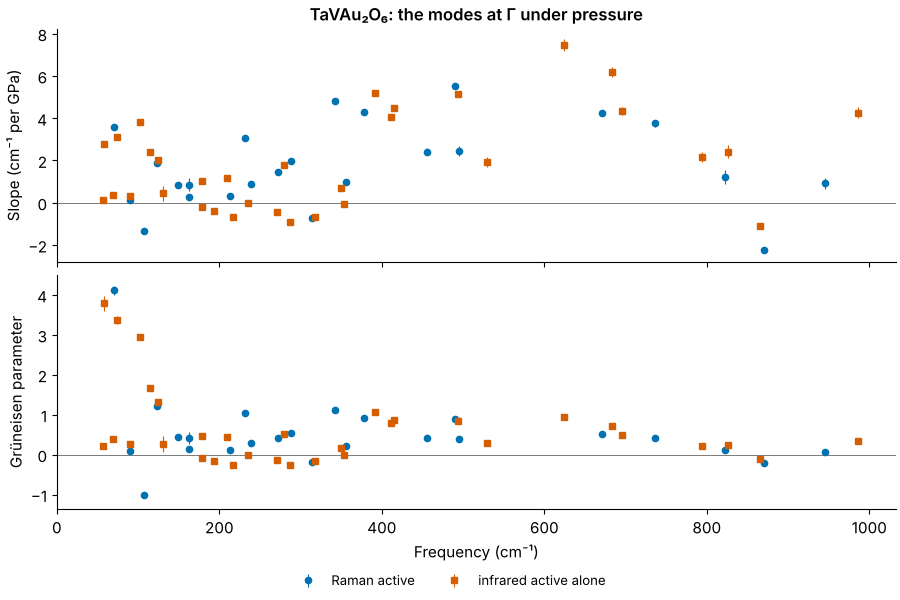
The slope with pressure (top) and the Grüneisen parameter (bottom) of each mode at Γ of polymorph F2 of TaVAu2O6. An error bar is half the difference between the slopes from squeezing and from stretching.

The error bars are numerical, and rounded up. They leave out the functional's own error, which is usually the larger, and all effects of temperature.


```
Our DFT code, r²SCAN+rVV10, the forces in the squeezed cell: 20 atoms (C2/m at rest), 6×5×4 k-points, 500 eV, 4 s (median of 37 runs) on one NVIDIA H100 GPU
Our DFT code, r²SCAN+rVV10, the forces in the stretched cell: 20 atoms (C2/m at rest), 6×5×4 k-points, 500 eV, 4 s (median of 37 runs) on one NVIDIA H100 GPU
```

## Optical properties of TaVAu2O6 in polymorph F2

Values are for ordering F2-1 (C2/m) alone. It stands for 100% of this polymorph's weight at 300 K, which includes any orderings that have no DFT of their own.

#### Set-up

The cell has 20 atoms, and these vectors in Å, which fix the axes x, y and z and all fractional coordinates: a₁ = (1.1640, 0.0000, -5.1758); a₂ = (0.0000, -5.7885, 0.0000); a₃ = (-8.8859, 2.8942, -0.0313). The ground state is that of r²SCAN+rVV10 in VASP, at 600 eV on a 5×4×3 mesh, with 200 valence electrons.

```
       N       E                     dE             d eps       ncg     rms          rms(c)
DAV:   1    -0.442880721864E+03   -0.44288E+03   -0.15929E+01 13312   0.739E+01    0.537E+01
DAV:   2    -0.442091778801E+03    0.78894E+00   -0.10826E+01 12400   0.764E+01    0.405E+01
DAV:   3    -0.442246222057E+03   -0.15444E+00   -0.19255E+01 13016   0.111E+02    0.289E+01
DAV:   4    -0.439357505840E+03    0.28887E+01   -0.30481E+00 13712   0.333E+01    0.462E+00
DAV:   5    -0.439214238954E+03    0.14327E+00   -0.82379E-01 13392   0.145E+01    0.280E+00
DAV:   6    -0.439217494787E+03   -0.32558E-02   -0.16646E-01 13728   0.393E+00    0.805E-01
DAV:   7    -0.439218643360E+03   -0.11486E-02   -0.15970E-02 14368   0.115E+00    0.771E-01
DAV:   8    -0.439218603522E+03    0.39838E-04   -0.52003E-03 14232   0.799E-01    0.249E-01
DAV:   9    -0.439218853241E+03   -0.24972E-03   -0.15065E-03 13320   0.488E-01    0.124E-01
DAV:  10    -0.439218756152E+03    0.97089E-04   -0.57932E-04 12792   0.309E-01    0.430E-02
DAV:  11    -0.439218778886E+03   -0.22734E-04   -0.13757E-04 11600   0.972E-02    0.303E-02
DAV:  12    -0.439218778391E+03    0.49492E-06   -0.57127E-05  8552   0.108E-01
   1 F= -.43921878E+03 E0= -.43921878E+03  d E =-.539277E-44
```

Its density was then held while many empty bands were found on other meshes. ε₂ is the sum of the squared dipoles of all the vertical transitions at each energy, broadened by Gaussians of 0.1 eV, since tetrahedra need too much memory in so large a cell. This treats electrons and holes as independent, so it has no excitons, no local fields and no transitions that need a phonon. These are the optical run's main settings.

```
ENCUT = 600
NBANDS = 189
ISMEAR = 0
SIGMA = 0.1
METAGGA = R2SCAN
LUSE_VDW = True
BPARAM = 11.95
CPARAM = 0.0093
ICHARG = 11
LOPTICS = True
OMEGAMAX = 120
NEDOS = 12001
CSHIFT = 1e-06
```

#### Convergence

Both meshes are moved off Γ by half a step, along each axis that has more than one point. A point that lies right on a light band's edge gives that edge too much weight. Here the edge isn't at Γ, so the mesh whose least direct gap is nearer the true one may overshoot, and the other fall short.

On the 5×4×3 mesh VASP's real part begins with the static tensor:

```
  frequency dependent      REAL DIELECTRIC FUNCTION (independent particle, no local field effects) density-density
     E(ev)        X           Y           Z
    0.000000    7.824022    8.931593    8.335899
```

On the 7×6×4 mesh VASP's real part begins with the static tensor:

```
  frequency dependent      REAL DIELECTRIC FUNCTION (independent particle, no local field effects) density-density
     E(ev)        X           Y           Z
    0.000000    7.842364    8.942480    8.258190
```

| Mesh | Distinct points | Bands | Complete to (eV) | Least direct gap (eV) | ε₁(0) along x | Along y | Along z | Mean |
| --- | --- | --- | --- | --- | --- | --- | --- | --- |
| 5×4×3 | 30 | 192 | 25.59 | 1.236 | 7.821 | 8.926 | 8.331 | 8.359 |
| 7×6×4 | 71 | 192 | 25.36 | 1.050 | 7.840 | 8.938 | 8.255 | 8.345 |

A run is complete up to its top band's lowest level, measured from the valence top. VASP rounds the number of bands up to suit its processors, so two meshes can have unlike numbers. The finer mesh is the one used from here on. As a check, the static limit was also summed directly from the dipoles at the mesh's points, as ε = 1 + (8π e²/V) Σ w r²/ΔE, where r² is the squared dipole as a mean over x, y and z, with e² = 14.400 eV Å, V = 266.44 Å³ and w each point's weight with its spins. That gives 8.344, against 8.348 from VASP. Up to 23 eV, where both runs are complete, this sum is 8.184 on the coarser mesh and 8.168 on the finer. The table shows how this sum and the oscillator strengths build up with the transitions' energy.

| Up to (eV) | ε₁(0) so far | Electrons' worth of strength |
| --- | --- | --- |
| 2 | 1.664 | 0.39 |
| 3 | 3.202 | 2.24 |
| 4 | 4.153 | 4.48 |
| 5 | 5.181 | 8.52 |
| 6 | 6.044 | 13.50 |
| 7 | 6.558 | 17.66 |
| 8 | 6.886 | 21.20 |
| 9 | 7.120 | 24.44 |
| 10 | 7.275 | 27.13 |
| 12 | 7.528 | 33.03 |
| 14 | 7.707 | 38.81 |
| 16 | 7.850 | 45.01 |
| 18 | 7.959 | 51.06 |
| 20 | 8.056 | 57.85 |
| 22 | 8.139 | 64.87 |
| 24 | 8.195 | 70.60 |
| 26 | 8.240 | 75.96 |
| 28 | 8.270 | 80.24 |
| 30 | 8.285 | 82.68 |
| all | 8.344 | 105.11 |

A complete set of bands would give about the cell's 200 electrons, so 95 are missing, all in transitions above 25.36 eV. One electron's strength at the energy ΔE adds (4π e² ħ²/mV)/ΔE² = 5.18 eV²/ΔE² to the static permittivity. So the permittivity here is too low, by at most 95 × 5.18/25.36² = 0.76, and by less as far as those transitions lie higher.

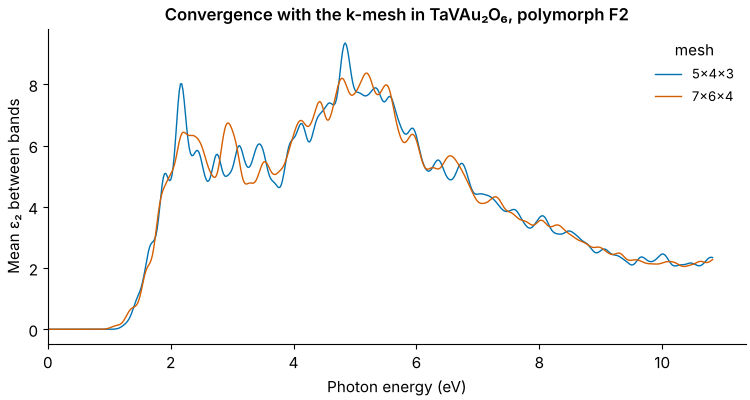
The mean ε₂ of transitions between bands on each k-mesh, as calculated, with no shift and no further smoothing.

#### The gap

The band edges were sought on the finer mesh and in a further run at the held density, at Γ and at the band edges' own points. These are VASP's levels in eV round the gap, where the edges and the least direct gap lie.

```
 k-point     2 :      -0.5000    0.0000    0.5000
  band No.  band energies     occupation
     99       4.9639      2.00000
    100       5.3716      2.00000
    101       6.2024      0.00000
    102       6.5347      0.00000
```

So r²SCAN+rVV10 has the valence top at (-0.5, 0, 0.5) and the conduction bottom at (-0.5, 0, 0.5), and its gap is 6.2024 − 5.3716 = 0.831 eV. The least direct gap is 0.831 eV, at (-0.5, 0, 0.5).

A semilocal functional tends to make gaps too narrow, so the levels were calculated again in the hybrid HSE06. A gap needs fewer k-points than a spectrum does. It was run at 500 eV on a 4×4×2 mesh, with the band edges' own points added at no weight where the mesh lacks them. r²SCAN was run first with the same settings and no rVV10, to give the starting orbitals and a gap to compare with.

```
 k-point    13 :       0.5000    0.0000    0.5000
  band No.  band energies     occupation
     99       4.9762      2.00000
    100       5.3861      2.00000
    101       6.2267      0.00000
    102       6.5533      0.00000
```

Its gap is 6.2267 − 5.3861 = 0.841 eV, and its least direct gap among these few points 0.841 eV. The hybrid then took these settings and cycles.

```
ENCUT = 500
NBANDS = 120
GGA = PE
LHFCALC = True
HFSCREEN = 0.20787
PRECFOCK = Fast
```

```
       N       E                     dE             d eps       ncg     rms          rms(c)
DAV:   1    -0.181723453169E+03   -0.18172E+03   -0.44540E+00  7220   0.266E+01    0.119E+02
DAV:   2    -0.181597925915E+03    0.12553E+00   -0.51231E-01  7810   0.103E+01    0.123E+02
DAV:   3    -0.181629337847E+03   -0.31412E-01   -0.16325E-01  7770   0.466E+00    0.121E+02
DAV:   4    -0.181616826838E+03    0.12511E-01   -0.37936E-02  7480   0.237E+00    0.102E+02
DAV:   5    -0.181620984935E+03   -0.41581E-02   -0.16631E-02  7480   0.112E+00    0.862E+01
DAV:   6    -0.181620955899E+03    0.29036E-04   -0.24072E-03  4070   0.762E-01    0.669E+01
DAV:   7    -0.181621857573E+03   -0.90167E-03   -0.32213E-03  5340   0.471E-01    0.558E+01
DAV:   8    -0.181622393356E+03   -0.53578E-03   -0.10424E-03  3590   0.426E-01    0.436E+01
DAV:   9    -0.181622822444E+03   -0.42909E-03   -0.12280E-03  3610   0.274E-01    0.356E+01
DAV:  10    -0.181623102667E+03   -0.28022E-03   -0.47784E-04  3000   0.288E-01    0.276E+01
DAV:  11    -0.181623278031E+03   -0.17536E-03   -0.33472E-04  2580   0.213E-01
   1 F= -.18162328E+03 E0= -.18162328E+03  d E =-.688719E-26
```

These are its levels at every point that was run.

```
 k-point     1 :       0.0000    0.0000    0.0000
  band No.  band energies     occupation
     99       4.3511      2.00000
    100       4.5908      2.00000
    101       6.9275      0.00000
    102       7.1612      0.00000
 k-point     2 :       0.2500    0.0000    0.0000
  band No.  band energies     occupation
     99       4.2656      2.00000
    100       4.6339      2.00000
    101       6.7160      0.00000
    102       7.1002      0.00000
 k-point     3 :       0.5000    0.0000    0.0000
  band No.  band energies     occupation
     99       4.3619      2.00000
    100       4.8566      2.00000
    101       7.0153      0.00000
    102       7.0367      0.00000
 k-point     4 :       0.0000    0.2500    0.0000
  band No.  band energies     occupation
     99       4.3137      2.00000
    100       4.4848      2.00000
    101       6.8429      0.00000
    102       7.2891      0.00000
 k-point     5 :       0.2500    0.2500    0.0000
  band No.  band energies     occupation
     99       3.6436      2.00000
    100       4.3622      2.00000
    101       6.7824      0.00000
    102       7.0271      0.00000
 k-point     6 :       0.5000    0.2500    0.0000
  band No.  band energies     occupation
     99       3.5680      2.00000
    100       3.9591      2.00000
    101       6.8083      0.00000
    102       6.9111      0.00000
 k-point     7 :      -0.2500    0.2500    0.0000
  band No.  band energies     occupation
     99       3.5889      2.00000
    100       4.4042      2.00000
    101       6.7652      0.00000
    102       7.0614      0.00000
 k-point     8 :       0.0000    0.5000    0.0000
  band No.  band energies     occupation
     99       4.2474      2.00000
    100       4.4023      2.00000
    101       6.9689      0.00000
    102       7.0289      0.00000
 k-point     9 :       0.2500    0.5000    0.0000
  band No.  band energies     occupation
     99       3.9820      2.00000
    100       4.1008      2.00000
    101       6.8762      0.00000
    102       7.0068      0.00000
 k-point    10 :       0.5000    0.5000    0.0000
  band No.  band energies     occupation
     99       2.9291      2.00000
    100       3.0587      2.00000
    101       6.7538      0.00000
    102       6.9312      0.00000
 k-point    11 :       0.0000    0.0000    0.5000
  band No.  band energies     occupation
     99       4.4314      2.00000
    100       4.7407      2.00000
    101       6.9230      0.00000
    102       7.0901      0.00000
 k-point    12 :       0.2500    0.0000    0.5000
  band No.  band energies     occupation
     99       4.4074      2.00000
    100       4.8317      2.00000
    101       6.7112      0.00000
    102       7.0017      0.00000
 k-point    13 :       0.5000    0.0000    0.5000
  band No.  band energies     occupation
     99       4.5624      2.00000
    100       5.1327      2.00000
    101       6.5465      0.00000
    102       6.9448      0.00000
 k-point    14 :       0.0000    0.2500    0.5000
  band No.  band energies     occupation
     99       4.3398      2.00000
    100       4.5235      2.00000
    101       6.9727      0.00000
    102       7.1251      0.00000
 k-point    15 :       0.2500    0.2500    0.5000
  band No.  band energies     occupation
     99       3.5411      2.00000
    100       4.5017      2.00000
    101       6.8602      0.00000
    102       6.9810      0.00000
 k-point    16 :       0.5000    0.2500    0.5000
  band No.  band energies     occupation
     99       3.6474      2.00000
    100       4.0119      2.00000
    101       6.7425      0.00000
    102       6.8740      0.00000
 k-point    17 :      -0.2500    0.2500    0.5000
  band No.  band energies     occupation
     99       3.6018      2.00000
    100       4.4607      2.00000
    101       6.8849      0.00000
    102       6.9252      0.00000
```

The valence top lies at (0.5, 0, 0.5) and the conduction bottom at (0.5, 0, 0.5), so the gap is 6.5465 − 5.1327 = 1.414 eV. Among these points the least direct gap is 1.414 eV, at (0.5, 0, 0.5). At the same settings the hybrid thus changes the gap by +0.573 eV. Those settings, with no rVV10, a lower cutoff and fewer points, take the gap from r²SCAN+rVV10's 0.831 to 0.841 eV, which no error bar here covers. Against the gap of the spectrum's own bands, HSE06's lies 1.4138 − 0.8308 = 0.5830 eV higher. Moving all their empty levels up by that puts their least direct gap at 0.831 + 0.583 = 1.41 eV.

For an error bar both were run again on a 3×3×2 mesh. First r²SCAN, then HSE06:

```
 k-point    11 :      -0.5000    0.0000    0.5000
  band No.  band energies     occupation
     99       4.9741      2.00000
    100       5.3817      0.88212
    101       6.2296      0.00000
    102       6.5570      0.00000
```

```
 k-point    11 :      -0.5000    0.0000    0.5000
  band No.  band energies     occupation
     99       4.5574      2.00000
    100       5.1254      2.00000
    101       6.5470      0.00000
    102       6.9468      0.00000
```

Filled bands are counted from the number of electrons, so the lower half of each point's levels is filled. VASP prints other occupations for some, since it smears them, and points of no weight don't set its Fermi level.

Here the gaps are 6.2296 − 5.3817 = 0.848 eV and 6.5470 − 5.1254 = 1.422 eV, so the hybrid's change is +0.574 eV. HSE06's gaps on the two meshes differ by |1.4138 − 1.4216| = 0.0078 eV.

Heavy atoms' orbitals make up part of the band edges, so r²SCAN was also run with spinors and spin–orbit coupling, self-consistently on a 3×2×2 mesh with the band edges' own points added. These are the edges without the coupling, and then with it, where each level holds one electron.

```
 k-point     7 :      -0.5000    0.0000    0.5000
  band No.  band energies     occupation
     99       4.9634      2.00000
    100       5.3825      2.00000
    101       6.2357      0.00000
    102       6.5707      0.00000
```

```
 k-point     7 :      -0.5000    0.0000    0.5000
  band No.  band energies     occupation
    197       5.0439      1.00000
    198       5.0439      1.00000
    199       5.4583      1.00000
    200       5.4583      1.00000
    201       6.2374      0.00000
    202       6.2376      0.00000
    203       6.5873      0.00000
    204       6.5875      0.00000
```

The gap goes from 6.2357 − 5.3825 = 0.853 eV to 6.2374 − 5.4583 = 0.779 eV, a change of -0.074 eV. Added to HSE06's gap, that gives 1.34 eV. The spectrum below leaves the coupling out.

#### Which transitions are allowed

A transition's oscillator strength along an axis is f = ΔE |r|² / (ħ²/2m), with r the dipole between its two states, read from VASP's file WAVEDER. It is added up over degenerate levels, for one spin. ħ²/2m is 3.810 eV Å². Here and below, physical constants are CODATA's. V1 is the highest filled band and C1 the lowest empty one. Here a transition counts as allowed if f reaches 0.05 along some axis, as forbidden if it stays under 0.001, and as weak in between. These are the lowest at the points of the further run, among those from at most the 11 highest filled bands to at most the 7 lowest empty ones, with r²SCAN+rVV10's own energies.

At (0.5, 0.083, 0.375):

| ΔE (eV) | From | To | r² along x, y, z (Å²) | f along x | f along y | f along z | Kind |
| --- | --- | --- | --- | --- | --- | --- | --- |
| 1.050 | V1 (Au d 64% and O p 17%) | C1 (V d 28%, Ta d 24%, Au d 20% and O p 13%) | 0.1672, 0.0105, 0.0741 | 0.0461 | 0.0029 | 0.0204 | weak |
| 1.305 | V1 (Au d 64% and O p 17%) | C2 (V d 63%, O p 12% and Au d 11%) | 0.0008, 1.9132, 0.0000 | 0.0003 | 0.6555 | 0.0000 | allowed |
| 1.431 | V2 (Au d 67% and O p 25%) | C1 (V d 28%, Ta d 24%, Au d 20% and O p 13%) | 0.0027, 0.1722, 0.0005 | 0.0010 | 0.0647 | 0.0002 | allowed |
| 1.600 | V1 (Au d 64% and O p 17%) | C3 (V d 52%, O p 15% and Ta d 13%) | 0.5629, 0.0193, 2.3371 | 0.2364 | 0.0081 | 0.9815 | allowed |
| 1.674 | V1 (Au d 64% and O p 17%) | C4 (V d 67% and O p 23%) | 0.0685, 0.0018, 0.0147 | 0.0301 | 0.0008 | 0.0065 | weak |
| 1.685 | V2 (Au d 67% and O p 25%) | C2 (V d 63%, O p 12% and Au d 11%) | 0.0096, 0.0000, 0.1152 | 0.0042 | 0.0000 | 0.0510 | allowed |
| 1.831 | V1 (Au d 64% and O p 17%) | C5 (V d 60% and O p 18%) | 0.1946, 0.1479, 0.0026 | 0.0935 | 0.0711 | 0.0013 | allowed |
| 1.980 | V2 (Au d 67% and O p 25%) | C3 (V d 52%, O p 15% and Ta d 13%) | 0.0363, 1.2472, 0.0008 | 0.0189 | 0.6482 | 0.0004 | allowed |
| 2.054 | V2 (Au d 67% and O p 25%) | C4 (V d 67% and O p 23%) | 0.6755, 0.0060, 0.0424 | 0.3641 | 0.0032 | 0.0229 | allowed |
| 2.196 | V1 (Au d 64% and O p 17%) | C6 (Ta d 28%, Au p 23%, O p 18% and V d 15%) | 0.0591, 0.0138, 0.8944 | 0.0341 | 0.0080 | 0.5156 | allowed |
| 2.211 | V2 (Au d 67% and O p 25%) | C5 (V d 60% and O p 18%) | 0.0019, 0.2276, 0.0017 | 0.0011 | 0.1321 | 0.0010 | allowed |
| 2.294 | V1 (Au d 64% and O p 17%) | C7 (Ta d 38%, V d 34% and O p 19%) | 0.1910, 0.2109, 0.1178 | 0.1150 | 0.1270 | 0.0709 | allowed |

At (-0.5, 0, 0.5):

| ΔE (eV) | From | To | r² along x, y, z (Å²) | f along x | f along y | f along z | Kind |
| --- | --- | --- | --- | --- | --- | --- | --- |
| 0.831 | V1 (Au d 64% and O p 18%) | C1 (V d 27%, Ta d 27%, Au d 19% and O p 11%) | 0.2703, 0.0000, 0.2019 | 0.0589 | 0.0000 | 0.0440 | allowed |
| 1.163 | V1 (Au d 64% and O p 18%) | C2 (V d 60%, Au d 15% and O p 12%) | 0.0000, 0.0000, 0.0000 | 0.0000 | 0.0000 | 0.0000 | forbidden |
| 1.239 | V2 (Au d 68% and O p 26%) | C1 (V d 27%, Ta d 27%, Au d 19% and O p 11%) | 0.0000, 0.2880, 0.0000 | 0.0000 | 0.0936 | 0.0000 | allowed |
| 1.460 | V1 (Au d 64% and O p 18%) | C3 (V d 43%, Ta d 21% and O p 13%) | 1.3779, 0.0000, 2.3791 | 0.5282 | 0.0000 | 0.9119 | allowed |
| 1.499 | V1 (Au d 64% and O p 18%) | C4 (V d 67% and O p 24%) | 0.0000, 0.0155, 0.0000 | 0.0000 | 0.0061 | 0.0000 | weak |
| 1.571 | V2 (Au d 68% and O p 26%) | C2 (V d 60%, Au d 15% and O p 12%) | 0.0000, 0.0000, 0.0000 | 0.0000 | 0.0000 | 0.0000 | forbidden |
| 1.666 | V1 (Au d 64% and O p 18%) | C5 (V d 72% and O p 19%) | 0.0000, 0.0000, 0.0000 | 0.0000 | 0.0000 | 0.0000 | forbidden |
| 1.868 | V2 (Au d 68% and O p 26%) | C3 (V d 43%, Ta d 21% and O p 13%) | 0.0000, 0.6184, 0.0000 | 0.0000 | 0.3032 | 0.0000 | allowed |
| 1.907 | V2 (Au d 68% and O p 26%) | C4 (V d 67% and O p 24%) | 1.0932, 0.0000, 0.0593 | 0.5471 | 0.0000 | 0.0297 | allowed |
| 2.022 | V1 (Au d 64% and O p 18%) | C6 (Ta d 40%, Au p 27% and O p 14%) | 0.0180, 0.0000, 0.9421 | 0.0096 | 0.0000 | 0.4999 | allowed |
| 2.074 | V2 (Au d 68% and O p 26%) | C5 (V d 72% and O p 19%) | 0.0000, 0.0000, 0.0000 | 0.0000 | 0.0000 | 0.0000 | forbidden |
| 2.159 | V1 (Au d 64% and O p 18%) | C7 (V d 32%, Ta d 28% and O p 25%) | 0.3095, 0.0000, 0.3769 | 0.1754 | 0.0000 | 0.2136 | allowed |

At Γ:

| ΔE (eV) | From | To | r² along x, y, z (Å²) | f along x | f along y | f along z | Kind |
| --- | --- | --- | --- | --- | --- | --- | --- |
| 1.660 | V1 (Au d 75%) | C1 (V d 42%, Ta d 30% and O p 11%) | 0.0000, 0.0000, 0.0000 | 0.0000 | 0.0000 | 0.0000 | forbidden |
| 1.863 | V1 (Au d 75%) | C2 (V d 62% and O p 16%) | 0.0000, 2.1634, 0.0000 | 0.0000 | 1.0579 | 0.0000 | allowed |
| 1.865 | V2 (Au d 68% and O p 15%) | C1 (V d 42%, Ta d 30% and O p 11%) | 0.0000, 0.0000, 0.0000 | 0.0000 | 0.0000 | 0.0000 | forbidden |
| 1.928 | V1 (Au d 75%) | C3 (V d 75% and O p 18%) | 0.0723, 0.0000, 1.0831 | 0.0366 | 0.0000 | 0.5480 | allowed |
| 1.961 | V3 (Au d 72% and O p 18%) | C1 (V d 42%, Ta d 30% and O p 11%) | 0.0000, 0.9087, 0.0000 | 0.0000 | 0.4678 | 0.0000 | allowed |
| 2.005 | V1 (Au d 75%) | C4 (V d 72% and O p 18%) | 0.0000, 0.0000, 0.0000 | 0.0000 | 0.0000 | 0.0000 | forbidden |
| 2.068 | V2 (Au d 68% and O p 15%) | C2 (V d 62% and O p 16%) | 0.0000, 0.2110, 0.0000 | 0.0000 | 0.1145 | 0.0000 | allowed |
| 2.133 | V2 (Au d 68% and O p 15%) | C3 (V d 75% and O p 18%) | 0.7450, 0.0000, 0.1721 | 0.4171 | 0.0000 | 0.0964 | allowed |
| 2.165 | V3 (Au d 72% and O p 18%) | C2 (V d 62% and O p 16%) | 0.0000, 0.0000, 0.0000 | 0.0000 | 0.0000 | 0.0000 | forbidden |
| 2.210 | V2 (Au d 68% and O p 15%) | C4 (V d 72% and O p 18%) | 0.0000, 0.0000, 0.0000 | 0.0000 | 0.0000 | 0.0000 | forbidden |
| 2.216 | V1 (Au d 75%) | C5 (Au d 30%, O p 24% and Ta d 17%) | 0.0000, 0.0000, 0.0000 | 0.0000 | 0.0000 | 0.0000 | forbidden |
| 2.230 | V3 (Au d 72% and O p 18%) | C3 (V d 75% and O p 18%) | 0.0000, 0.0000, 0.0000 | 0.0000 | 0.0000 | 0.0000 | forbidden |

The lowest transition, at (-0.5, 0, 0.5), goes from Au d 64% and O p 18% to V d 27%, Ta d 27%, Au d 19% and O p 11%. It is allowed, with f = 0.059 along x.

#### The spectrum

These are rows of VASP's imaginary part, every 0.1 eV and then every 0.5, on the 7×6×4 mesh, from just under the gap, before any shift.

```
  frequency dependent IMAGINARY DIELECTRIC FUNCTION (independent particle, no local field effects) density-density
     E(ev)      X         Y         Z
    0.600000    0.000000    0.000000    0.000000
    0.700000    0.000000    0.000000    0.000000
    0.800000    0.000097    0.000019    0.000045
    0.900000    0.005921    0.001968    0.002929
    1.000000    0.059577    0.032887    0.033141
    1.100000    0.135342    0.121518    0.082468
    1.200000    0.099757    0.388322    0.070962
    1.300000    0.102200    1.279901    0.148388
    1.400000    0.206710    1.653351    0.364377
    1.500000    0.366044    1.805952    1.086045
    1.600000    0.637199    2.612239    2.471658
    1.700000    0.994293    3.246927    2.999606
    1.800000    1.707103    5.394054    4.303820
    1.900000    2.206574    7.454984    4.313585
    2.000000    2.538141    8.682221    3.890490
    2.100000    3.768671    8.698254    4.758904
    2.200000    5.133731    7.599231    6.727528
    2.300000    4.550036    5.676397    8.729258
    2.400000    3.643348    5.569347    9.650175
    2.500000    2.514387    7.433958    8.190664
    2.600000    2.066764    7.841476    6.149358
    2.700000    2.445445    6.654217    5.714083
    2.800000    2.325691    8.832399    5.400845
    2.900000    2.534188   11.077787    6.417328
    3.000000    3.214326    9.448392    6.934222
    3.100000    3.283640    7.260830    6.500143
    3.200000    2.669687    6.052447    5.653391
    3.300000    2.328102    5.799684    6.134576
    3.400000    2.601208    5.650431    6.567612
    3.500000    3.100976    6.399824    6.837979
    3.600000    3.181169    6.713436    5.951131
    3.700000    3.846917    6.511139    4.775959
    3.800000    4.342071    6.730629    4.604175
    3.900000    4.732846    6.886240    5.392001
    4.000000    5.666050    7.123546    6.292383
    4.100000    6.683877    6.947537    6.853708
    4.200000    7.023645    6.398226    6.507774
    4.300000    7.415088    6.795221    6.195775
    4.400000    8.161824    7.600465    6.477082
    4.500000    8.147575    6.571110    6.435279
    4.600000    8.340911    5.896102    6.606187
    4.700000    9.647558    7.017064    6.658187
    4.800000   11.119214    7.199805    6.209370
    4.900000   11.073652    6.255751    5.958894
    5.000000   10.185892    6.492039    6.468351
    5.100000   10.785341    6.842950    6.677300
    5.200000   11.541535    6.891221    6.652089
    5.300000   11.271348    6.162205    6.210990
    5.400000   11.236515    5.436145    6.429027
    5.500000   11.308219    5.392425    7.252103
    5.600000   10.226055    5.301050    7.020364
    5.700000    9.270963    4.719407    5.664384
    5.800000    9.074109    4.144994    5.077522
    5.900000    9.733817    4.076616    5.118310
    6.000000    9.424114    4.208902    4.850985
    6.100000    8.136596    3.901223    4.305797
    6.200000    7.764837    3.951959    4.016809
    6.300000    7.582575    4.225729    3.990782
    6.400000    7.359095    4.466019    4.038627
    6.500000    8.212360    4.504824    4.087978
    6.600000    8.537588    4.223158    4.136402
    6.700000    8.052757    3.833247    4.100234
    6.800000    7.414552    3.566746    3.869314
    6.900000    6.720006    3.151322    3.667626
    7.000000    6.276892    2.859632    3.360634
    7.100000    6.291045    2.879770    3.195774
    7.200000    6.314915    3.013223    3.351601
    7.300000    6.443399    3.140799    3.370253
    7.400000    6.085340    3.041120    3.071229
    7.500000    5.625134    3.162262    2.757002
    7.600000    5.244275    3.155795    2.740986
    7.700000    4.838988    2.873540    3.014033
    7.800000    4.643765    2.659984    3.173887
    7.900000    4.437796    2.529655    3.262129
    8.000000    4.456152    2.545266    3.605507
    8.100000    4.247508    2.495223    3.656454
    8.200000    3.989687    2.564087    3.536746
    8.300000    3.749921    2.851748    3.612025
    8.400000    3.551753    2.764800    3.465626
    8.500000    3.590710    2.582613    3.112614
    8.600000    3.399029    2.647597    2.825848
    8.700000    3.172514    2.614286    2.793569
    8.800000    2.981746    2.598033    2.642266
    8.900000    2.802777    2.540075    2.682674
    9.000000    2.778998    2.403195    2.832368
    9.100000    2.738939    2.149369    2.677658
    9.200000    2.650029    2.244007    2.444045
    9.300000    2.473061    2.515340    2.472098
    9.400000    2.303635    2.345403    2.310861
    9.500000    2.428669    2.110554    2.223431
    9.600000    2.435860    2.154972    2.221174
    9.700000    2.380224    2.173434    1.997683
    9.800000    2.333769    2.092887    1.989208
    9.900000    2.288360    2.073347    2.023685
   10.000000    2.322495    2.130068    2.032271
   10.100000    2.408664    2.083644    2.142408
   10.200000    2.378370    2.082274    2.087951
   10.300000    2.369687    1.931705    1.936031
   10.400000    2.342829    1.888972    1.948445
   10.500000    2.311679    2.085162    1.995198
   10.600000    2.246214    2.139619    2.242884
   10.700000    2.011908    2.061758    2.472080
   10.800000    2.007878    2.060633    2.662570
   11.000000    1.996617    2.290862    2.471497
   11.500000    2.144449    1.984307    2.253315
   12.000000    2.140742    2.138141    2.310347
   12.500000    1.802822    2.220808    1.872026
   13.000000    1.795894    1.624182    1.697934
   13.500000    1.508473    1.678150    1.902058
   14.000000    1.483063    1.799970    1.784000
   14.500000    1.495679    1.894118    1.844915
   15.000000    1.543048    1.740132    1.934792
   15.500000    1.449733    1.801788    1.681336
   16.000000    1.508654    1.428938    1.458118
   16.500000    1.559394    1.424362    1.745985
   17.000000    1.403322    1.451837    1.512565
   17.500000    1.271376    1.539441    1.342493
   18.000000    1.240118    1.607393    1.480412
   18.500000    1.276587    1.557207    1.567144
   19.000000    1.236445    1.546832    1.467230
   19.500000    1.263188    1.705833    1.348429
   20.000000    1.335251    1.960818    1.570750
   20.500000    1.294429    1.477529    1.626176
   21.000000    1.409865    1.428655    1.425638
   21.500000    1.271657    1.225533    1.269665
   22.000000    1.157924    1.121115    0.974992
   22.500000    1.103642    1.060068    0.956403
   23.000000    0.987142    1.038044    0.935450
   23.500000    0.886132    1.069456    1.003178
   24.000000    0.960740    1.131310    1.141726
```

Every transition under 30 eV was moved up by the 0.583 eV that brings the gap to HSE06's, with its dipole kept, and ε₁ was found again. That takes the mean static permittivity from 8.34 to 7.41, with principal values from 6.98 to 7.83.

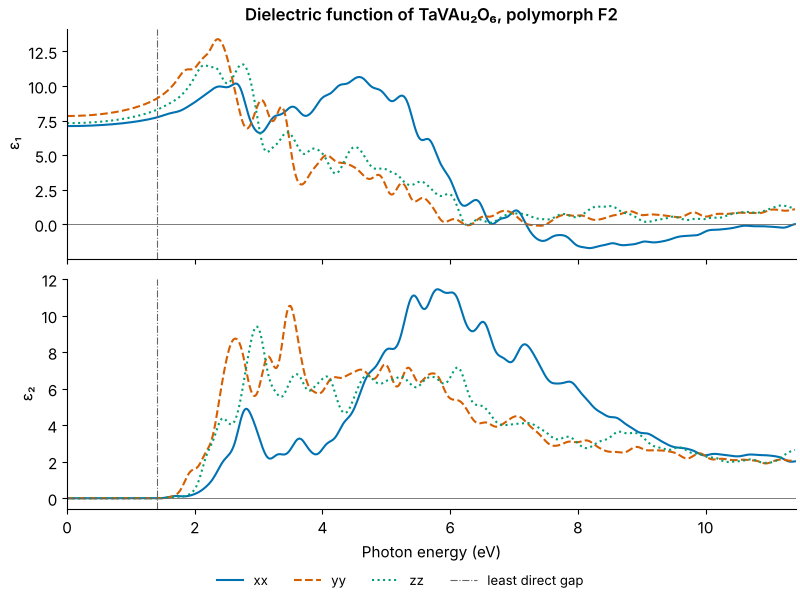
The real (top) and imaginary (bottom) diagonal parts of the dielectric tensor from independent transitions in r²SCAN+rVV10, moved up by 0.58 eV to HSE06's gap, smoothed by 0.05 eV.

The table gives the tensor that results, in the axes above, each value as a mean over 0.02 eV. The complex index is n + ik = √ε, the absorption coefficient is α = 4πk/λ, and the reflectance face on is |(√ε − 1)/(√ε + 1)|². In the table n, k and α are those of the mean of the tensor's diagonal, and R is the mean over its three principal polarisations.

| Energy (eV) | ε₁ xx | ε₁ yy | ε₁ zz | ε₁ xz | ε₂ xx | ε₂ yy | ε₂ zz | ε₂ xz | n | k | α (1/µm) | R (%) |
| --- | --- | --- | --- | --- | --- | --- | --- | --- | --- | --- | --- | --- |
| 0.0 | 7.10 | 7.83 | 7.31 | -0.20 | 0.00 | 0.00 | 0.00 | 0.00 | 2.723 | 0.000 | 0.00 | 21.4 |
| 0.5 | 7.17 | 7.95 | 7.41 | -0.21 | 0.00 | 0.00 | 0.00 | 0.00 | 2.740 | 0.000 | 0.00 | 21.6 |
| 0.6 | 7.20 | 8.00 | 7.45 | -0.21 | 0.00 | 0.00 | 0.00 | 0.00 | 2.748 | 0.000 | 0.00 | 21.7 |
| 0.7 | 7.23 | 8.07 | 7.50 | -0.21 | 0.00 | 0.00 | 0.00 | 0.00 | 2.757 | 0.000 | 0.00 | 21.9 |
| 0.8 | 7.27 | 8.15 | 7.57 | -0.21 | 0.00 | 0.00 | 0.00 | 0.00 | 2.768 | 0.000 | 0.00 | 22.0 |
| 0.9 | 7.32 | 8.25 | 7.64 | -0.21 | 0.00 | 0.00 | 0.00 | 0.00 | 2.782 | 0.000 | 0.00 | 22.2 |
| 1.0 | 7.38 | 8.36 | 7.73 | -0.21 | 0.00 | 0.00 | 0.00 | 0.00 | 2.797 | 0.000 | 0.00 | 22.4 |
| 1.1 | 7.44 | 8.49 | 7.83 | -0.22 | 0.00 | 0.00 | 0.00 | 0.00 | 2.815 | 0.000 | 0.00 | 22.6 |
| 1.2 | 7.52 | 8.65 | 7.95 | -0.22 | 0.00 | 0.00 | 0.00 | 0.00 | 2.836 | 0.000 | 0.00 | 22.9 |
| 1.3 | 7.61 | 8.84 | 8.10 | -0.21 | 0.00 | 0.00 | 0.00 | 0.00 | 2.861 | 0.000 | 0.00 | 23.2 |
| 1.4 | 7.72 | 9.07 | 8.27 | -0.21 | 0.00 | 0.00 | 0.00 | 0.00 | 2.890 | 0.000 | 0.00 | 23.6 |
| 1.5 | 7.86 | 9.37 | 8.48 | -0.19 | 0.01 | 0.00 | 0.00 | 0.01 | 2.927 | 0.001 | 0.01 | 24.0 |
| 1.6 | 8.02 | 9.76 | 8.73 | -0.17 | 0.07 | 0.05 | 0.04 | 0.05 | 2.973 | 0.009 | 0.15 | 24.6 |
| 1.7 | 8.11 | 10.27 | 8.99 | -0.22 | 0.14 | 0.15 | 0.08 | 0.11 | 3.020 | 0.021 | 0.35 | 25.2 |
| 1.8 | 8.25 | 10.99 | 9.36 | -0.23 | 0.10 | 0.52 | 0.08 | 0.07 | 3.088 | 0.038 | 0.69 | 26.0 |
| 1.9 | 8.53 | 11.26 | 9.90 | -0.17 | 0.12 | 1.42 | 0.18 | 0.11 | 3.147 | 0.091 | 1.75 | 26.8 |
| 2.0 | 8.82 | 11.18 | 10.63 | -0.14 | 0.23 | 1.57 | 0.42 | 0.25 | 3.197 | 0.116 | 2.35 | 27.4 |
| 2.1 | 9.16 | 11.98 | 11.53 | -0.20 | 0.40 | 1.96 | 1.30 | 0.47 | 3.305 | 0.185 | 3.93 | 28.7 |
| 2.2 | 9.49 | 12.20 | 11.43 | -0.55 | 0.70 | 2.69 | 2.63 | 0.71 | 3.336 | 0.301 | 6.71 | 29.3 |
| 2.3 | 9.86 | 13.27 | 11.42 | -0.97 | 1.11 | 3.49 | 3.12 | 0.55 | 3.415 | 0.377 | 8.79 | 30.3 |
| 2.4 | 10.01 | 13.44 | 10.96 | -1.22 | 1.81 | 5.81 | 4.51 | 0.38 | 3.438 | 0.588 | 14.30 | 31.2 |
| 2.5 | 9.86 | 12.30 | 10.00 | -1.43 | 2.27 | 7.73 | 4.21 | 0.01 | 3.349 | 0.707 | 17.92 | 30.8 |
| 2.6 | 10.12 | 10.22 | 10.59 | -1.51 | 2.64 | 8.83 | 3.94 | -0.15 | 3.304 | 0.777 | 20.49 | 31.2 |
| 2.7 | 10.23 | 8.18 | 11.62 | -1.98 | 4.06 | 8.70 | 4.97 | -0.69 | 3.289 | 0.898 | 24.59 | 31.9 |
| 2.8 | 8.51 | 6.66 | 11.53 | -1.53 | 5.14 | 7.10 | 7.06 | -1.86 | 3.153 | 1.020 | 28.95 | 30.9 |
| 2.9 | 7.09 | 7.41 | 10.01 | -0.24 | 4.43 | 5.49 | 9.07 | -1.95 | 3.042 | 1.041 | 30.59 | 29.7 |
| 3.0 | 6.52 | 8.93 | 7.09 | 0.16 | 3.43 | 5.75 | 9.63 | -1.02 | 2.941 | 1.066 | 32.42 | 29.4 |
| 3.1 | 6.77 | 8.94 | 4.97 | -0.28 | 2.36 | 7.74 | 7.65 | -0.80 | 2.827 | 1.046 | 32.87 | 28.5 |
| 3.2 | 7.67 | 7.12 | 5.53 | -0.39 | 2.09 | 7.65 | 6.07 | -0.98 | 2.771 | 0.951 | 30.85 | 27.4 |
| 3.3 | 7.90 | 8.11 | 5.76 | -0.23 | 2.49 | 6.76 | 5.64 | -1.14 | 2.832 | 0.876 | 29.29 | 27.1 |
| 3.4 | 8.05 | 8.73 | 6.68 | -0.21 | 2.33 | 9.46 | 5.55 | -1.09 | 2.962 | 0.976 | 33.62 | 29.0 |
| 3.5 | 8.55 | 5.43 | 6.59 | -0.15 | 2.63 | 10.99 | 6.54 | -1.39 | 2.869 | 1.171 | 41.56 | 30.9 |
| 3.6 | 8.43 | 2.97 | 5.77 | 0.29 | 3.31 | 9.03 | 6.92 | -1.55 | 2.676 | 1.199 | 43.75 | 30.5 |
| 3.7 | 7.78 | 2.79 | 4.90 | 0.79 | 3.18 | 7.02 | 6.30 | -1.27 | 2.519 | 1.092 | 40.93 | 28.0 |
| 3.8 | 7.92 | 3.68 | 5.43 | 0.75 | 2.60 | 5.91 | 5.75 | -0.84 | 2.557 | 0.929 | 35.79 | 26.0 |
| 3.9 | 8.52 | 4.18 | 5.47 | 0.77 | 2.31 | 5.78 | 6.23 | -0.74 | 2.624 | 0.910 | 35.95 | 26.5 |
| 4.0 | 9.24 | 4.89 | 5.20 | 0.61 | 2.70 | 5.74 | 6.54 | -0.44 | 2.701 | 0.924 | 37.47 | 27.2 |
| 4.1 | 9.35 | 5.03 | 4.31 | 0.42 | 3.11 | 6.50 | 6.78 | -0.65 | 2.694 | 1.014 | 42.15 | 28.3 |
| 4.2 | 9.81 | 4.51 | 3.47 | 0.58 | 3.24 | 6.67 | 5.74 | -0.71 | 2.629 | 0.992 | 42.23 | 27.8 |
| 4.3 | 10.18 | 4.45 | 4.10 | 0.71 | 4.00 | 6.55 | 4.67 | -0.71 | 2.673 | 0.949 | 41.35 | 27.0 |
| 4.4 | 10.13 | 4.36 | 5.17 | 0.87 | 4.38 | 6.77 | 4.67 | -0.57 | 2.736 | 0.963 | 42.97 | 27.6 |
| 4.5 | 10.58 | 4.15 | 5.68 | 0.88 | 4.89 | 6.91 | 5.58 | -0.49 | 2.805 | 1.033 | 47.09 | 29.0 |
| 4.6 | 10.71 | 3.75 | 5.39 | 1.17 | 5.84 | 7.10 | 6.43 | -0.41 | 2.816 | 1.147 | 53.46 | 30.3 |
| 4.7 | 10.27 | 3.23 | 4.55 | 1.21 | 6.78 | 6.87 | 6.82 | 0.22 | 2.749 | 1.241 | 59.10 | 30.6 |
| 4.8 | 9.81 | 3.37 | 3.99 | 0.62 | 7.04 | 6.40 | 6.46 | 0.43 | 2.691 | 1.233 | 59.97 | 29.7 |
| 4.9 | 9.78 | 3.73 | 4.02 | 0.40 | 7.56 | 6.94 | 6.20 | 0.15 | 2.728 | 1.265 | 62.82 | 30.2 |
| 5.0 | 9.24 | 2.65 | 4.02 | 0.41 | 8.25 | 7.57 | 6.47 | 0.02 | 2.686 | 1.383 | 70.10 | 31.5 |
| 5.1 | 8.77 | 1.93 | 3.68 | 0.54 | 8.09 | 6.33 | 6.45 | -0.05 | 2.573 | 1.352 | 69.90 | 30.5 |
| 5.2 | 9.29 | 2.97 | 3.54 | 0.59 | 8.47 | 6.01 | 6.71 | 0.08 | 2.653 | 1.331 | 70.15 | 30.3 |
| 5.3 | 9.31 | 2.92 | 2.90 | 0.60 | 9.94 | 7.19 | 6.57 | 0.22 | 2.684 | 1.471 | 79.04 | 32.3 |
| 5.4 | 7.81 | 1.59 | 2.79 | 0.35 | 11.26 | 7.03 | 6.16 | 0.37 | 2.567 | 1.588 | 86.91 | 32.9 |
| 5.5 | 6.14 | 1.76 | 3.10 | 0.11 | 10.86 | 6.19 | 6.02 | 0.18 | 2.469 | 1.558 | 86.84 | 31.5 |
| 5.6 | 6.11 | 1.97 | 3.03 | 0.12 | 10.14 | 6.61 | 6.54 | -0.06 | 2.481 | 1.565 | 88.82 | 31.9 |
| 5.7 | 6.17 | 1.42 | 2.58 | 0.19 | 11.05 | 6.84 | 6.66 | -0.29 | 2.475 | 1.653 | 95.51 | 33.3 |
| 5.8 | 4.84 | 0.67 | 2.08 | 0.70 | 11.54 | 6.84 | 6.59 | -0.56 | 2.370 | 1.756 | 103.26 | 34.5 |
| 5.9 | 3.94 | 0.04 | 2.05 | 1.32 | 11.25 | 5.97 | 6.16 | 0.00 | 2.243 | 1.738 | 103.92 | 34.1 |
| 6.0 | 3.34 | 0.34 | 2.30 | 1.08 | 11.27 | 5.39 | 6.56 | 0.84 | 2.235 | 1.732 | 105.35 | 33.5 |
| 6.1 | 2.07 | 0.39 | 1.50 | 0.36 | 11.21 | 5.41 | 7.32 | 1.01 | 2.169 | 1.839 | 113.73 | 34.9 |
| 6.2 | 1.20 | 0.03 | 0.07 | 0.04 | 9.96 | 5.22 | 6.78 | 0.64 | 1.971 | 1.857 | 116.72 | 35.6 |
| 6.3 | 1.49 | -0.13 | -0.13 | 0.12 | 9.15 | 4.62 | 5.49 | 0.47 | 1.850 | 1.736 | 110.82 | 33.7 |
| 6.4 | 1.87 | 0.21 | 0.38 | 0.19 | 9.14 | 4.10 | 5.07 | 0.57 | 1.868 | 1.634 | 105.99 | 31.2 |
| 6.5 | 1.35 | 0.60 | 0.33 | -0.09 | 9.84 | 4.13 | 5.10 | 0.70 | 1.892 | 1.679 | 110.61 | 31.4 |
| 6.6 | 0.04 | 0.51 | 0.09 | -0.28 | 9.24 | 4.15 | 4.77 | 0.44 | 1.770 | 1.710 | 114.37 | 32.1 |
| 6.7 | 0.04 | 0.67 | 0.16 | -0.24 | 7.99 | 3.87 | 4.22 | 0.28 | 1.682 | 1.593 | 108.21 | 29.9 |
| 6.8 | 0.48 | 0.97 | 0.53 | -0.15 | 7.76 | 3.99 | 4.00 | 0.26 | 1.725 | 1.522 | 104.92 | 28.3 |
| 6.9 | 0.46 | 0.98 | 0.72 | -0.27 | 7.48 | 4.26 | 4.01 | 0.36 | 1.735 | 1.513 | 105.84 | 28.2 |
| 7.0 | 1.06 | 0.75 | 0.80 | -0.48 | 7.47 | 4.50 | 4.07 | 0.15 | 1.773 | 1.508 | 106.96 | 28.3 |
| 7.1 | 0.87 | 0.30 | 0.77 | -0.39 | 8.35 | 4.48 | 4.09 | -0.14 | 1.778 | 1.586 | 114.12 | 29.8 |
| 7.2 | -0.14 | -0.02 | 0.71 | -0.23 | 8.47 | 4.13 | 4.14 | -0.21 | 1.698 | 1.644 | 119.94 | 31.0 |
| 7.3 | -0.85 | -0.06 | 0.48 | -0.11 | 7.95 | 3.79 | 4.07 | -0.32 | 1.601 | 1.645 | 121.71 | 31.2 |
| 7.4 | -1.20 | -0.13 | 0.38 | 0.11 | 7.30 | 3.51 | 3.82 | -0.27 | 1.513 | 1.613 | 120.96 | 30.9 |
| 7.5 | -1.21 | -0.05 | 0.34 | 0.14 | 6.61 | 3.09 | 3.64 | -0.13 | 1.441 | 1.543 | 117.30 | 29.7 |
| 7.6 | -0.87 | 0.30 | 0.38 | 0.17 | 6.27 | 2.85 | 3.30 | -0.11 | 1.428 | 1.450 | 111.67 | 27.2 |
| 7.7 | -0.77 | 0.58 | 0.70 | 0.19 | 6.29 | 2.89 | 3.20 | -0.03 | 1.466 | 1.407 | 109.78 | 25.8 |
| 7.8 | -0.79 | 0.72 | 0.77 | 0.16 | 6.33 | 3.05 | 3.38 | 0.00 | 1.499 | 1.419 | 112.19 | 26.1 |
| 7.9 | -1.19 | 0.60 | 0.55 | 0.15 | 6.43 | 3.12 | 3.35 | 0.01 | 1.465 | 1.469 | 117.59 | 27.4 |
| 8.0 | -1.62 | 0.64 | 0.48 | 0.17 | 5.97 | 3.04 | 3.01 | 0.00 | 1.386 | 1.445 | 117.13 | 27.2 |
| 8.1 | -1.66 | 0.63 | 0.78 | 0.22 | 5.58 | 3.19 | 2.72 | 0.04 | 1.369 | 1.399 | 114.84 | 26.3 |
| 8.2 | -1.76 | 0.34 | 1.16 | 0.24 | 5.16 | 3.12 | 2.78 | 0.15 | 1.342 | 1.374 | 114.16 | 26.4 |
| 8.3 | -1.60 | 0.31 | 1.30 | 0.10 | 4.81 | 2.82 | 3.06 | 0.22 | 1.336 | 1.334 | 112.21 | 25.9 |
| 8.4 | -1.53 | 0.40 | 1.25 | 0.04 | 4.62 | 2.64 | 3.18 | 0.13 | 1.326 | 1.312 | 111.68 | 25.5 |
| 8.5 | -1.37 | 0.58 | 1.34 | 0.09 | 4.42 | 2.53 | 3.29 | 0.11 | 1.341 | 1.271 | 109.51 | 24.6 |
| 8.6 | -1.40 | 0.68 | 1.20 | 0.07 | 4.46 | 2.55 | 3.66 | 0.18 | 1.364 | 1.304 | 113.67 | 25.2 |
| 8.7 | -1.55 | 0.77 | 0.82 | 0.00 | 4.19 | 2.48 | 3.61 | 0.17 | 1.312 | 1.306 | 115.20 | 25.6 |
| 8.8 | -1.47 | 0.99 | 0.77 | -0.03 | 3.95 | 2.60 | 3.54 | 0.14 | 1.315 | 1.278 | 114.03 | 25.2 |
| 8.9 | -1.45 | 0.85 | 0.55 | -0.03 | 3.72 | 2.86 | 3.61 | 0.13 | 1.300 | 1.307 | 117.87 | 26.3 |
| 9.0 | -1.25 | 0.62 | 0.22 | -0.08 | 3.55 | 2.73 | 3.42 | 0.14 | 1.245 | 1.298 | 118.40 | 26.2 |
| 9.1 | -1.26 | 0.71 | 0.14 | -0.15 | 3.57 | 2.60 | 3.06 | 0.07 | 1.213 | 1.268 | 116.95 | 25.5 |
| 9.2 | -1.33 | 0.70 | 0.29 | -0.17 | 3.35 | 2.64 | 2.81 | -0.06 | 1.188 | 1.235 | 115.14 | 25.1 |
| 9.3 | -1.26 | 0.68 | 0.36 | -0.04 | 3.14 | 2.62 | 2.78 | -0.17 | 1.177 | 1.208 | 113.91 | 24.6 |
| 9.4 | -1.17 | 0.60 | 0.44 | 0.09 | 2.95 | 2.59 | 2.62 | -0.13 | 1.157 | 1.176 | 112.04 | 24.0 |
| 9.5 | -1.00 | 0.55 | 0.60 | 0.11 | 2.79 | 2.53 | 2.71 | -0.05 | 1.168 | 1.146 | 110.35 | 23.2 |
| 9.6 | -0.87 | 0.47 | 0.44 | 0.11 | 2.77 | 2.35 | 2.82 | -0.04 | 1.153 | 1.148 | 111.71 | 23.1 |
| 9.7 | -0.84 | 0.67 | 0.27 | 0.14 | 2.72 | 2.14 | 2.63 | 0.00 | 1.126 | 1.110 | 109.12 | 22.2 |
| 9.8 | -0.82 | 0.91 | 0.38 | 0.10 | 2.63 | 2.29 | 2.43 | 0.06 | 1.143 | 1.072 | 106.47 | 21.3 |
| 9.9 | -0.78 | 0.74 | 0.40 | 0.07 | 2.42 | 2.53 | 2.48 | 0.01 | 1.140 | 1.087 | 109.02 | 22.0 |
| 10.0 | -0.49 | 0.50 | 0.36 | 0.12 | 2.32 | 2.30 | 2.27 | 0.06 | 1.101 | 1.044 | 105.77 | 20.5 |
| 10.1 | -0.39 | 0.66 | 0.51 | 0.03 | 2.45 | 2.10 | 2.24 | 0.08 | 1.126 | 1.004 | 102.76 | 18.9 |
| 10.2 | -0.40 | 0.78 | 0.44 | 0.02 | 2.41 | 2.16 | 2.18 | -0.01 | 1.128 | 0.999 | 103.28 | 18.9 |
| 10.3 | -0.35 | 0.73 | 0.56 | 0.05 | 2.38 | 2.15 | 1.98 | -0.06 | 1.120 | 0.969 | 101.14 | 18.0 |
| 10.4 | -0.29 | 0.77 | 0.75 | 0.16 | 2.32 | 2.09 | 2.00 | -0.09 | 1.137 | 0.940 | 99.11 | 17.2 |
| 10.5 | -0.20 | 0.85 | 0.80 | 0.24 | 2.28 | 2.09 | 2.02 | 0.03 | 1.155 | 0.922 | 98.13 | 16.7 |
| 10.6 | -0.09 | 0.83 | 0.91 | 0.16 | 2.35 | 2.13 | 2.06 | 0.14 | 1.182 | 0.921 | 98.96 | 16.3 |
| 10.7 | -0.13 | 0.82 | 0.88 | 0.07 | 2.41 | 2.07 | 2.15 | 0.08 | 1.183 | 0.935 | 101.44 | 16.6 |
| 10.8 | -0.15 | 0.81 | 0.80 | 0.15 | 2.37 | 2.08 | 2.06 | 0.03 | 1.163 | 0.932 | 102.05 | 16.7 |
| 10.9 | -0.14 | 0.82 | 0.93 | 0.15 | 2.36 | 1.91 | 1.93 | 0.11 | 1.156 | 0.893 | 98.67 | 15.7 |
| 11.0 | -0.17 | 1.06 | 1.09 | 0.10 | 2.35 | 1.93 | 1.95 | 0.08 | 1.191 | 0.871 | 97.08 | 15.3 |
| 11.1 | -0.19 | 1.07 | 1.29 | 0.17 | 2.30 | 2.09 | 2.01 | 0.07 | 1.220 | 0.875 | 98.46 | 15.6 |
| 11.2 | -0.27 | 0.98 | 1.38 | 0.18 | 2.21 | 2.14 | 2.30 | 0.14 | 1.230 | 0.901 | 102.31 | 16.6 |
| 11.3 | -0.18 | 0.98 | 1.28 | 0.14 | 1.98 | 2.05 | 2.51 | 0.19 | 1.221 | 0.893 | 102.23 | 16.3 |
| 11.4 | 0.04 | 1.11 | 1.07 | 0.08 | 2.05 | 2.09 | 2.68 | 0.19 | 1.251 | 0.908 | 104.91 | 16.0 |
| 11.5 | -0.04 | 1.07 | 0.82 | 0.05 | 2.10 | 2.28 | 2.60 | 0.14 | 1.229 | 0.946 | 110.30 | 17.0 |
| 12.0 | 0.20 | 0.74 | 0.67 | 0.17 | 2.20 | 2.08 | 2.29 | 0.22 | 1.181 | 0.927 | 112.75 | 16.1 |
| 12.5 | 0.11 | 0.82 | 0.66 | -0.10 | 2.19 | 2.08 | 2.28 | 0.47 | 1.178 | 0.926 | 117.37 | 15.9 |
| 13.0 | -0.12 | 0.77 | 0.43 | -0.36 | 1.91 | 2.21 | 1.93 | 0.25 | 1.098 | 0.918 | 120.97 | 16.9 |
| 13.5 | 0.05 | 0.50 | 0.63 | -0.32 | 1.77 | 1.71 | 1.73 | -0.06 | 1.043 | 0.834 | 114.09 | 15.0 |
| 14.0 | 0.08 | 0.87 | 0.76 | -0.21 | 1.53 | 1.62 | 1.95 | -0.08 | 1.087 | 0.783 | 111.10 | 13.5 |
| 14.5 | 0.31 | 0.88 | 0.73 | -0.16 | 1.45 | 1.77 | 1.78 | -0.15 | 1.101 | 0.757 | 111.24 | 12.2 |
| 15.0 | 0.38 | 0.66 | 0.60 | -0.03 | 1.50 | 1.97 | 1.92 | -0.16 | 1.102 | 0.815 | 123.92 | 13.4 |
| 15.5 | 0.48 | 0.74 | 0.79 | 0.01 | 1.43 | 1.74 | 1.81 | -0.11 | 1.108 | 0.748 | 117.58 | 11.5 |
| 16.0 | 0.38 | 0.50 | 0.36 | 0.07 | 1.46 | 1.81 | 1.79 | -0.03 | 1.037 | 0.814 | 132.02 | 13.8 |
| 16.5 | 0.48 | 0.49 | 0.41 | -0.04 | 1.47 | 1.42 | 1.51 | 0.09 | 1.000 | 0.733 | 122.61 | 11.8 |
| 17.0 | 0.35 | 0.55 | 0.54 | -0.07 | 1.57 | 1.46 | 1.81 | -0.11 | 1.042 | 0.776 | 133.74 | 12.7 |
| 17.5 | 0.32 | 0.74 | 0.54 | -0.03 | 1.34 | 1.46 | 1.47 | -0.05 | 1.012 | 0.703 | 124.76 | 11.1 |
| 18.0 | 0.33 | 0.72 | 0.57 | -0.04 | 1.29 | 1.56 | 1.32 | -0.08 | 1.008 | 0.690 | 125.80 | 10.8 |
| 18.5 | 0.33 | 0.77 | 0.69 | -0.02 | 1.27 | 1.51 | 1.47 | -0.11 | 1.033 | 0.686 | 128.61 | 10.5 |
| 19.0 | 0.39 | 0.59 | 0.53 | 0.04 | 1.29 | 1.60 | 1.58 | -0.03 | 1.020 | 0.731 | 140.73 | 11.7 |
| 19.5 | 0.40 | 0.62 | 0.43 | 0.06 | 1.24 | 1.54 | 1.52 | -0.07 | 0.999 | 0.718 | 141.87 | 11.5 |
| 20.0 | 0.41 | 0.38 | 0.48 | 0.08 | 1.31 | 1.74 | 1.34 | -0.06 | 0.987 | 0.742 | 150.38 | 12.2 |
| 20.5 | 0.42 | 0.62 | 0.54 | 0.08 | 1.31 | 1.78 | 1.51 | 0.01 | 1.036 | 0.740 | 153.78 | 11.8 |
| 21.0 | 0.39 | 0.25 | 0.35 | 0.04 | 1.29 | 1.43 | 1.60 | 0.09 | 0.951 | 0.758 | 161.31 | 13.2 |
| 21.5 | 0.26 | 0.23 | 0.08 | -0.02 | 1.43 | 1.42 | 1.44 | 0.04 | 0.904 | 0.792 | 172.50 | 15.0 |
| 22.0 | 0.11 | 0.01 | 0.05 | -0.01 | 1.31 | 1.27 | 1.29 | 0.03 | 0.821 | 0.786 | 175.33 | 16.5 |
| 22.5 | 0.03 | 0.12 | 0.02 | -0.04 | 1.20 | 1.11 | 1.02 | 0.01 | 0.763 | 0.727 | 165.72 | 16.1 |
| 23.0 | 0.03 | 0.14 | 0.15 | -0.03 | 1.12 | 1.07 | 0.96 | 0.03 | 0.764 | 0.690 | 160.80 | 14.8 |
| 23.5 | 0.01 | 0.25 | 0.28 | -0.09 | 0.99 | 1.00 | 0.91 | 0.05 | 0.763 | 0.633 | 150.82 | 13.2 |
| 24.0 | 0.07 | 0.19 | 0.34 | -0.08 | 0.88 | 1.08 | 0.99 | -0.02 | 0.776 | 0.635 | 154.54 | 13.1 |
| 24.5 | 0.16 | 0.10 | 0.25 | -0.11 | 0.92 | 1.15 | 1.16 | -0.03 | 0.794 | 0.678 | 168.46 | 13.8 |
| 25.0 | -0.01 | 0.06 | 0.09 | 0.02 | 0.79 | 0.99 | 1.00 | -0.01 | 0.698 | 0.663 | 168.10 | 16.2 |

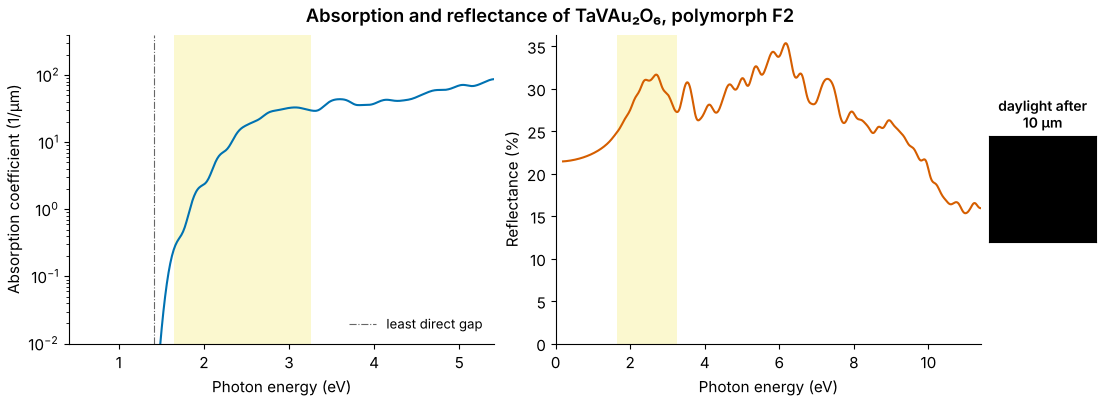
The absorption coefficient of the mean permittivity (left), and the reflectance face on as a mean over polarisations, smoothed by 0.05 eV (middle), moved up by 0.58 eV to HSE06's gap. Yellow marks the visible range. The square is the colour of daylight after 10 µm of the crystal, with no loss to reflection.

Daylight that has passed 10 µm of the crystal has the CIELAB coordinates L* 0, a* 0, b* 0, which is black. With no shift it has L* 0, a* 0, b* 0, which is black. Daylight and the eye are the CIE's standards, D65 and the observer of 1931.

These are the most prominent peaks of the mean ε₂ between bands below 11 eV, after smoothing by 0.1 eV. The shares are those of the transitions within 0.25 eV of each, by the shells on which they start and end.

| Energy (eV) | ε₂ | Largest shares |
| --- | --- | --- |
| 2.88 | 6.29 | Au d → V d 38%, Au d → O p 13% and O p → V d 10% |
| 3.54 | 6.28 | Au d → V d 25%, Au d → Ta d 12% and O p → V d 11% |
| 5.76 | 8.11 | O p → V d 20%, Au d → V d 17% and Au d → Ta d 10% |

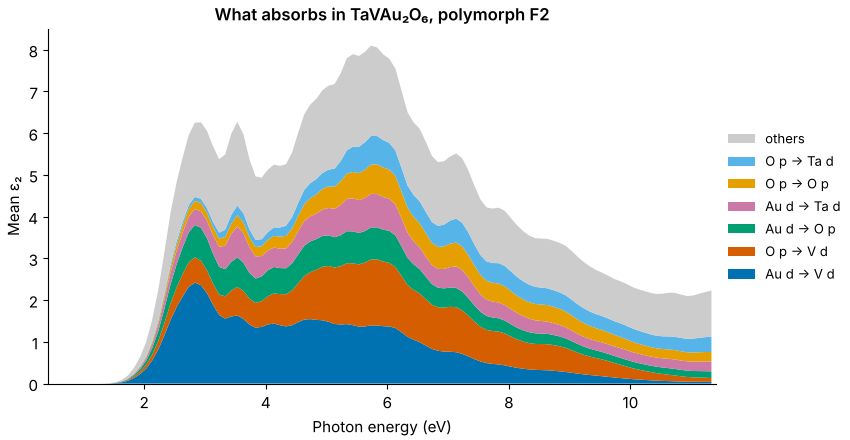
The mean ε₂, moved up by 0.58 eV to HSE06's gap, smoothed by 0.1 eV and split by the shells on which its transitions start and end. The shares are those at the coarser mesh's points, by the states' weights in the atoms' spheres.

#### Energy loss and films

A fast electron loses energy in proportion to −Im(1/ε), which peaks at a plasmon, where ε₁ passes through zero. A peak at which ε₁ stays far from zero comes from transitions between bands, and the main plasmon can lie above the range shown. Local fields, which are left out, move such peaks, and transitions above 30 eV count here only by their static part. The curve is highest near the end of its range, and isn't reliable there, since local fields can damp such a rise strongly and the calculated bands are running out.

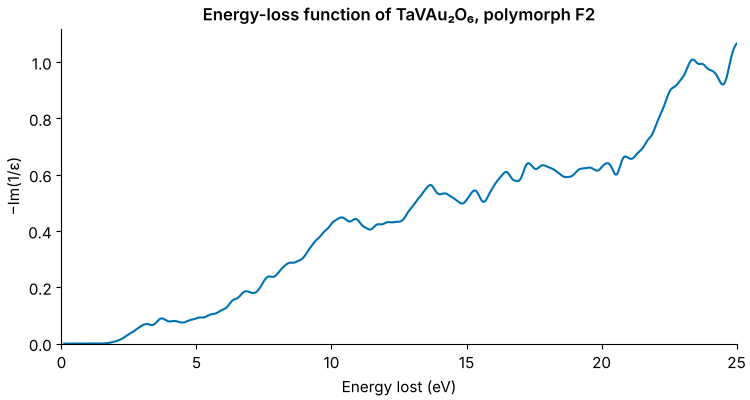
The loss function of the mean permittivity, as fast electrons would see it at small angles, moved up by 0.58 eV to HSE06's gap, smoothed by 0.1 eV.

A free-standing film of thickness d passes the share |(1 − r²) e^(iδ) / (1 − r² e^(2iδ))|² of the light, with r = (√ε − 1)/(√ε + 1) and δ = 2π √ε d/λ. The table gives it in %, for the mean permittivity.

| Wavelength (nm) | 50 nm | 200 nm | 1000 nm |
| --- | --- | --- | --- |
| 193 | 0.4 | 0.0 | 0.0 |
| 248 | 1.8 | 0.0 | 0.0 |
| 355 | 7.8 | 0.0 | 0.0 |
| 405 | 11.4 | 0.1 | 0.0 |
| 486 | 18.3 | 1.1 | 0.0 |
| 589 | 28.1 | 21.7 | 0.9 |
| 656 | 31.8 | 55.6 | 9.6 |
| 1064 | 54.3 | 94.4 | 48.2 |
| 1550 | 70.9 | 53.1 | 42.1 |
| 2500 | 86.2 | 42.4 | 68.8 |

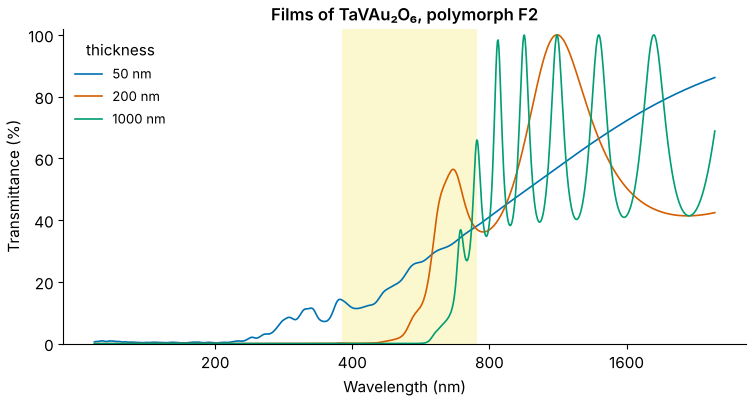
The transmittance of free-standing films of fine grains, with their interference fringes, moved up by 0.58 eV to HSE06's gap. Yellow marks the visible range.

#### Refractive index

Under the gap the principal indices are the roots of the tensor's eigenvalues, and the birefringence is the greatest less the least. The lattice's part, which lowers the index in the infrared, is left out.

| Wavelength (nm) | Least | Middle | Greatest | Mean | Birefringence |
| --- | --- | --- | --- | --- | --- |
| 1064 | 2.721 | 2.829 | 2.931 | 2.827 | 0.211 |
| 1550 | 2.676 | 2.771 | 2.855 | 2.767 | 0.179 |
| 2500 | 2.655 | 2.743 | 2.819 | 2.739 | 0.164 |
| 5000 | 2.645 | 2.731 | 2.803 | 2.726 | 0.158 |

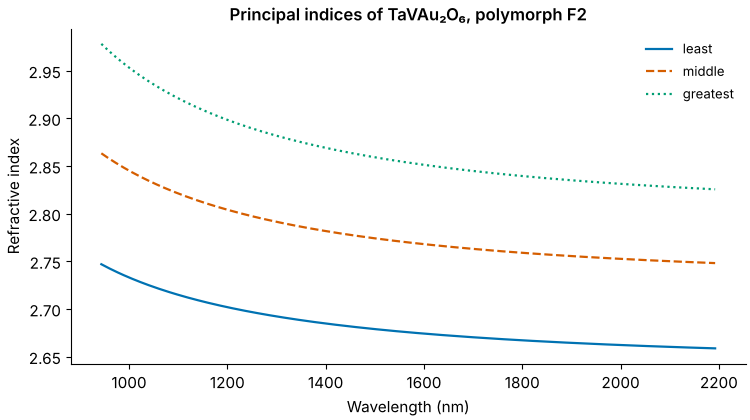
The three principal refractive indices where the crystal doesn't absorb by direct transitions, moved up by 0.58 eV to HSE06's gap. The lattice's part is left out.

Up to 1.06 eV the mean permittivity fits Sellmeier's form n² = 4.4168 + 2.9983 λ²/(λ² − 0.18405), with λ in µm, and misses by 8.4e-05 as a root mean square. From it come the group index, n − λ dn/dλ, and the dispersion of the group velocity, λ³/(2πc²) d²n/dλ². The lattice's part, which turns the dispersion negative in the infrared, is left out.

| Wavelength (nm) | Index | Group index | Dispersion (fs²/mm) |
| --- | --- | --- | --- |
| 1550 | 2.768 | 2.866 | 881 |
| 2500 | 2.740 | 2.774 | 471 |

#### Excitons

The band structure's run gave the edges' curvatures along x, y and z, as inverse masses in units of the free electron's: 1.333, 4.976, 1.480 for holes and 1.522, 0.987, 0.609 for electrons. Their means are 2.596 and 1.039, so the reduced mass is μ = 1/(2.596 + 1.039) = 0.275. With the electronic permittivity ε = 7.41, the hydrogen model binds an exciton by 13.606 eV × μ/ε² = 68 meV, at a radius of 0.529 Å × ε/μ = 14.3 Å. The model leaves out the masses' anisotropy, and the lattice's own screening, which would lower the binding. kT at 300 K is 25.9 meV.

#### As a solar absorber

A film of thickness d with a mirror behind it absorbs the share 1 − exp(−2αd) of each energy in the standard spectrum AM1.5G (ASTM G173, 1000 W/m²), which gives its short-circuit current J. Its dark current is taken as the emission of a perfect absorber with its gap of 1.4138 eV, without spin–orbit coupling, at 300 K: J₀ = 2πq (kT)³ (x² + 2x + 2) exp(−x)/(h³c²) = 1.51e-18 mA/cm², with q the electron's charge and x the gap over kT. So a weak edge lowers the current, and isn't allowed to raise the open-circuit voltage, V = kT ln(J/J₀ + 1)/q. The efficiency is the greatest power on the diode's curve, J × V × the fill factor, over the sunlight's. All the sunlight above the gap would give 32.3 mA/cm² and 33.2%, which is Shockley and Queisser's limit. Defects, reflection and transport are left out.

| Thickness (nm) | J (mA/cm²) | Share of the light above the gap (%) | V (V) | Fill factor | Efficiency (%) |
| --- | --- | --- | --- | --- | --- |
| 50 | 10.92 | 34 | 1.123 | 0.892 | 10.9 |
| 100 | 13.97 | 43 | 1.129 | 0.893 | 14.1 |
| 200 | 16.81 | 52 | 1.134 | 0.893 | 17.0 |
| 500 | 20.32 | 63 | 1.139 | 0.893 | 20.7 |
| 1000 | 22.66 | 70 | 1.142 | 0.894 | 23.1 |
| 2000 | 24.72 | 77 | 1.144 | 0.894 | 25.3 |
| 5000 | 26.88 | 83 | 1.146 | 0.894 | 27.5 |

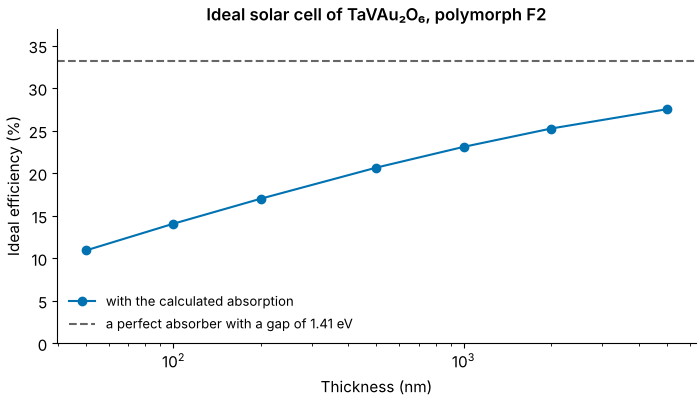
An ideal solar cell's efficiency against the film's thickness, with two passes of the light and a perfect absorber's dark current.

#### Error bars

Each value was found again from the coarser mesh's spectrum, and with the gap raised by its own error bar. Its error bar is the root of the sum of the two changes' squares. That covers the sampling of the Brillouin zone alone. The last column has each value with r²SCAN+rVV10's own gap, and so shows how much it hangs on the functional. Neither covers excitons, local fields or the lattice's motion.

|  | Finer mesh | Coarser mesh | Gap raised by its error bar | ± | With no shift |
| --- | --- | --- | --- | --- | --- |
| Mean electronic permittivity after the shift | 7.415 | 7.427 | 7.405 | 0.016 | 8.345 |
| Least principal permittivity | 6.979 | 6.964 | 6.971 | 0.018 | 7.730 |
| Greatest principal permittivity | 7.830 | 7.820 | 7.818 | 0.016 | 8.938 |
| Mean index at 1064 nm | 2.8269 | 2.8288 | 2.8242 | 0.0033 | – |
| Birefringence at 1064 nm without local fields | 0.2106 | 0.2148 | 0.2095 | 0.0043 | – |
| Energy at which absorption first reaches 1 per µm (eV) | 1.834 | 1.902 | 1.842 | 0.068 | 1.293 |
| Absorption 0.5 eV above the least direct gap (1/µm) | 1.88 | 1.14 | 1.89 | 0.74 | 1.28 |
| Absorption 1 eV above the least direct gap (1/µm) | 14.97 | 14.70 | 15.03 | 0.28 | 11.19 |
| Ideal solar efficiency of a 500 nm film (%) | 20.67 | 18.24 | 20.61 | 2.42 | 18.76 |
| Ideal solar efficiency of a 2 µm film (%) | 25.26 | 21.03 | 25.20 | 4.23 | 22.18 |
| Solar limit of a perfect absorber with the same gap (%) | 33.23 | 33.23 | 33.13 | 0.10 | 26.58 |
| Reflectance at 589 nm (%) | 28.76 | 29.14 | 28.66 | 0.39 | 32.21 |

The error bar of HSE06's gaps is the 0.0078 eV between its two meshes, and covers the mesh alone.

#### Limits

The shift rests on HSE06. Another hybrid can give another gap, which the error bars don't cover.

Local fields differ between the axes, so they can change the birefringence by far more than its error bar here. A self-consistent response to a field includes them, and this spectrum doesn't.

Gaussians at a few k-points give the absorption just above the edge as separate bumps, and what they spill under the least direct gap is cut from ε₂ but kept in ε₁. So the onset and any thin film's efficiency are rough.



Further known sources of error: the limited number of empty bands.

## Molecular dynamics of TaVAu2O6, polymorph F2

Classical molecular dynamics in a learned interatomic potential, by velocity Verlet with stochastic rescaling of the velocities and of the cell, which sample the constant-temperature, constant-pressure ensemble. It asks whether the structure survives heat, where it melts, and how its atoms move. The nuclei are classical, which overstates the heat capacity and the expansion of light or stiffly bound atoms near room temperature, and understates their motion. The potential has no explicit electrons. The runs last tens of picoseconds in small boxes, so surviving them shows that nothing happens quickly, and says nothing of slow decomposition.

Polymorph F2 has several orderings. Only F2-1 was run, and it stands for orderings that have 100% of the weight at 300 K. No run is long enough for the orderings to come to equilibrium, so each keeps the one that it began with unless atoms are seen to move.

### The box

Relaxed again in the learned potential, the cell has 20 atoms, with a = 5.298, b = 5.786 and c = 9.313 Å, α = 108.1°, β = 102.2° and γ = 90.0°. Its volume is 13.229 Å³ per atom, 0.7% less than in r²SCAN+rVV10. This is the smallest cell with its shortest edges, and all directions below refer to it.

| Atom | Element | x | y | z |
| --- | --- | --- | --- | --- |
| 1 | O | 0.9233 | 0.6235 | 0.7568 |
| 2 | O | 0.4818 | 0.3875 | 0.7749 |
| 3 | O | 0.5000 | 0.5000 | 0.5000 |
| 4 | O | 0.5000 | 0.0000 | 0.5000 |
| 5 | O | 0.9642 | 0.2486 | 0.4972 |
| 6 | O | 0.0358 | 0.7514 | 0.5028 |
| 7 | O | 0.0767 | 0.3765 | 0.2432 |
| 8 | O | 0.0767 | 0.8667 | 0.2432 |
| 9 | O | 0.9233 | 0.1333 | 0.7568 |
| 10 | O | 0.3840 | 0.8841 | 0.7682 |
| 11 | O | 0.5182 | 0.6125 | 0.2251 |
| 12 | O | 0.6160 | 0.1159 | 0.2318 |
| 13 | V | 0.9347 | 0.1528 | 0.3056 |
| 14 | V | 0.0653 | 0.8472 | 0.6944 |
| 15 | Ta | 0.3368 | 0.6873 | 0.3745 |
| 16 | Ta | 0.6632 | 0.3127 | 0.6255 |
| 17 | Au | 0.5000 | 0.5000 | 0.0000 |
| 18 | Au | 0.5000 | 0.0000 | 0.0000 |
| 19 | Au | 0.0000 | 0.7470 | 0.0000 |
| 20 | Au | 0.0000 | 0.2530 | 0.0000 |

It was repeated 3×3×2 times, which gives 360 atoms and a box 15.5 Å wide at its narrowest. The time step was 2 fs, set by the lightest atom.

### Heating until it flows

Three independent runs began at 100 K and were heated at 20 K/ps at zero pressure, with the cell free to change size and shape. The first run's table has every element. Each row is a mean over 2 ps. An element's order is the projection of its 20 strongest Bragg amplitudes on those of the crystal at rest, Re Σ F(hkl) F₀(hkl)* / Σ |F₀(hkl)|². Vibration lowers it gently, and melting takes it to 0. Its move is the mean squared shift, in Å², of its atoms' mean positions since two rows before. The order counts as lost from where its mean over the atoms stays under 0.25, which sliding layers or turning groups can bring about too. The box flows from where every element's move stays over 1.5 Å².

| T (K) | Enthalpy (meV/atom) | V (Å³/atom) | O order | V order | Ta order | Au order | Mean order | O move | V move | Ta move | Au move |
| --- | --- | --- | --- | --- | --- | --- | --- | --- | --- | --- | --- |
| 120 | 0.0 | 13.291 | 0.98 | 1.00 | 1.00 | 0.99 | 0.99 | 0.00 | 0.00 | 0.00 | 0.00 |
| 160 | 9.9 | 13.271 | 0.98 | 1.00 | 1.00 | 0.99 | 0.98 | 0.00 | 0.00 | 0.00 | 0.00 |
| 200 | 20.8 | 13.278 | 0.97 | 0.99 | 0.99 | 0.99 | 0.98 | 0.00 | 0.00 | 0.00 | 0.00 |
| 240 | 29.6 | 13.303 | 0.96 | 0.99 | 0.99 | 0.98 | 0.97 | 0.00 | 0.00 | 0.00 | 0.00 |
| 280 | 42.5 | 13.309 | 0.96 | 0.99 | 0.99 | 0.98 | 0.97 | 0.00 | 0.00 | 0.00 | 0.00 |
| 320 | 52.5 | 13.318 | 0.95 | 0.99 | 0.99 | 0.98 | 0.97 | 0.00 | 0.00 | 0.00 | 0.00 |
| 360 | 65.2 | 13.370 | 0.94 | 0.99 | 0.99 | 0.97 | 0.96 | 0.00 | 0.00 | 0.00 | 0.00 |
| 400 | 73.4 | 13.334 | 0.94 | 0.99 | 0.99 | 0.97 | 0.96 | 0.00 | 0.00 | 0.00 | 0.00 |
| 440 | 85.5 | 13.340 | 0.94 | 0.99 | 0.98 | 0.96 | 0.95 | 0.00 | 0.00 | 0.00 | 0.00 |
| 480 | 96.3 | 13.419 | 0.92 | 0.98 | 0.99 | 0.96 | 0.94 | 0.00 | 0.00 | 0.00 | 0.00 |
| 520 | 106.6 | 13.409 | 0.92 | 0.98 | 0.98 | 0.96 | 0.94 | 0.00 | 0.00 | 0.00 | 0.00 |
| 560 | 116.3 | 13.374 | 0.92 | 0.98 | 0.98 | 0.96 | 0.94 | 0.00 | 0.00 | 0.00 | 0.00 |
| 600 | 129.3 | 13.386 | 0.91 | 0.98 | 0.98 | 0.96 | 0.93 | 0.00 | 0.00 | 0.00 | 0.00 |
| 640 | 138.3 | 13.441 | 0.90 | 0.98 | 0.98 | 0.96 | 0.93 | 0.00 | 0.00 | 0.00 | 0.00 |
| 680 | 147.0 | 13.431 | 0.90 | 0.98 | 0.98 | 0.95 | 0.92 | 0.00 | 0.00 | 0.00 | 0.00 |
| 720 | 150.5 | 13.482 | 0.89 | 0.98 | 0.97 | 0.95 | 0.92 | 0.00 | 0.00 | 0.00 | 0.00 |
| 760 | 171.2 | 13.510 | 0.88 | 0.98 | 0.97 | 0.94 | 0.91 | 0.00 | 0.00 | 0.00 | 0.00 |
| 800 | 185.4 | 13.569 | 0.87 | 0.97 | 0.97 | 0.94 | 0.91 | 0.00 | 0.00 | 0.00 | 0.00 |
| 840 | 199.7 | 13.463 | 0.87 | 0.97 | 0.98 | 0.94 | 0.91 | 0.00 | 0.00 | 0.00 | 0.00 |
| 880 | 196.9 | 13.596 | 0.86 | 0.97 | 0.98 | 0.94 | 0.90 | 0.00 | 0.00 | 0.00 | 0.00 |
| 920 | 214.8 | 13.598 | 0.86 | 0.97 | 0.97 | 0.93 | 0.89 | 0.00 | 0.00 | 0.00 | 0.00 |
| 960 | 230.4 | 13.732 | 0.83 | 0.97 | 0.97 | 0.91 | 0.88 | 0.00 | 0.00 | 0.00 | 0.00 |
| 1000 | 231.6 | 13.679 | 0.84 | 0.97 | 0.97 | 0.92 | 0.88 | 0.00 | 0.00 | 0.00 | 0.00 |
| 1040 | 241.2 | 13.590 | 0.84 | 0.96 | 0.96 | 0.92 | 0.88 | 0.00 | 0.00 | 0.00 | 0.00 |
| 1080 | 256.8 | 13.555 | 0.84 | 0.96 | 0.96 | 0.92 | 0.88 | 0.00 | 0.00 | 0.00 | 0.00 |
| 1120 | 268.0 | 13.536 | 0.84 | 0.96 | 0.96 | 0.92 | 0.88 | 0.00 | 0.00 | 0.00 | 0.00 |
| 1160 | 279.7 | 13.620 | 0.83 | 0.96 | 0.96 | 0.92 | 0.87 | 0.00 | 0.00 | 0.00 | 0.00 |
| 1200 | 289.7 | 13.703 | 0.82 | 0.95 | 0.96 | 0.91 | 0.86 | 0.00 | 0.00 | 0.00 | 0.00 |
| 1240 | 302.4 | 13.691 | 0.81 | 0.95 | 0.96 | 0.91 | 0.86 | 0.00 | 0.00 | 0.00 | 0.00 |
| 1280 | 316.4 | 13.665 | 0.80 | 0.96 | 0.95 | 0.90 | 0.85 | 0.00 | 0.00 | 0.00 | 0.00 |
| 1320 | 313.9 | 13.751 | 0.80 | 0.96 | 0.95 | 0.91 | 0.85 | 0.00 | 0.00 | 0.00 | 0.00 |
| 1360 | 342.5 | 13.762 | 0.79 | 0.95 | 0.96 | 0.89 | 0.84 | 0.00 | 0.00 | 0.00 | 0.00 |
| 1400 | 338.8 | 13.631 | 0.80 | 0.95 | 0.96 | 0.89 | 0.85 | 0.00 | 0.00 | 0.00 | 0.00 |
| 1440 | 347.8 | 13.808 | 0.78 | 0.95 | 0.95 | 0.88 | 0.83 | 0.00 | 0.00 | 0.00 | 0.00 |
| 1480 | 374.7 | 13.869 | 0.76 | 0.95 | 0.95 | 0.86 | 0.82 | 0.00 | 0.00 | 0.00 | 0.01 |
| 1520 | 384.4 | 13.824 | 0.76 | 0.94 | 0.94 | 0.86 | 0.81 | 0.00 | 0.00 | 0.00 | 0.01 |
| 1560 | 396.0 | 13.942 | 0.75 | 0.94 | 0.95 | 0.86 | 0.81 | 0.00 | 0.00 | 0.00 | 0.01 |
| 1600 | 410.6 | 13.917 | 0.74 | 0.94 | 0.94 | 0.85 | 0.80 | 0.00 | 0.00 | 0.00 | 0.01 |
| 1640 | 432.7 | 13.976 | 0.72 | 0.93 | 0.94 | 0.86 | 0.79 | 0.01 | 0.00 | 0.00 | 0.01 |
| 1680 | 416.3 | 13.905 | 0.74 | 0.94 | 0.94 | 0.87 | 0.80 | 0.00 | 0.00 | 0.00 | 0.01 |
| 1720 | 434.2 | 13.923 | 0.71 | 0.93 | 0.93 | 0.84 | 0.78 | 0.01 | 0.00 | 0.00 | 0.01 |
| 1760 | 441.6 | 13.913 | 0.71 | 0.93 | 0.93 | 0.85 | 0.79 | 0.00 | 0.00 | 0.00 | 0.01 |
| 1800 | 457.9 | 13.941 | 0.71 | 0.92 | 0.93 | 0.85 | 0.78 | 0.01 | 0.00 | 0.00 | 0.02 |
| 1840 | 474.4 | 14.127 | 0.69 | 0.93 | 0.94 | 0.84 | 0.77 | 0.01 | 0.01 | 0.00 | 0.01 |
| 1880 | 498.6 | 14.064 | 0.69 | 0.92 | 0.93 | 0.82 | 0.76 | 0.01 | 0.01 | 0.00 | 0.03 |
| 1920 | 510.1 | 14.150 | 0.67 | 0.92 | 0.92 | 0.83 | 0.75 | 0.01 | 0.00 | 0.00 | 0.01 |
| 1960 | 554.6 | 14.363 | 0.61 | 0.90 | 0.91 | 0.75 | 0.70 | 0.11 | 0.01 | 0.01 | 0.10 |
| 2000 | 552.0 | 14.450 | 0.59 | 0.89 | 0.90 | 0.70 | 0.67 | 0.14 | 0.02 | 0.01 | 0.30 |
| 2040 | 579.8 | 14.783 | 0.52 | 0.88 | 0.89 | 0.59 | 0.61 | 0.06 | 0.03 | 0.03 | 0.91 |
| 2080 | 655.9 | 15.115 | 0.36 | 0.75 | 0.80 | 0.43 | 0.46 | 0.44 | 0.25 | 0.13 | 1.84 |
| 2120 | 696.4 | 15.943 | 0.19 | 0.52 | 0.66 | 0.18 | 0.27 | 1.37 | 1.06 | 0.37 | 5.64 |
| 2160 | 730.4 | 16.081 | 0.04 | 0.21 | 0.29 | 0.05 | 0.08 | 3.08 | 2.33 | 1.64 | 8.60 |
| 2200 | 786.7 | 16.736 | 0.03 | 0.10 | 0.20 | 0.02 | 0.05 | 5.71 | 3.60 | 2.38 | 12.12 |
| 2240 | 790.3 | 17.138 | 0.01 | 0.03 | 0.09 | 0.06 | 0.03 | 8.89 | 6.91 | 4.02 | 15.97 |
| 2280 | 803.3 | 17.182 | 0.01 | 0.01 | 0.04 | 0.01 | 0.01 | 9.93 | 7.48 | 5.67 | 14.71 |
| 2320 | 806.8 | 17.370 | -0.01 | 0.02 | 0.04 | 0.01 | 0.00 | 8.41 | 4.66 | 3.45 | 14.41 |
| 2360 | 836.1 | 17.699 | 0.01 | -0.02 | 0.06 | 0.01 | 0.02 | 9.24 | 7.04 | 3.44 | 18.83 |

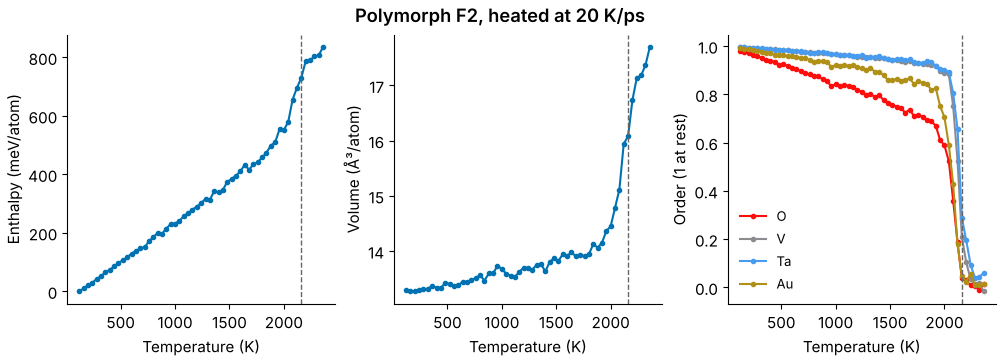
The enthalpy (from the first point), volume and each element's order as polymorph F2 is heated at 20 K/ps in the learned potential. The dashed line, at 2160 K, is where the order's mean over the atoms falls under 0.25 for good.

Heated at 20 K/ps, the crystal lost its order at about 2160 K and flowed from there. A perfect crystal with no surface superheats at this rate, so it would melt below where it flowed.

Another run, with the order's mean over the atoms, and the least move among the elements:

| T (K) | Enthalpy (meV/atom) | V (Å³/atom) | Mean order | Move |
| --- | --- | --- | --- | --- |
| 120 | 0.0 | 13.272 | 0.99 | 0.00 |
| 160 | 9.8 | 13.296 | 0.98 | 0.00 |
| 200 | 19.3 | 13.261 | 0.98 | 0.00 |
| 240 | 30.3 | 13.349 | 0.97 | 0.00 |
| 280 | 41.7 | 13.384 | 0.97 | 0.00 |
| 320 | 50.9 | 13.288 | 0.97 | 0.00 |
| 360 | 59.5 | 13.328 | 0.96 | 0.00 |
| 400 | 72.0 | 13.298 | 0.96 | 0.00 |
| 440 | 81.8 | 13.361 | 0.96 | 0.00 |
| 480 | 92.6 | 13.420 | 0.95 | 0.00 |
| 520 | 105.6 | 13.443 | 0.94 | 0.00 |
| 560 | 120.6 | 13.441 | 0.93 | 0.00 |
| 600 | 127.4 | 13.447 | 0.93 | 0.00 |
| 640 | 134.5 | 13.508 | 0.92 | 0.00 |
| 680 | 151.0 | 13.531 | 0.92 | 0.00 |
| 720 | 163.9 | 13.546 | 0.91 | 0.00 |
| 760 | 168.2 | 13.531 | 0.91 | 0.00 |
| 800 | 177.0 | 13.568 | 0.91 | 0.00 |
| 840 | 188.8 | 13.489 | 0.91 | 0.00 |
| 880 | 201.1 | 13.577 | 0.90 | 0.00 |
| 920 | 210.0 | 13.518 | 0.90 | 0.00 |
| 960 | 239.0 | 13.449 | 0.89 | 0.00 |
| 1000 | 229.1 | 13.534 | 0.89 | 0.00 |
| 1040 | 248.5 | 13.655 | 0.88 | 0.00 |
| 1080 | 255.2 | 13.711 | 0.87 | 0.00 |
| 1120 | 270.6 | 13.748 | 0.87 | 0.00 |
| 1160 | 276.5 | 13.805 | 0.86 | 0.00 |
| 1200 | 286.8 | 13.743 | 0.87 | 0.00 |
| 1240 | 302.6 | 13.829 | 0.85 | 0.00 |
| 1280 | 316.0 | 13.862 | 0.84 | 0.00 |
| 1320 | 319.6 | 13.761 | 0.84 | 0.00 |
| 1360 | 325.3 | 13.740 | 0.84 | 0.00 |
| 1400 | 342.8 | 13.774 | 0.84 | 0.00 |
| 1440 | 368.7 | 13.912 | 0.83 | 0.00 |
| 1480 | 377.3 | 13.826 | 0.82 | 0.00 |
| 1520 | 383.9 | 13.856 | 0.81 | 0.00 |
| 1560 | 393.5 | 13.857 | 0.81 | 0.00 |
| 1600 | 413.4 | 13.877 | 0.81 | 0.00 |
| 1640 | 424.9 | 13.976 | 0.79 | 0.00 |
| 1680 | 426.1 | 13.880 | 0.80 | 0.00 |
| 1720 | 426.8 | 14.000 | 0.80 | 0.00 |
| 1760 | 450.6 | 14.003 | 0.78 | 0.00 |
| 1800 | 477.1 | 13.962 | 0.79 | 0.00 |
| 1840 | 460.1 | 13.940 | 0.79 | 0.00 |
| 1880 | 480.2 | 13.911 | 0.78 | 0.00 |
| 1920 | 518.1 | 14.124 | 0.74 | 0.00 |
| 1960 | 535.4 | 14.319 | 0.69 | 0.01 |
| 2000 | 589.1 | 14.455 | 0.63 | 0.01 |
| 2040 | 605.3 | 14.816 | 0.52 | 0.05 |
| 2080 | 655.1 | 15.277 | 0.42 | 0.14 |
| 2120 | 698.6 | 16.104 | 0.17 | 0.88 |
| 2160 | 767.5 | 16.580 | 0.07 | 2.81 |
| 2200 | 771.1 | 16.864 | 0.04 | 2.54 |
| 2240 | 788.5 | 16.873 | 0.02 | 3.52 |
| 2280 | 822.7 | 17.207 | 0.02 | 5.03 |
| 2320 | 809.2 | 17.454 | 0.01 | 5.91 |
| 2360 | 821.3 | 17.252 | 0.00 | 4.37 |

Another run, with the order's mean over the atoms, and the least move among the elements:

| T (K) | Enthalpy (meV/atom) | V (Å³/atom) | Mean order | Move |
| --- | --- | --- | --- | --- |
| 120 | 0.0 | 13.250 | 0.99 | 0.00 |
| 160 | 9.9 | 13.269 | 0.99 | 0.00 |
| 200 | 22.4 | 13.297 | 0.98 | 0.00 |
| 240 | 31.8 | 13.292 | 0.98 | 0.00 |
| 280 | 39.8 | 13.287 | 0.98 | 0.00 |
| 320 | 51.8 | 13.343 | 0.97 | 0.00 |
| 360 | 61.2 | 13.365 | 0.96 | 0.00 |
| 400 | 73.1 | 13.393 | 0.96 | 0.00 |
| 440 | 82.6 | 13.390 | 0.95 | 0.00 |
| 480 | 97.7 | 13.420 | 0.95 | 0.00 |
| 520 | 104.3 | 13.397 | 0.94 | 0.00 |
| 560 | 118.1 | 13.438 | 0.94 | 0.00 |
| 600 | 124.5 | 13.438 | 0.94 | 0.00 |
| 640 | 140.6 | 13.485 | 0.93 | 0.00 |
| 680 | 152.3 | 13.471 | 0.92 | 0.00 |
| 720 | 161.3 | 13.401 | 0.92 | 0.00 |
| 760 | 169.1 | 13.445 | 0.92 | 0.00 |
| 800 | 180.8 | 13.504 | 0.92 | 0.00 |
| 840 | 187.1 | 13.560 | 0.91 | 0.00 |
| 880 | 195.9 | 13.554 | 0.91 | 0.00 |
| 920 | 205.8 | 13.572 | 0.91 | 0.00 |
| 960 | 228.0 | 13.524 | 0.90 | 0.00 |
| 1000 | 240.5 | 13.619 | 0.89 | 0.00 |
| 1040 | 252.3 | 13.543 | 0.88 | 0.00 |
| 1080 | 258.8 | 13.600 | 0.88 | 0.00 |
| 1120 | 274.6 | 13.740 | 0.87 | 0.00 |
| 1160 | 285.7 | 13.658 | 0.86 | 0.00 |
| 1200 | 306.1 | 13.722 | 0.85 | 0.00 |
| 1240 | 308.4 | 13.639 | 0.86 | 0.00 |
| 1280 | 308.6 | 13.695 | 0.85 | 0.00 |
| 1320 | 321.4 | 13.685 | 0.85 | 0.00 |
| 1360 | 344.9 | 13.662 | 0.84 | 0.00 |
| 1400 | 354.6 | 13.765 | 0.83 | 0.00 |
| 1440 | 355.9 | 13.927 | 0.82 | 0.00 |
| 1480 | 379.7 | 13.871 | 0.82 | 0.00 |
| 1520 | 393.8 | 13.884 | 0.81 | 0.00 |
| 1560 | 398.6 | 13.736 | 0.83 | 0.00 |
| 1600 | 416.4 | 13.759 | 0.82 | 0.00 |
| 1640 | 415.9 | 13.885 | 0.81 | 0.00 |
| 1680 | 433.7 | 13.953 | 0.80 | 0.00 |
| 1720 | 446.8 | 13.810 | 0.78 | 0.00 |
| 1760 | 453.9 | 13.983 | 0.77 | 0.00 |
| 1800 | 472.3 | 14.112 | 0.76 | 0.00 |
| 1840 | 470.4 | 14.145 | 0.74 | 0.00 |
| 1880 | 487.1 | 14.130 | 0.74 | 0.01 |
| 1920 | 515.5 | 14.303 | 0.70 | 0.01 |
| 1960 | 562.7 | 14.692 | 0.64 | 0.02 |
| 2000 | 585.3 | 14.663 | 0.56 | 0.05 |
| 2040 | 620.4 | 14.965 | 0.47 | 0.07 |
| 2080 | 650.4 | 15.487 | 0.40 | 0.13 |
| 2120 | 669.1 | 15.929 | 0.26 | 0.50 |
| 2160 | 711.9 | 16.442 | 0.18 | 0.71 |
| 2200 | 765.1 | 16.844 | 0.07 | 1.94 |
| 2240 | 786.1 | 16.811 | 0.05 | 3.31 |
| 2280 | 805.5 | 17.524 | 0.02 | 5.30 |
| 2320 | 830.2 | 18.153 | 0.00 | 5.74 |
| 2360 | 833.2 | 19.037 | 0.00 | 5.85 |
| 2400 | 861.5 | 18.945 | 0.01 | 4.76 |

Read in the same way, the runs give:

| Run | Order lost (K) | Flows (K) |
| --- | --- | --- |
| 1 | 2160 | 2160 |
| 2 | 2120 | 2160 |
| 3 | 2160 | 2200 |

Over 3 independent heating runs the order was lost at 2147 ± 20 K. That error is the runs' scatter, and leaves out the potential's own. It is the standard error of the mean, or half the step between rows if that is larger.

### The crystal beside its own melt

A second copy of the box was melted, and cooled to 1520 K. That melt and the crystal were each followed there for 8 ps at zero pressure. The enthalpy is from the crystal at rest. Errors are from five blocks, and are doubled, since blocks so short are correlated.

|  | Enthalpy (meV/atom) | V (Å³/atom) |
| --- | --- | --- |
| Crystal | 417.7 ± 5.2 | 13.925 ± 0.035 |
| Melt | 555.7 ± 8.6 | 16.445 ± 0.270 |

So the heat of melting at that temperature is 555.7 − 417.7 = 138 ± 10 meV per atom, and the volume changes by 16.445/13.925 − 1 = 18%. A melt that is thick at that temperature may not have had time to settle, which those errors leave out.

A surface takes away the barrier to melting, so such a melt was stacked on a slab of the crystal 32.0 Å thick, cut across the a axis where that leaves the least dipole. That gave 1080 atoms, 51.4 Å long, with two interfaces of 311 Å². Copies settled for 4 ps at each temperature and then ran for 40 ps at zero pressure. Melting takes up heat and freezing gives it out, so the enthalpy shows which side grows. The table has it in meV per atom, from the mean of each run's first three values.

| Time (ps) | 1230 K | 1390 K | 1540 K | 1690 K | 1850 K | 2000 K |
| --- | --- | --- | --- | --- | --- | --- |
| 1 | 3.1 | 5.1 | 0.1 | 3.1 | -3.5 | -13.9 |
| 3 | 0.9 | -5.5 | -2.3 | -2.6 | 2.6 | 8.1 |
| 5 | -4.0 | 0.5 | 2.2 | -0.5 | 1.0 | 5.7 |
| 7 | -1.2 | 0.4 | -12.2 | -3.8 | 8.6 | 3.9 |
| 9 | -5.8 | 10.3 | -2.8 | 4.0 | 17.5 | 20.9 |
| 11 | -7.8 | 2.8 | -9.2 | 5.5 | 21.3 | 34.0 |
| 13 | -9.4 | 0.4 | -3.0 | 14.2 | 20.8 | 33.0 |
| 15 | -9.8 | 3.6 | -12.2 | 25.0 | 20.8 | 41.6 |
| 17 | -11.3 | -8.6 | -8.5 | 29.6 | 39.4 | 58.5 |
| 19 | -12.5 | -0.4 | -5.3 | 26.5 | 39.1 | 59.7 |
| 21 | -18.7 | -0.3 | 1.2 | 41.0 | 43.0 | 61.2 |
| 23 | -11.0 | -0.9 | -1.6 | 30.1 | 52.6 | 61.6 |
| 25 | -7.4 | 1.5 | -2.6 | 23.8 | 40.7 | 44.9 |
| 27 | -0.7 | -0.3 | -2.3 | 47.1 | 50.1 | 54.9 |
| 29 | -8.1 | 3.5 | -8.7 | 47.0 | 49.6 | 67.0 |
| 31 | -5.8 | -0.8 | -1.6 | 49.5 | 50.3 | 58.4 |
| 33 | -8.9 | 1.8 | -9.4 | 41.1 | 55.1 | 47.6 |
| 35 | -13.2 | 0.7 | -8.2 | 58.1 | 54.7 | 52.8 |
| 37 | -3.3 | 0.8 | -1.0 | 48.3 | 49.9 | 52.9 |
| 39 | -10.6 | -6.6 | 1.4 | 53.4 | 57.3 | 42.1 |

The mean of the last three values, over the heat of melting of 138 meV per atom, is the run's rise, which is about the share of the box that melted between those times. It misses what melted sooner, so it can be small in a hot run whose slab has gone. Its error is from the scatter between successive values, taken 1.6 times since they are correlated. The table also gives the share of each element's atoms in the slab that ended within 1.5 Å of where they began, and the share of the melt's atoms within 0.7 Å of the crystal's lattice, carried on beyond its faces, at the start and at the end. A run melts if its rise is over 6% and over twice its error. If instead no element kept 30% of its places, its slab counts as gone, by melting while it settled, provided that a colder run melted. Otherwise it has only left its places, as sliding would do too. It grows if half the melt ends on the lattice, or if the enthalpy fell by 6% and the share on the lattice rose by 10 points, since a cold melt also gives out heat by relaxing.

| T (K) | Rise (%) | O kept (%) | V kept (%) | Ta kept (%) | Au kept (%) | Melt on the lattice (%) | Verdict |
| --- | --- | --- | --- | --- | --- | --- | --- |
| 1230 | -7 ± 3 | 97 | 99 | 99 | 89 | 6 to 6 | steady |
| 1390 | -1 ± 4 | 90 | 88 | 97 | 67 | 7 to 4 | steady |
| 1540 | -2 ± 4 | 81 | 83 | 90 | 56 | 4 to 4 | steady |
| 1690 | 39 ± 6 | 43 | 51 | 54 | 15 | 5 to 5 | melts |
| 1850 | 39 ± 4 | 12 | 22 | 19 | 3 | 5 to 4 | melts |
| 2000 | 36 ± 7 | 1 | 0 | 1 | 0 | 6 to 5 | melts |

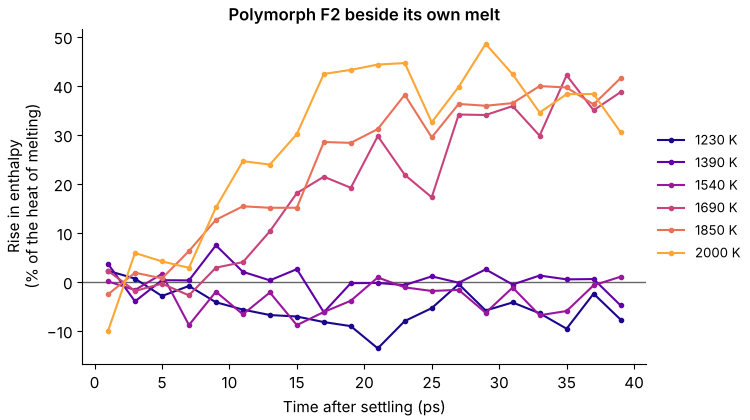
The enthalpy of a box of polymorph F2 and its melt against time, at 6 temperatures, from each run's start and as a share of the heat of melting. A rising line is melting, and a falling one is growth or a relaxing melt. A level line is a slab that neither melts nor grows, or one that has already gone.

Beside its own melt it melted from 1690 K, and at 1540 K did not clearly melt in 40 ps. It was never seen to grow, so the melting point may be well below 1690 K, and below runs in which the slab stood. A complex crystal grows far more slowly than it melts, and a slab this thin can melt a little below the bulk. This is melting to a liquid of the same composition, and a real sample may first split into other compounds, which takes longer than any of these runs.

### Runs at fixed temperatures

Independent runs began from the crystal at rest. Each settled for 10 ps and was measured for 20 ps at zero pressure, and then ran for 20 ps in its mean cell with a weak thermostat, so that the vibrations are undisturbed. The temperatures were chosen from the runs above. The enthalpy is measured from the crystal at rest, and errors are from five blocks.

| T set (K) | T found (K) | Enthalpy (meV/atom) | V (Å³/atom) | a (Å) | b (Å) | c (Å) | α (°) | β (°) | γ (°) |
| --- | --- | --- | --- | --- | --- | --- | --- | --- | --- |
| 300 | 302 | 79.0 ± 0.3 | 13.346 ± 0.011 | 5.338 ± 0.007 | 5.792 ± 0.002 | 9.318 ± 0.003 | 108.08 ± 0.04 | 102.29 ± 0.04 | 90.01 ± 0.05 |
| 600 | 604 | 158.8 ± 0.3 | 13.417 ± 0.009 | 5.348 ± 0.005 | 5.803 ± 0.003 | 9.334 ± 0.008 | 108.15 ± 0.13 | 102.24 ± 0.10 | 89.98 ± 0.07 |
| 925 | 928 | 246.9 ± 2.1 | 13.574 ± 0.010 | 5.412 ± 0.010 | 5.803 ± 0.006 | 9.349 ± 0.006 | 108.31 ± 0.22 | 102.44 ± 0.12 | 89.89 ± 0.07 |
| 1250 | 1235 | 332.9 ± 0.9 | 13.741 ± 0.029 | 5.464 ± 0.017 | 5.806 ± 0.009 | 9.353 ± 0.011 | 108.21 ± 0.09 | 102.07 ± 0.26 | 90.19 ± 0.11 |
| 1550 | 1539 | 421.9 ± 1.6 | 13.901 ± 0.025 | 5.518 ± 0.016 | 5.819 ± 0.005 | 9.345 ± 0.006 | 108.27 ± 0.15 | 101.90 ± 0.13 | 90.13 ± 0.11 |

A run that is still changing shows a drift. These are successive tenths of each measured stretch, as the enthalpy in meV per atom and V in Å³ per atom.

| Tenth | 300 K | 600 K | 925 K | 1250 K | 1550 K |
| --- | --- | --- | --- | --- | --- |
| 1 | 80.0, 13.317 | 157.7, 13.397 | 235.6, 13.523 | 333.5, 13.812 | 422.5, 14.026 |
| 2 | 77.6, 13.297 | 161.2, 13.380 | 246.8, 13.563 | 331.1, 13.823 | 423.3, 13.930 |
| 3 | 78.3, 13.319 | 160.7, 13.417 | 247.0, 13.642 | 332.4, 13.705 | 415.0, 13.938 |
| 4 | 79.0, 13.368 | 156.0, 13.415 | 249.4, 13.571 | 326.7, 13.643 | 420.8, 13.840 |
| 5 | 79.0, 13.369 | 156.5, 13.454 | 245.5, 13.579 | 335.9, 13.697 | 411.9, 13.845 |
| 6 | 77.6, 13.373 | 162.7, 13.435 | 239.9, 13.565 | 333.3, 13.725 | 425.2, 13.892 |
| 7 | 79.2, 13.351 | 159.8, 13.398 | 251.6, 13.531 | 334.6, 13.685 | 426.7, 13.782 |
| 8 | 78.9, 13.347 | 158.3, 13.459 | 252.6, 13.631 | 333.4, 13.716 | 427.1, 13.886 |
| 9 | 80.8, 13.382 | 159.0, 13.389 | 249.5, 13.577 | 336.5, 13.784 | 426.4, 13.998 |
| 10 | 79.3, 13.340 | 156.5, 13.426 | 250.9, 13.555 | 331.8, 13.818 | 419.8, 13.875 |

Straight lines were put through the runs at 300, 600, 925 and 1250 K. They take the two coldest runs, and further ones for as long as the framework stands, no element diffuses and the relaxed frame stays within 3 meV per atom of the coldest's (below). A line's slope is Σ (T − T̄) y / Σ (T − T̄)², where T is the temperature found and Σ (T − T̄)² = 487739 K². With y = ln V, the volume's expansion is 15.479/487739 = 32 ± 4 × 10⁻⁶/K. The same for a, b and c gives 26 ± 5, 2 ± 2 and 4 ± 1 × 10⁻⁶/K. With y the enthalpy in meV, the heat capacity is 132740/487739 = 0.2722 meV/K per atom, or 3.16 ± 0.03 k. The errors are from the blocks' errors, or from the points' scatter about the line where that is larger. These are means over that range with classical nuclei, and a classical harmonic crystal has exactly 3 k.

### Whether it survives

The last frame of each run was relaxed at 0 K, cell and all. A crystal that only vibrated returns to its starting energy, one that gathered defects ends above it, and an end below it is a lower structure or distortion that this box can hold. The framework counts as standing if the order's mean over the atoms is over 0.2 and some element's is over 0.3.

| T (K) | O order | V order | Ta order | Au order | Mean order | Relaxed energy (meV/atom) | Relaxed V (Å³/atom) | Atoms off their sites |
| --- | --- | --- | --- | --- | --- | --- | --- | --- |
| 300 | 0.95 | 0.99 | 0.99 | 0.98 | 0.97 | 0.0 | 13.231 | 0 |
| 600 | 0.91 | 0.98 | 0.98 | 0.96 | 0.93 | 0.0 | 13.231 | 0 |
| 925 | 0.86 | 0.97 | 0.97 | 0.93 | 0.89 | 0.0 | 13.232 | 0 |
| 1250 | 0.80 | 0.95 | 0.96 | 0.90 | 0.85 | 0.0 | 13.231 | 0 |
| 1550 | 0.74 | 0.92 | 0.94 | 0.86 | 0.80 | 3.3 | 13.219 | 1 V |

The framework stood for 50 ps at 300, 600, 925, 1250 and 1550 K. Relaxed at 0 K, the last frame from 300, 600, 925 and 1250 K returned to the starting structure. That from 1550 K ended 3.3 meV per atom above the starting structure, with 1 atom more than 0.7 Å from any starting site of its element. No element's own diffusion was resolved while the framework stood.

### Thermal motion

The atoms' paths were followed over the last 40 ps of each run.

The mean squared displacement of O, in Å²:

| Time (ps) | 300 K | 600 K | 925 K | 1250 K | 1550 K |
| --- | --- | --- | --- | --- | --- |
| 0.05 | 0.041 | 0.082 | 0.130 | 0.180 | 0.227 |
| 0.10 | 0.046 | 0.092 | 0.150 | 0.211 | 0.279 |
| 0.15 | 0.045 | 0.090 | 0.150 | 0.212 | 0.288 |
| 0.25 | 0.055 | 0.108 | 0.176 | 0.245 | 0.332 |
| 0.45 | 0.043 | 0.087 | 0.147 | 0.214 | 0.314 |
| 0.75 | 0.044 | 0.087 | 0.144 | 0.208 | 0.290 |
| 1.35 | 0.046 | 0.094 | 0.158 | 0.221 | 0.304 |
| 2.30 | 0.045 | 0.089 | 0.151 | 0.214 | 0.295 |
| 4.00 | 0.044 | 0.091 | 0.153 | 0.216 | 0.291 |
| 6.00 | 0.044 | 0.089 | 0.151 | 0.212 | 0.287 |
| 8.00 | 0.045 | 0.091 | 0.147 | 0.214 | 0.292 |
| 10.00 | 0.045 | 0.086 | 0.150 | 0.212 | 0.297 |
| 12.00 | 0.045 | 0.087 | 0.150 | 0.208 | 0.297 |
| 14.00 | 0.042 | 0.087 | 0.147 | 0.215 | 0.300 |
| 16.00 | 0.042 | 0.092 | 0.152 | 0.204 | 0.295 |

The mean squared displacement of V, in Å²:

| Time (ps) | 300 K | 600 K | 925 K | 1250 K | 1550 K |
| --- | --- | --- | --- | --- | --- |
| 0.05 | 0.017 | 0.036 | 0.055 | 0.075 | 0.093 |
| 0.10 | 0.029 | 0.060 | 0.095 | 0.134 | 0.172 |
| 0.15 | 0.025 | 0.053 | 0.089 | 0.127 | 0.174 |
| 0.25 | 0.033 | 0.065 | 0.106 | 0.144 | 0.198 |
| 0.45 | 0.024 | 0.048 | 0.081 | 0.119 | 0.185 |
| 0.75 | 0.025 | 0.049 | 0.081 | 0.119 | 0.170 |
| 1.35 | 0.026 | 0.056 | 0.093 | 0.130 | 0.183 |
| 2.30 | 0.026 | 0.052 | 0.087 | 0.124 | 0.176 |
| 4.00 | 0.025 | 0.053 | 0.090 | 0.121 | 0.176 |
| 6.00 | 0.025 | 0.053 | 0.087 | 0.123 | 0.181 |
| 8.00 | 0.025 | 0.053 | 0.087 | 0.115 | 0.184 |
| 10.00 | 0.025 | 0.051 | 0.086 | 0.122 | 0.194 |
| 12.00 | 0.026 | 0.049 | 0.087 | 0.114 | 0.197 |
| 14.00 | 0.024 | 0.052 | 0.085 | 0.118 | 0.210 |
| 16.00 | 0.023 | 0.052 | 0.088 | 0.106 | 0.211 |

The mean squared displacement of Ta, in Å²:

| Time (ps) | 300 K | 600 K | 925 K | 1250 K | 1550 K |
| --- | --- | --- | --- | --- | --- |
| 0.05 | 0.008 | 0.016 | 0.025 | 0.034 | 0.044 |
| 0.10 | 0.020 | 0.039 | 0.063 | 0.086 | 0.113 |
| 0.15 | 0.027 | 0.053 | 0.088 | 0.121 | 0.163 |
| 0.25 | 0.033 | 0.063 | 0.107 | 0.153 | 0.215 |
| 0.45 | 0.022 | 0.043 | 0.074 | 0.110 | 0.173 |
| 0.75 | 0.024 | 0.045 | 0.074 | 0.112 | 0.161 |
| 1.35 | 0.023 | 0.046 | 0.082 | 0.118 | 0.167 |
| 2.30 | 0.022 | 0.045 | 0.077 | 0.110 | 0.155 |
| 4.00 | 0.021 | 0.045 | 0.080 | 0.114 | 0.158 |
| 6.00 | 0.021 | 0.046 | 0.078 | 0.111 | 0.146 |
| 8.00 | 0.023 | 0.046 | 0.078 | 0.109 | 0.159 |
| 10.00 | 0.023 | 0.044 | 0.073 | 0.111 | 0.165 |
| 12.00 | 0.023 | 0.043 | 0.079 | 0.106 | 0.157 |
| 14.00 | 0.021 | 0.042 | 0.074 | 0.120 | 0.158 |
| 16.00 | 0.021 | 0.050 | 0.078 | 0.108 | 0.168 |

The mean squared displacement of Au, in Å²:

| Time (ps) | 300 K | 600 K | 925 K | 1250 K | 1550 K |
| --- | --- | --- | --- | --- | --- |
| 0.05 | 0.009 | 0.017 | 0.029 | 0.036 | 0.046 |
| 0.10 | 0.029 | 0.056 | 0.094 | 0.118 | 0.152 |
| 0.15 | 0.048 | 0.094 | 0.160 | 0.203 | 0.267 |
| 0.25 | 0.059 | 0.117 | 0.212 | 0.281 | 0.393 |
| 0.45 | 0.034 | 0.067 | 0.138 | 0.193 | 0.313 |
| 0.75 | 0.038 | 0.074 | 0.131 | 0.178 | 0.267 |
| 1.35 | 0.039 | 0.078 | 0.151 | 0.197 | 0.306 |
| 2.30 | 0.036 | 0.071 | 0.137 | 0.194 | 0.292 |
| 4.00 | 0.036 | 0.074 | 0.142 | 0.190 | 0.284 |
| 6.00 | 0.038 | 0.073 | 0.139 | 0.182 | 0.296 |
| 8.00 | 0.034 | 0.074 | 0.132 | 0.188 | 0.288 |
| 10.00 | 0.035 | 0.072 | 0.140 | 0.191 | 0.291 |
| 12.00 | 0.036 | 0.072 | 0.141 | 0.169 | 0.291 |
| 14.00 | 0.037 | 0.071 | 0.130 | 0.184 | 0.275 |
| 16.00 | 0.034 | 0.074 | 0.145 | 0.179 | 0.282 |

U is the variance of an atom's position along one direction, for the atoms that kept to one site, with their mean position over each picosecond within 1 Å of it, and B = 8π²U is the thermal factor that diffraction would measure. Their errors are from the scatter among copies of one site, and from how far the run was off its temperature, and are doubled, since the copies don't move independently. The counts and the furthest move compare an atom's mean position in the last picosecond with that in the first, so they leave out vibration and fast turning. D is a sixth of the slope of the mean squared displacement, between a tenth and four tenths of the run. It is resolved if it's over three times its error, from resampling the atoms, and ten atoms went beyond 2 Å, or if it's over twice its error and five went beyond 6 Å. The element then diffuses if two went beyond 6 Å, and otherwise D is an upper limit. Short of that, it changes place if any atom went beyond 2 Å, and strays if over a quarter of its atoms didn't keep to one site. Otherwise it vibrates, off its site if half its atoms ended over 0.5 Å from any.

| T (K) | Element | Atoms | Kept one site | Median from a site (Å) | U (Å²) | B (Å²) | Over 2 Å | Over 6 Å | Furthest (Å) | D (cm²/s) | Verdict |
| --- | --- | --- | --- | --- | --- | --- | --- | --- | --- | --- | --- |
| 300 | O | 216 | 216 | 0.02 | 0.0074 ± 0.0001 | 0.59 ± 0.01 | 0 | 0 | 0.1 | not resolved | vibrates |
| 300 | V | 36 | 36 | 0.01 | 0.0042 ± 0.0001 | 0.33 ± 0.01 | 0 | 0 | 0.0 | not resolved | vibrates |
| 300 | Ta | 36 | 36 | 0.01 | 0.0038 ± 0.0001 | 0.30 ± 0.01 | 0 | 0 | 0.0 | not resolved | vibrates |
| 300 | Au | 72 | 72 | 0.02 | 0.0062 ± 0.0001 | 0.49 ± 0.01 | 0 | 0 | 0.1 | not resolved | vibrates |
| 600 | O | 216 | 216 | 0.03 | 0.0149 ± 0.0002 | 1.17 ± 0.02 | 0 | 0 | 0.1 | not resolved | vibrates |
| 600 | V | 36 | 36 | 0.02 | 0.0086 ± 0.0002 | 0.68 ± 0.01 | 0 | 0 | 0.1 | not resolved | vibrates |
| 600 | Ta | 36 | 36 | 0.02 | 0.0074 ± 0.0002 | 0.58 ± 0.01 | 0 | 0 | 0.1 | not resolved | vibrates |
| 600 | Au | 72 | 72 | 0.03 | 0.0125 ± 0.0003 | 0.98 ± 0.02 | 0 | 0 | 0.1 | not resolved | vibrates |
| 925 | O | 216 | 216 | 0.04 | 0.0247 ± 0.0002 | 1.95 ± 0.02 | 0 | 0 | 0.1 | not resolved | vibrates |
| 925 | V | 36 | 36 | 0.03 | 0.0142 ± 0.0002 | 1.12 ± 0.02 | 0 | 0 | 0.1 | not resolved | vibrates |
| 925 | Ta | 36 | 36 | 0.03 | 0.0124 ± 0.0003 | 0.98 ± 0.02 | 0 | 0 | 0.1 | not resolved | vibrates |
| 925 | Au | 72 | 72 | 0.05 | 0.0231 ± 0.0005 | 1.83 ± 0.04 | 0 | 0 | 0.1 | not resolved | vibrates |
| 1250 | O | 216 | 216 | 0.06 | 0.0352 ± 0.0008 | 2.78 ± 0.07 | 0 | 0 | 0.2 | not resolved | vibrates |
| 1250 | V | 36 | 36 | 0.04 | 0.0203 ± 0.0006 | 1.60 ± 0.05 | 0 | 0 | 0.1 | not resolved | vibrates |
| 1250 | Ta | 36 | 36 | 0.03 | 0.0179 ± 0.0005 | 1.42 ± 0.04 | 0 | 0 | 0.1 | not resolved | vibrates |
| 1250 | Au | 72 | 72 | 0.05 | 0.0313 ± 0.0010 | 2.47 ± 0.08 | 0 | 0 | 0.2 | not resolved | vibrates |
| 1550 | O | 216 | 216 | 0.09 | 0.0493 ± 0.0008 | 3.89 ± 0.06 | 0 | 0 | 0.4 | not resolved | vibrates |
| 1550 | V | 36 | 35 | 0.06 | 0.0288 ± 0.0006 | 2.27 ± 0.05 | 0 | 0 | 1.4 | not resolved | vibrates |
| 1550 | Ta | 36 | 36 | 0.06 | 0.0265 ± 0.0008 | 2.09 ± 0.06 | 0 | 0 | 0.3 | not resolved | vibrates |
| 1550 | Au | 72 | 69 | 0.08 | 0.0467 ± 0.0013 | 3.68 ± 0.10 | 0 | 0 | 0.3 | not resolved | vibrates |

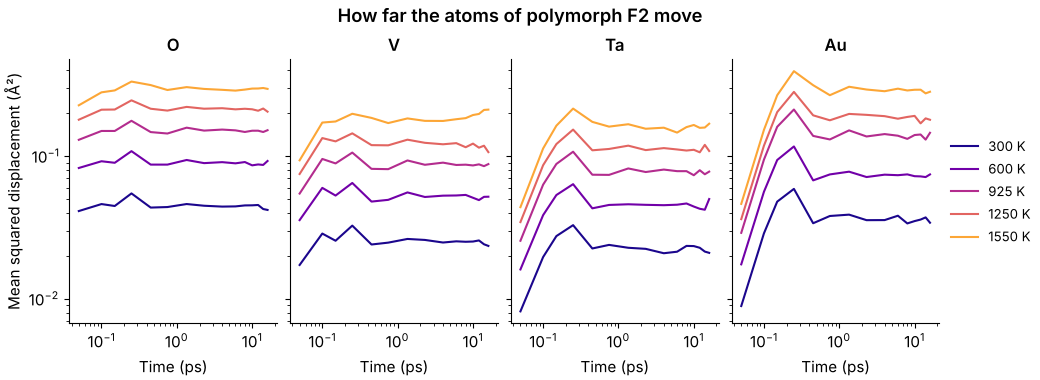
Each element's mean squared displacement against time in polymorph F2, with no defects put in. A level line is bounded motion, such as vibration or a group's turning, and one that keeps rising is hopping, diffusion or the sliding of layers or chains.

### Radial distributions

g(r) is the density of one element's atoms at a distance r from another's, over their mean density. It was gathered in the mean cell in steps of 0.05 Å, and is printed in steps of 0.1 Å from the first that isn't empty.

At 300 K:

| r (Å) | O–O | O–V | O–Ta | O–Au | V–V | V–Ta | V–Au | Ta–Ta | Ta–Au | Au–Au |
| --- | --- | --- | --- | --- | --- | --- | --- | --- | --- | --- |
| 1.55 | 0 | 0.11 | 0 | 0 | 0 | 0 | 0 | 0 | 0 | 0 |
| 1.65 | 0 | 10.63 | 0 | 0 | 0 | 0 | 0 | 0 | 0 | 0 |
| 1.75 | 0 | 7.54 | 2.72 | 0 | 0 | 0 | 0 | 0 | 0 | 0 |
| 1.85 | 0 | 5.23 | 6.33 | 0.06 | 0 | 0 | 0 | 0 | 0 | 0 |
| 1.95 | 0 | 0.09 | 5.90 | 2.58 | 0 | 0 | 0 | 0 | 0 | 0 |
| 2.05 | 0 | 0 | 2.99 | 3.58 | 0 | 0 | 0 | 0 | 0 | 0 |
| 2.15 | 0 | 0 | 6.53 | 1.96 | 0 | 0 | 0 | 0 | 0 | 0 |
| 2.25 | 0 | 0 | 2.04 | 0.24 | 0 | 0 | 0 | 0 | 0 | 0 |
| 2.35 | 0 | 0 | 0.14 | 0.01 | 0 | 0 | 0 | 0 | 0 | 0 |
| 2.45 | 0.02 | 0 | 0 | 0 | 0 | 0 | 0 | 0 | 0 | 0 |
| 2.55 | 0.33 | 0 | 0 | 0 | 0 | 0 | 0 | 0 | 0 | 0 |
| 2.65 | 1.54 | 0 | 0 | 0 | 0 | 0 | 0 | 0 | 0 | 0.09 |
| 2.75 | 3.87 | 0 | 0 | 0 | 0 | 0 | 0 | 0 | 0 | 1.74 |
| 2.85 | 5.77 | 0 | 0 | 0 | 0 | 0 | 0 | 0 | 0 | 7.44 |
| 2.95 | 3.63 | 0 | 0 | 0 | 0 | 0 | 0.23 | 0 | 0 | 10.93 |
| 3.05 | 1.62 | 0.02 | 0 | 0.03 | 0 | 0 | 3.06 | 0 | 0 | 9.34 |
| 3.15 | 1.22 | 0.23 | 0.01 | 0.19 | 0 | 0 | 7.93 | 0 | 0 | 4.76 |
| 3.25 | 1.23 | 1.11 | 0.09 | 0.58 | 0 | 0.04 | 4.20 | 0 | 0 | 1.23 |
| 3.35 | 0.85 | 2.43 | 0.45 | 1.27 | 0 | 1.59 | 0.50 | 0 | 0 | 0.18 |
| 3.45 | 0.40 | 3.05 | 1.01 | 2.34 | 0 | 6.90 | 0.02 | 0 | 0.13 | 0.01 |
| 3.55 | 0.12 | 2.59 | 1.42 | 3.40 | 0 | 11.34 | 0 | 0 | 2.40 | 0 |
| 3.65 | 0.02 | 1.56 | 1.71 | 3.46 | 0 | 5.14 | 0 | 0.01 | 5.58 | 0 |
| 3.75 | 0.04 | 0.92 | 1.67 | 2.62 | 0 | 0.49 | 0 | 4.21 | 3.10 | 0 |
| 3.85 | 0.31 | 0.59 | 1.10 | 1.54 | 0 | 0 | 0 | 9.77 | 0.62 | 0 |
| 3.95 | 0.99 | 0.30 | 0.42 | 0.64 | 0 | 0.01 | 0.02 | 0.54 | 0.02 | 0 |
| 4.05 | 1.23 | 0.16 | 0.14 | 0.18 | 0 | 0.19 | 0.22 | 0 | 0 | 0 |
| 4.15 | 0.98 | 0.51 | 0.44 | 0.03 | 0.03 | 1.33 | 1.06 | 0 | 0 | 0 |
| 4.25 | 0.67 | 1.20 | 1.38 | 0 | 0.67 | 2.79 | 2.20 | 0 | 0 | 0 |
| 4.35 | 0.29 | 1.68 | 2.16 | 0.04 | 3.36 | 4.15 | 2.24 | 0 | 0.05 | 0 |
| 4.45 | 0.09 | 1.79 | 2.51 | 0.32 | 4.67 | 5.14 | 1.53 | 0 | 0.44 | 0 |
| 4.55 | 0.13 | 1.14 | 2.89 | 1.18 | 1.88 | 2.58 | 0.88 | 0 | 1.45 | 0 |
| 4.65 | 0.36 | 0.71 | 2.77 | 1.85 | 0.23 | 0.37 | 0.26 | 0 | 1.87 | 0 |
| 4.75 | 0.89 | 0.56 | 1.85 | 1.18 | 0 | 0.01 | 0.05 | 0 | 1.14 | 0.03 |
| 4.85 | 1.59 | 0.40 | 0.68 | 0.30 | 0 | 0 | 0.01 | 0 | 0.83 | 0.29 |
| 4.95 | 2.26 | 0.71 | 0.41 | 0.05 | 0 | 0 | 0.20 | 0 | 0.78 | 1.28 |
| 5.05 | 2.48 | 1.22 | 0.47 | 0.06 | 0.04 | 0 | 0.93 | 0.02 | 0.43 | 2.61 |
| 5.15 | 2.25 | 1.21 | 0.33 | 0.24 | 0.58 | 0 | 2.29 | 0.44 | 0.15 | 3.05 |
| 5.25 | 1.82 | 1.43 | 0.11 | 0.64 | 2.06 | 0 | 3.16 | 2.23 | 0.24 | 2.11 |
| 5.35 | 1.23 | 1.53 | 0.03 | 1.37 | 2.92 | 0 | 3.12 | 4.31 | 1.12 | 1.39 |
| 5.45 | 0.76 | 1.02 | 0.23 | 2.16 | 1.68 | 0 | 1.47 | 4.94 | 2.51 | 0.81 |
| 5.55 | 0.63 | 0.63 | 0.73 | 2.27 | 1.63 | 0 | 0.29 | 2.30 | 3.29 | 0.34 |
| 5.65 | 0.69 | 0.54 | 0.57 | 1.61 | 2.32 | 0 | 0.02 | 0.90 | 2.52 | 0.49 |
| 5.75 | 0.69 | 0.64 | 0.30 | 0.98 | 3.01 | 0 | 0 | 2.83 | 1.62 | 1.27 |
| 5.85 | 0.57 | 1.02 | 0.63 | 0.63 | 2.28 | 0 | 0 | 2.54 | 0.68 | 1.41 |
| 5.95 | 0.47 | 1.38 | 1.09 | 0.65 | 0.60 | 0 | 0.04 | 0.37 | 0.98 | 1.53 |

At 600 K:

| r (Å) | O–O | O–V | O–Ta | O–Au | V–V | V–Ta | V–Au | Ta–Ta | Ta–Au | Au–Au |
| --- | --- | --- | --- | --- | --- | --- | --- | --- | --- | --- |
| 1.55 | 0 | 0.37 | 0 | 0 | 0 | 0 | 0 | 0 | 0 | 0 |
| 1.65 | 0 | 9.50 | 0.01 | 0 | 0 | 0 | 0 | 0 | 0 | 0 |
| 1.75 | 0 | 8.19 | 2.51 | 0 | 0 | 0 | 0 | 0 | 0 | 0 |
| 1.85 | 0 | 5.05 | 6.55 | 0.17 | 0 | 0 | 0 | 0 | 0 | 0 |
| 1.95 | 0 | 0.53 | 5.76 | 2.41 | 0 | 0 | 0 | 0 | 0 | 0 |
| 2.05 | 0 | 0.01 | 3.88 | 3.29 | 0 | 0 | 0 | 0 | 0 | 0 |
| 2.15 | 0 | 0 | 4.84 | 1.85 | 0 | 0 | 0 | 0 | 0 | 0 |
| 2.25 | 0 | 0 | 2.49 | 0.56 | 0 | 0 | 0 | 0 | 0 | 0 |
| 2.35 | 0.01 | 0 | 0.51 | 0.10 | 0 | 0 | 0 | 0 | 0 | 0 |
| 2.45 | 0.12 | 0 | 0.09 | 0.02 | 0 | 0 | 0 | 0 | 0 | 0 |
| 2.55 | 0.68 | 0 | 0 | 0 | 0 | 0 | 0 | 0 | 0 | 0.03 |
| 2.65 | 1.92 | 0 | 0.01 | 0 | 0 | 0 | 0 | 0 | 0 | 0.53 |
| 2.75 | 3.70 | 0 | 0 | 0 | 0 | 0 | 0 | 0 | 0 | 3.03 |
| 2.85 | 4.60 | 0 | 0 | 0.01 | 0 | 0 | 0.12 | 0 | 0 | 7.10 |
| 2.95 | 3.55 | 0.03 | 0 | 0.02 | 0 | 0 | 0.95 | 0 | 0 | 9.36 |
| 3.05 | 2.10 | 0.15 | 0.01 | 0.10 | 0 | 0 | 3.27 | 0 | 0 | 7.81 |
| 3.15 | 1.32 | 0.52 | 0.05 | 0.32 | 0 | 0.02 | 5.72 | 0 | 0 | 4.65 |
| 3.25 | 1.02 | 1.25 | 0.21 | 0.71 | 0 | 0.23 | 4.27 | 0 | 0 | 2.24 |
| 3.35 | 0.79 | 2.08 | 0.56 | 1.37 | 0 | 2.23 | 1.38 | 0 | 0.06 | 0.82 |
| 3.45 | 0.50 | 2.54 | 0.90 | 2.21 | 0 | 6.63 | 0.25 | 0 | 0.57 | 0.19 |
| 3.55 | 0.26 | 2.31 | 1.30 | 2.91 | 0 | 8.83 | 0.01 | 0 | 2.52 | 0.03 |
| 3.65 | 0.12 | 1.78 | 1.55 | 3.04 | 0 | 5.83 | 0 | 0.19 | 4.25 | 0 |
| 3.75 | 0.15 | 1.04 | 1.39 | 2.52 | 0 | 1.55 | 0 | 4.55 | 3.03 | 0 |
| 3.85 | 0.44 | 0.63 | 1.10 | 1.67 | 0 | 0.18 | 0.01 | 8.27 | 1.16 | 0 |
| 3.95 | 0.91 | 0.40 | 0.67 | 0.89 | 0 | 0.11 | 0.09 | 1.50 | 0.27 | 0 |
| 4.05 | 1.06 | 0.36 | 0.48 | 0.36 | 0.01 | 0.48 | 0.46 | 0.07 | 0.02 | 0 |
| 4.15 | 0.84 | 0.67 | 0.68 | 0.12 | 0.21 | 1.45 | 1.17 | 0 | 0.01 | 0 |
| 4.25 | 0.60 | 1.13 | 1.32 | 0.06 | 1.26 | 2.67 | 1.79 | 0 | 0.06 | 0 |
| 4.35 | 0.39 | 1.51 | 1.99 | 0.15 | 2.67 | 3.65 | 1.90 | 0 | 0.19 | 0 |
| 4.45 | 0.23 | 1.55 | 2.39 | 0.47 | 3.49 | 4.19 | 1.48 | 0 | 0.63 | 0 |
| 4.55 | 0.27 | 1.21 | 2.64 | 1.05 | 2.35 | 2.94 | 0.96 | 0 | 1.20 | 0 |
| 4.65 | 0.51 | 0.77 | 2.55 | 1.40 | 0.73 | 0.95 | 0.42 | 0 | 1.44 | 0.03 |
| 4.75 | 0.96 | 0.56 | 1.77 | 1.10 | 0.11 | 0.17 | 0.15 | 0 | 1.20 | 0.15 |
| 4.85 | 1.54 | 0.53 | 1.05 | 0.54 | 0.03 | 0.02 | 0.13 | 0 | 0.92 | 0.57 |
| 4.95 | 1.97 | 0.79 | 0.55 | 0.21 | 0.02 | 0 | 0.40 | 0.03 | 0.72 | 1.34 |
| 5.05 | 2.17 | 1.03 | 0.41 | 0.18 | 0.20 | 0 | 1.08 | 0.18 | 0.49 | 2.21 |
| 5.15 | 2.12 | 1.22 | 0.29 | 0.35 | 0.78 | 0 | 2.04 | 0.89 | 0.35 | 2.57 |
| 5.25 | 1.79 | 1.40 | 0.19 | 0.73 | 1.83 | 0 | 2.75 | 2.09 | 0.55 | 2.09 |
| 5.35 | 1.36 | 1.41 | 0.13 | 1.27 | 2.29 | 0 | 2.60 | 3.55 | 1.24 | 1.42 |
| 5.45 | 0.94 | 1.07 | 0.27 | 1.82 | 1.87 | 0 | 1.67 | 3.86 | 2.16 | 0.86 |
| 5.55 | 0.76 | 0.73 | 0.54 | 1.97 | 2.03 | 0 | 0.65 | 2.89 | 2.73 | 0.65 |
| 5.65 | 0.70 | 0.63 | 0.55 | 1.59 | 2.25 | 0 | 0.19 | 1.84 | 2.35 | 0.79 |
| 5.75 | 0.66 | 0.75 | 0.50 | 1.13 | 2.54 | 0 | 0.02 | 2.38 | 1.71 | 1.07 |
| 5.85 | 0.58 | 1.03 | 0.75 | 0.88 | 2.16 | 0 | 0.02 | 2.14 | 1.19 | 1.37 |
| 5.95 | 0.49 | 1.27 | 1.09 | 0.91 | 1.00 | 0 | 0.11 | 0.89 | 1.21 | 1.57 |

At 925 K:

| r (Å) | O–O | O–V | O–Ta | O–Au | V–V | V–Ta | V–Au | Ta–Ta | Ta–Au | Au–Au |
| --- | --- | --- | --- | --- | --- | --- | --- | --- | --- | --- |
| 1.55 | 0 | 1.13 | 0 | 0 | 0 | 0 | 0 | 0 | 0 | 0 |
| 1.65 | 0 | 8.37 | 0.05 | 0 | 0 | 0 | 0 | 0 | 0 | 0 |
| 1.75 | 0 | 8.30 | 2.65 | 0 | 0 | 0 | 0 | 0 | 0 | 0 |
| 1.85 | 0 | 4.90 | 6.37 | 0.37 | 0 | 0 | 0 | 0 | 0 | 0 |
| 1.95 | 0 | 1.04 | 5.72 | 2.30 | 0 | 0 | 0 | 0 | 0 | 0 |
| 2.05 | 0 | 0.09 | 4.42 | 3.01 | 0 | 0 | 0 | 0 | 0 | 0 |
| 2.15 | 0 | 0 | 4.04 | 1.70 | 0 | 0 | 0 | 0 | 0 | 0 |
| 2.25 | 0.01 | 0 | 2.30 | 0.72 | 0 | 0 | 0 | 0 | 0 | 0 |
| 2.35 | 0.05 | 0 | 0.91 | 0.22 | 0 | 0 | 0 | 0 | 0 | 0 |
| 2.45 | 0.30 | 0 | 0.28 | 0.07 | 0 | 0 | 0 | 0 | 0 | 0 |
| 2.55 | 1.00 | 0 | 0.08 | 0.02 | 0 | 0 | 0 | 0 | 0 | 0.20 |
| 2.65 | 2.17 | 0 | 0.01 | 0.01 | 0 | 0 | 0 | 0 | 0 | 1.47 |
| 2.75 | 3.37 | 0.01 | 0 | 0.01 | 0 | 0 | 0.06 | 0 | 0 | 3.69 |
| 2.85 | 3.84 | 0.03 | 0 | 0.03 | 0 | 0 | 0.36 | 0 | 0 | 6.35 |
| 2.95 | 3.27 | 0.11 | 0.01 | 0.09 | 0 | 0 | 1.22 | 0 | 0 | 7.22 |
| 3.05 | 2.22 | 0.29 | 0.05 | 0.24 | 0 | 0 | 3.16 | 0 | 0 | 6.47 |
| 3.15 | 1.39 | 0.64 | 0.13 | 0.50 | 0 | 0.05 | 4.50 | 0 | 0.01 | 4.80 |
| 3.25 | 0.99 | 1.20 | 0.27 | 0.88 | 0 | 0.74 | 3.79 | 0 | 0.03 | 2.90 |
| 3.35 | 0.78 | 1.90 | 0.50 | 1.42 | 0 | 2.41 | 2.09 | 0 | 0.22 | 1.53 |
| 3.45 | 0.60 | 2.10 | 0.80 | 1.98 | 0 | 5.39 | 0.70 | 0 | 0.97 | 0.77 |
| 3.55 | 0.40 | 2.03 | 1.10 | 2.41 | 0 | 7.89 | 0.15 | 0.01 | 2.35 | 0.25 |
| 3.65 | 0.29 | 1.63 | 1.23 | 2.48 | 0 | 5.82 | 0.02 | 0.61 | 3.42 | 0.09 |
| 3.75 | 0.33 | 1.17 | 1.31 | 2.26 | 0 | 2.54 | 0.02 | 4.32 | 2.82 | 0.05 |
| 3.85 | 0.55 | 0.76 | 1.15 | 1.75 | 0.01 | 0.73 | 0.08 | 6.97 | 1.38 | 0.01 |
| 3.95 | 0.82 | 0.59 | 0.90 | 1.12 | 0.05 | 0.31 | 0.23 | 2.56 | 0.58 | 0 |
| 4.05 | 0.89 | 0.65 | 0.70 | 0.64 | 0.14 | 0.66 | 0.59 | 0.23 | 0.17 | 0 |
| 4.15 | 0.74 | 0.82 | 0.94 | 0.34 | 0.59 | 1.36 | 1.13 | 0 | 0.09 | 0 |
| 4.25 | 0.57 | 1.15 | 1.29 | 0.23 | 1.43 | 2.25 | 1.41 | 0 | 0.17 | 0 |
| 4.35 | 0.45 | 1.35 | 1.83 | 0.31 | 2.52 | 3.13 | 1.51 | 0 | 0.30 | 0 |
| 4.45 | 0.40 | 1.29 | 2.21 | 0.60 | 2.86 | 3.56 | 1.38 | 0 | 0.71 | 0.01 |
| 4.55 | 0.46 | 1.15 | 2.48 | 0.96 | 2.17 | 2.82 | 1.00 | 0 | 0.99 | 0.04 |
| 4.65 | 0.67 | 0.85 | 2.28 | 1.10 | 0.89 | 1.67 | 0.61 | 0 | 1.14 | 0.10 |
| 4.75 | 1.01 | 0.64 | 1.78 | 0.96 | 0.29 | 0.66 | 0.38 | 0.01 | 1.10 | 0.34 |
| 4.85 | 1.39 | 0.68 | 1.21 | 0.63 | 0.07 | 0.21 | 0.33 | 0.01 | 0.91 | 0.76 |
| 4.95 | 1.70 | 0.83 | 0.73 | 0.39 | 0.09 | 0.04 | 0.64 | 0.06 | 0.73 | 1.24 |
| 5.05 | 1.85 | 1.02 | 0.47 | 0.35 | 0.30 | 0 | 1.09 | 0.19 | 0.58 | 1.73 |
| 5.15 | 1.88 | 1.20 | 0.32 | 0.50 | 0.61 | 0 | 1.67 | 0.70 | 0.63 | 1.94 |
| 5.25 | 1.68 | 1.31 | 0.26 | 0.79 | 1.10 | 0 | 2.07 | 1.54 | 0.75 | 1.85 |
| 5.35 | 1.41 | 1.33 | 0.24 | 1.17 | 1.78 | 0 | 2.24 | 2.68 | 1.30 | 1.41 |
| 5.45 | 1.14 | 1.12 | 0.33 | 1.49 | 2.10 | 0 | 1.76 | 3.38 | 1.92 | 1.19 |
| 5.55 | 0.94 | 0.85 | 0.49 | 1.59 | 2.38 | 0 | 1.05 | 3.26 | 2.20 | 1.03 |
| 5.65 | 0.83 | 0.77 | 0.55 | 1.47 | 2.62 | 0 | 0.51 | 2.97 | 2.14 | 1.01 |
| 5.75 | 0.69 | 0.80 | 0.61 | 1.25 | 2.47 | 0 | 0.25 | 2.51 | 1.79 | 1.16 |
| 5.85 | 0.61 | 0.98 | 0.84 | 1.12 | 1.98 | 0 | 0.13 | 2.06 | 1.53 | 1.20 |
| 5.95 | 0.54 | 1.14 | 1.04 | 1.15 | 1.24 | 0 | 0.25 | 1.05 | 1.49 | 1.26 |

At 1250 K:

| r (Å) | O–O | O–V | O–Ta | O–Au | V–V | V–Ta | V–Au | Ta–Ta | Ta–Au | Au–Au |
| --- | --- | --- | --- | --- | --- | --- | --- | --- | --- | --- |
| 1.55 | 0 | 1.24 | 0 | 0 | 0 | 0 | 0 | 0 | 0 | 0 |
| 1.65 | 0 | 8.06 | 0.11 | 0 | 0 | 0 | 0 | 0 | 0 | 0 |
| 1.75 | 0 | 8.38 | 2.89 | 0.01 | 0 | 0 | 0 | 0 | 0 | 0 |
| 1.85 | 0 | 4.77 | 6.17 | 0.50 | 0 | 0 | 0 | 0 | 0 | 0 |
| 1.95 | 0 | 1.29 | 5.60 | 2.09 | 0 | 0 | 0 | 0 | 0 | 0 |
| 2.05 | 0 | 0.24 | 4.63 | 2.72 | 0 | 0 | 0 | 0 | 0 | 0 |
| 2.15 | 0 | 0.02 | 3.59 | 1.79 | 0 | 0 | 0 | 0 | 0 | 0 |
| 2.25 | 0.02 | 0 | 2.23 | 0.78 | 0 | 0 | 0 | 0 | 0 | 0 |
| 2.35 | 0.14 | 0 | 1.15 | 0.31 | 0 | 0 | 0 | 0 | 0 | 0 |
| 2.45 | 0.53 | 0 | 0.44 | 0.13 | 0 | 0 | 0 | 0 | 0 | 0.07 |
| 2.55 | 1.20 | 0 | 0.14 | 0.06 | 0 | 0 | 0.01 | 0 | 0 | 0.50 |
| 2.65 | 2.18 | 0.01 | 0.05 | 0.03 | 0 | 0 | 0.02 | 0 | 0 | 1.79 |
| 2.75 | 3.09 | 0.03 | 0.04 | 0.03 | 0 | 0 | 0.15 | 0 | 0 | 3.88 |
| 2.85 | 3.42 | 0.08 | 0.02 | 0.08 | 0 | 0 | 0.48 | 0 | 0 | 6.12 |
| 2.95 | 3.02 | 0.17 | 0.02 | 0.16 | 0 | 0 | 1.43 | 0 | 0 | 6.38 |
| 3.05 | 2.18 | 0.42 | 0.07 | 0.35 | 0 | 0.01 | 2.85 | 0 | 0.01 | 5.59 |
| 3.15 | 1.50 | 0.74 | 0.14 | 0.61 | 0 | 0.12 | 3.76 | 0 | 0.02 | 4.46 |
| 3.25 | 1.02 | 1.12 | 0.31 | 0.96 | 0 | 0.90 | 3.39 | 0 | 0.05 | 2.96 |
| 3.35 | 0.80 | 1.61 | 0.50 | 1.40 | 0 | 2.68 | 2.35 | 0 | 0.30 | 1.97 |
| 3.45 | 0.62 | 1.81 | 0.73 | 1.79 | 0 | 5.39 | 1.15 | 0 | 0.93 | 1.10 |
| 3.55 | 0.51 | 1.80 | 0.93 | 2.02 | 0 | 6.88 | 0.37 | 0.03 | 2.10 | 0.60 |
| 3.65 | 0.43 | 1.60 | 1.14 | 2.23 | 0 | 5.40 | 0.13 | 0.98 | 3.03 | 0.29 |
| 3.75 | 0.44 | 1.22 | 1.17 | 2.06 | 0 | 2.86 | 0.08 | 4.34 | 2.73 | 0.14 |
| 3.85 | 0.58 | 0.96 | 1.17 | 1.74 | 0.03 | 1.21 | 0.15 | 5.97 | 1.62 | 0.05 |
| 3.95 | 0.78 | 0.76 | 1.00 | 1.24 | 0.11 | 0.70 | 0.33 | 2.94 | 0.75 | 0.02 |
| 4.05 | 0.81 | 0.76 | 0.94 | 0.82 | 0.35 | 0.75 | 0.54 | 0.54 | 0.36 | 0.01 |
| 4.15 | 0.72 | 0.96 | 1.04 | 0.53 | 0.70 | 1.29 | 0.94 | 0.06 | 0.18 | 0 |
| 4.25 | 0.59 | 1.13 | 1.32 | 0.40 | 1.60 | 2.08 | 1.32 | 0 | 0.29 | 0 |
| 4.35 | 0.49 | 1.28 | 1.73 | 0.43 | 2.18 | 2.49 | 1.36 | 0 | 0.43 | 0.01 |
| 4.45 | 0.49 | 1.23 | 2.10 | 0.62 | 2.30 | 3.09 | 1.25 | 0 | 0.67 | 0.03 |
| 4.55 | 0.56 | 1.05 | 2.30 | 0.87 | 2.02 | 2.79 | 1.03 | 0 | 0.87 | 0.10 |
| 4.65 | 0.78 | 0.83 | 2.12 | 0.98 | 1.17 | 2.03 | 0.74 | 0 | 0.97 | 0.18 |
| 4.75 | 1.00 | 0.71 | 1.82 | 0.89 | 0.55 | 1.13 | 0.54 | 0.01 | 0.91 | 0.46 |
| 4.85 | 1.31 | 0.73 | 1.28 | 0.70 | 0.11 | 0.44 | 0.54 | 0.03 | 0.89 | 0.78 |
| 4.95 | 1.53 | 0.85 | 0.87 | 0.52 | 0.16 | 0.17 | 0.72 | 0.07 | 0.73 | 1.11 |
| 5.05 | 1.65 | 0.99 | 0.54 | 0.46 | 0.25 | 0.05 | 1.10 | 0.19 | 0.72 | 1.42 |
| 5.15 | 1.69 | 1.21 | 0.38 | 0.56 | 0.50 | 0.01 | 1.48 | 0.56 | 0.72 | 1.72 |
| 5.25 | 1.59 | 1.30 | 0.30 | 0.79 | 0.92 | 0 | 1.76 | 1.37 | 0.93 | 1.60 |
| 5.35 | 1.43 | 1.27 | 0.28 | 1.06 | 1.55 | 0 | 1.95 | 2.18 | 1.34 | 1.48 |
| 5.45 | 1.24 | 1.12 | 0.35 | 1.30 | 1.94 | 0 | 1.68 | 3.13 | 1.65 | 1.27 |
| 5.55 | 1.06 | 0.95 | 0.47 | 1.46 | 2.50 | 0 | 1.14 | 3.33 | 1.87 | 1.14 |
| 5.65 | 0.90 | 0.87 | 0.59 | 1.40 | 2.74 | 0 | 0.71 | 3.14 | 1.91 | 1.20 |
| 5.75 | 0.76 | 0.84 | 0.68 | 1.29 | 2.48 | 0 | 0.48 | 2.78 | 1.85 | 1.18 |
| 5.85 | 0.67 | 0.97 | 0.87 | 1.20 | 2.07 | 0 | 0.32 | 2.15 | 1.67 | 1.19 |
| 5.95 | 0.60 | 1.06 | 1.03 | 1.27 | 1.34 | 0 | 0.36 | 1.30 | 1.72 | 1.18 |

At 1550 K:

| r (Å) | O–O | O–V | O–Ta | O–Au | V–V | V–Ta | V–Au | Ta–Ta | Ta–Au | Au–Au |
| --- | --- | --- | --- | --- | --- | --- | --- | --- | --- | --- |
| 1.45 | 0 | 0.01 | 0 | 0 | 0 | 0 | 0 | 0 | 0 | 0 |
| 1.55 | 0 | 1.52 | 0 | 0 | 0 | 0 | 0 | 0 | 0 | 0 |
| 1.65 | 0 | 7.78 | 0.22 | 0 | 0 | 0 | 0 | 0 | 0 | 0 |
| 1.75 | 0 | 8.17 | 2.99 | 0.03 | 0 | 0 | 0 | 0 | 0 | 0 |
| 1.85 | 0 | 4.54 | 5.97 | 0.59 | 0 | 0 | 0 | 0 | 0 | 0 |
| 1.95 | 0 | 1.65 | 5.54 | 2.06 | 0 | 0 | 0 | 0 | 0 | 0 |
| 2.05 | 0 | 0.42 | 4.60 | 2.49 | 0 | 0 | 0 | 0 | 0 | 0 |
| 2.15 | 0.01 | 0.11 | 3.49 | 1.63 | 0 | 0 | 0 | 0 | 0 | 0 |
| 2.25 | 0.06 | 0.03 | 2.18 | 0.83 | 0 | 0 | 0 | 0 | 0 | 0 |
| 2.35 | 0.23 | 0.04 | 1.14 | 0.45 | 0 | 0 | 0 | 0 | 0 | 0.01 |
| 2.45 | 0.66 | 0.02 | 0.56 | 0.20 | 0 | 0 | 0 | 0 | 0 | 0.17 |
| 2.55 | 1.38 | 0.03 | 0.25 | 0.09 | 0 | 0 | 0 | 0 | 0 | 0.80 |
| 2.65 | 2.17 | 0.02 | 0.12 | 0.06 | 0 | 0 | 0.07 | 0 | 0 | 2.32 |
| 2.75 | 2.82 | 0.05 | 0.06 | 0.08 | 0 | 0.01 | 0.24 | 0 | 0 | 4.36 |
| 2.85 | 3.13 | 0.12 | 0.04 | 0.15 | 0 | 0.01 | 0.71 | 0 | 0 | 5.35 |
| 2.95 | 2.80 | 0.25 | 0.04 | 0.26 | 0 | 0.04 | 1.57 | 0 | 0.01 | 5.49 |
| 3.05 | 2.15 | 0.44 | 0.08 | 0.44 | 0 | 0.10 | 2.45 | 0 | 0.02 | 4.85 |
| 3.15 | 1.58 | 0.75 | 0.21 | 0.72 | 0.01 | 0.40 | 3.18 | 0 | 0.06 | 3.98 |
| 3.25 | 1.07 | 1.09 | 0.29 | 0.98 | 0.03 | 1.14 | 3.15 | 0 | 0.20 | 2.99 |
| 3.35 | 0.81 | 1.38 | 0.45 | 1.33 | 0.04 | 2.73 | 2.32 | 0 | 0.56 | 2.16 |
| 3.45 | 0.63 | 1.58 | 0.65 | 1.68 | 0.04 | 4.69 | 1.42 | 0.02 | 1.15 | 1.37 |
| 3.55 | 0.56 | 1.60 | 0.87 | 1.85 | 0.05 | 6.04 | 0.64 | 0.15 | 1.97 | 0.84 |
| 3.65 | 0.51 | 1.50 | 0.97 | 1.95 | 0.08 | 4.95 | 0.26 | 1.16 | 2.50 | 0.61 |
| 3.75 | 0.53 | 1.26 | 1.10 | 1.82 | 0.10 | 3.09 | 0.22 | 3.89 | 2.34 | 0.31 |
| 3.85 | 0.64 | 1.04 | 1.06 | 1.58 | 0.12 | 1.97 | 0.25 | 5.16 | 1.58 | 0.18 |
| 3.95 | 0.78 | 0.95 | 1.12 | 1.26 | 0.18 | 1.00 | 0.39 | 3.26 | 0.96 | 0.07 |
| 4.05 | 0.76 | 0.93 | 1.09 | 0.95 | 0.43 | 0.96 | 0.57 | 0.95 | 0.58 | 0.04 |
| 4.15 | 0.69 | 0.98 | 1.21 | 0.70 | 0.85 | 1.24 | 0.85 | 0.26 | 0.42 | 0.03 |
| 4.25 | 0.62 | 1.12 | 1.42 | 0.59 | 1.38 | 1.76 | 1.08 | 0.08 | 0.37 | 0.02 |
| 4.35 | 0.55 | 1.21 | 1.73 | 0.59 | 1.80 | 2.32 | 1.19 | 0.01 | 0.46 | 0.04 |
| 4.45 | 0.58 | 1.16 | 1.96 | 0.71 | 2.20 | 2.58 | 1.09 | 0.01 | 0.66 | 0.08 |
| 4.55 | 0.66 | 1.02 | 2.03 | 0.84 | 1.72 | 2.48 | 1.16 | 0 | 0.80 | 0.16 |
| 4.65 | 0.82 | 0.92 | 1.99 | 0.92 | 1.21 | 2.13 | 0.81 | 0.01 | 0.86 | 0.29 |
| 4.75 | 1.00 | 0.83 | 1.72 | 0.86 | 0.76 | 1.45 | 0.70 | 0.01 | 0.87 | 0.47 |
| 4.85 | 1.22 | 0.79 | 1.37 | 0.71 | 0.41 | 0.73 | 0.73 | 0.04 | 0.80 | 0.75 |
| 4.95 | 1.38 | 0.84 | 0.93 | 0.59 | 0.26 | 0.40 | 0.92 | 0.08 | 0.77 | 1.01 |
| 5.05 | 1.53 | 1.00 | 0.68 | 0.57 | 0.31 | 0.20 | 1.08 | 0.23 | 0.78 | 1.29 |
| 5.15 | 1.55 | 1.13 | 0.48 | 0.64 | 0.62 | 0.07 | 1.38 | 0.54 | 0.83 | 1.39 |
| 5.25 | 1.47 | 1.27 | 0.37 | 0.80 | 0.90 | 0.05 | 1.48 | 1.16 | 1.09 | 1.44 |
| 5.35 | 1.39 | 1.25 | 0.37 | 0.99 | 1.30 | 0.03 | 1.60 | 1.91 | 1.32 | 1.52 |
| 5.45 | 1.26 | 1.13 | 0.40 | 1.15 | 1.76 | 0.01 | 1.44 | 2.45 | 1.46 | 1.32 |
| 5.55 | 1.13 | 0.99 | 0.52 | 1.30 | 2.29 | 0.02 | 1.16 | 3.00 | 1.62 | 1.27 |
| 5.65 | 0.99 | 0.92 | 0.60 | 1.32 | 2.37 | 0.01 | 0.89 | 3.35 | 1.72 | 1.19 |
| 5.75 | 0.86 | 0.90 | 0.72 | 1.32 | 2.35 | 0.01 | 0.67 | 2.89 | 1.81 | 1.23 |
| 5.85 | 0.74 | 0.90 | 0.86 | 1.29 | 2.05 | 0.01 | 0.55 | 2.29 | 1.74 | 1.13 |
| 5.95 | 0.70 | 1.00 | 0.98 | 1.31 | 1.51 | 0.02 | 0.54 | 1.52 | 1.76 | 1.16 |

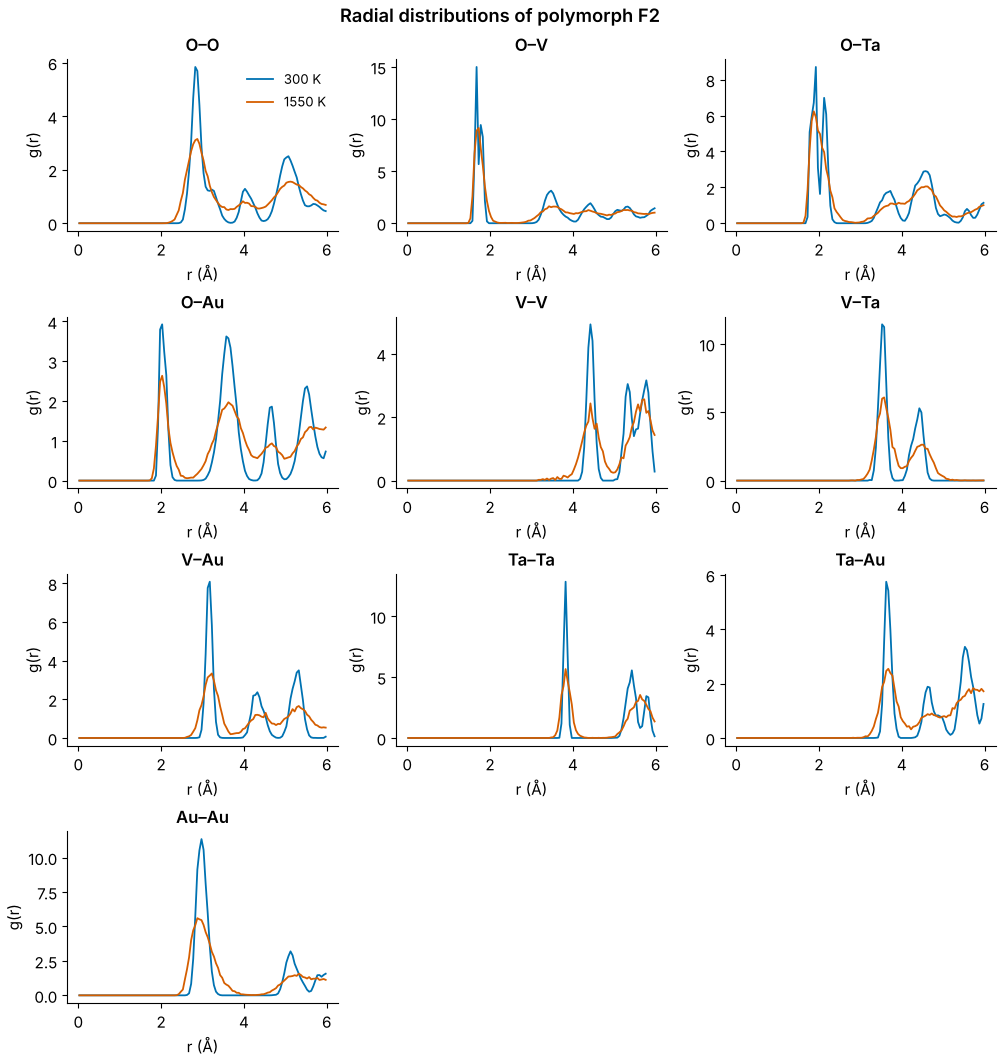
The radial distribution of each pair of elements in polymorph F2, at 300 and 1550 K.

The number of neighbours is the integral of 4πr²ρ g(r) out to the minimum after the first peak, on the finer steps. A peak under 0.8 doesn't count, and a pair is left out unless g(r), smoothed, then falls to under 1 and under 0.6 of the peak within the range gathered.

| T (K) | Pair | Peak (Å) | Height | Minimum (Å) | Of the second round the first | Of the first round the second |
| --- | --- | --- | --- | --- | --- | --- |
| 300 | O–O | 2.83 | 5.8 | 3.70 | 10.00 | 10.00 |
| 600 | O–O | 2.83 | 4.6 | 3.70 | 10.00 | 10.00 |
| 925 | O–O | 2.83 | 3.8 | 3.70 | 9.92 | 9.92 |
| 1250 | O–O | 2.88 | 3.4 | 3.70 | 9.82 | 9.82 |
| 1550 | O–O | 2.88 | 3.1 | 3.70 | 9.67 | 9.67 |
| 300 | O–V | 1.68 | 15.0 | 2.10 | 0.67 | 4.00 |
| 600 | O–V | 1.68 | 12.0 | 2.20 | 0.67 | 4.00 |
| 925 | O–V | 1.68 | 10.2 | 2.40 | 0.67 | 4.00 |
| 1250 | O–V | 1.68 | 9.6 | 2.40 | 0.67 | 4.00 |
| 1550 | O–V | 1.73 | 9.1 | 2.60 | 0.67 | 4.04 |
| 600 | O–Ta | 1.88 | 6.9 | 2.85 | 1.00 | 6.00 |
| 925 | O–Ta | 1.83 | 6.4 | 2.85 | 1.00 | 6.00 |
| 1250 | O–Ta | 1.88 | 6.4 | 2.90 | 1.00 | 6.00 |
| 1550 | O–Ta | 1.88 | 6.2 | 2.90 | 1.00 | 6.00 |
| 300 | O–Au | 2.02 | 3.9 | 2.50 | 0.67 | 2.00 |
| 600 | O–Au | 2.02 | 3.6 | 2.70 | 0.67 | 2.00 |
| 925 | O–Au | 2.02 | 3.1 | 2.70 | 0.67 | 2.00 |
| 1250 | O–Au | 2.02 | 2.9 | 2.70 | 0.67 | 2.00 |
| 1550 | O–Au | 2.02 | 2.6 | 2.70 | 0.67 | 2.00 |
| 300 | V–V | 4.42 | 4.9 | 4.85 | 2.00 | 2.00 |
| 600 | V–V | 4.42 | 3.6 | 4.90 | 2.00 | 2.00 |
| 925 | V–V | 4.42 | 2.9 | 4.90 | 2.00 | 2.00 |
| 1250 | V–V | 4.42 | 2.4 | 4.95 | 2.00 | 2.00 |
| 1550 | V–V | 4.42 | 2.4 | 5.00 | 2.06 | 2.06 |
| 300 | V–Ta | 3.53 | 11.4 | 3.95 | 3.00 | 3.00 |
| 600 | V–Ta | 3.58 | 8.9 | 3.95 | 3.00 | 3.00 |
| 925 | V–Ta | 3.58 | 8.2 | 4.00 | 3.04 | 3.04 |
| 1250 | V–Ta | 3.53 | 7.1 | 4.00 | 3.04 | 3.04 |
| 1550 | V–Ta | 3.58 | 6.1 | 4.05 | 3.09 | 3.09 |
| 300 | V–Au | 3.18 | 8.1 | 3.65 | 3.00 | 1.50 |
| 600 | V–Au | 3.18 | 5.9 | 3.70 | 3.00 | 1.50 |
| 925 | V–Au | 3.18 | 4.8 | 3.75 | 3.00 | 1.50 |
| 1250 | V–Au | 3.18 | 3.9 | 3.75 | 3.01 | 1.50 |
| 1550 | V–Au | 3.23 | 3.3 | 3.75 | 2.99 | 1.49 |
| 300 | Ta–Ta | 3.83 | 12.8 | 4.10 | 2.00 | 2.00 |
| 600 | Ta–Ta | 3.83 | 9.6 | 4.25 | 2.00 | 2.00 |
| 925 | Ta–Ta | 3.83 | 7.6 | 4.25 | 2.00 | 2.00 |
| 1250 | Ta–Ta | 3.83 | 6.3 | 4.35 | 2.00 | 2.00 |
| 1550 | Ta–Ta | 3.83 | 5.7 | 4.60 | 2.00 | 2.00 |
| 300 | Ta–Au | 3.62 | 5.7 | 4.10 | 3.00 | 1.50 |
| 600 | Ta–Au | 3.68 | 4.3 | 4.15 | 3.00 | 1.50 |
| 925 | Ta–Au | 3.68 | 3.5 | 4.20 | 3.02 | 1.51 |
| 1250 | Ta–Au | 3.68 | 3.1 | 4.20 | 3.02 | 1.51 |
| 1550 | Ta–Au | 3.68 | 2.5 | 4.25 | 3.11 | 1.55 |
| 300 | Au–Au | 2.98 | 11.3 | 3.60 | 6.00 | 6.00 |
| 600 | Au–Au | 2.98 | 9.4 | 3.85 | 6.00 | 6.00 |
| 925 | Au–Au | 2.98 | 7.3 | 4.15 | 6.00 | 6.00 |
| 1250 | Au–Au | 2.98 | 6.6 | 4.20 | 6.00 | 6.00 |
| 1550 | Au–Au | 2.88 | 5.6 | 4.25 | 6.00 | 6.00 |

### Vibrational spectra

Each element's spectrum is the power of the Fourier transform of its velocities, in overlapping windows of 4 ps, with the frequencies corrected for the time step. For comparison the 1080 harmonic modes of the same box were found at 0 K by finite displacements, up to 30.4 THz, and none is imaginary beyond 0.3i THz. The difference between the two is from expansion and anharmonic motion.

The spectrum of O in 1/THz, smoothed by a Gaussian of σ = 0.30 THz, up to 34.8 THz and without the empty rows:

| THz | Harmonic | 300 K | 600 K | 925 K | 1250 K | 1550 K |
| --- | --- | --- | --- | --- | --- | --- |
| 0.25 | 0.001 | 0.000 | 0.000 | 0.000 | 0.000 | 0.000 |
| 0.75 | 0.001 | 0.001 | 0.002 | 0.002 | 0.002 | 0.003 |
| 1.25 | 0.006 | 0.006 | 0.006 | 0.007 | 0.008 | 0.009 |
| 1.75 | 0.012 | 0.013 | 0.012 | 0.013 | 0.014 | 0.015 |
| 2.25 | 0.014 | 0.014 | 0.013 | 0.015 | 0.015 | 0.016 |
| 2.75 | 0.013 | 0.013 | 0.013 | 0.014 | 0.013 | 0.015 |
| 3.25 | 0.011 | 0.010 | 0.010 | 0.013 | 0.015 | 0.020 |
| 3.75 | 0.009 | 0.012 | 0.014 | 0.020 | 0.025 | 0.030 |
| 4.25 | 0.026 | 0.027 | 0.030 | 0.035 | 0.041 | 0.042 |
| 4.75 | 0.045 | 0.046 | 0.046 | 0.048 | 0.052 | 0.052 |
| 5.25 | 0.062 | 0.060 | 0.056 | 0.056 | 0.057 | 0.058 |
| 5.75 | 0.067 | 0.058 | 0.056 | 0.058 | 0.061 | 0.063 |
| 6.25 | 0.056 | 0.060 | 0.062 | 0.066 | 0.069 | 0.068 |
| 6.75 | 0.075 | 0.075 | 0.070 | 0.070 | 0.069 | 0.071 |
| 7.25 | 0.067 | 0.074 | 0.069 | 0.072 | 0.072 | 0.077 |
| 7.75 | 0.078 | 0.084 | 0.077 | 0.078 | 0.079 | 0.079 |
| 8.25 | 0.081 | 0.081 | 0.080 | 0.081 | 0.081 | 0.079 |
| 8.75 | 0.080 | 0.076 | 0.074 | 0.077 | 0.079 | 0.077 |
| 9.25 | 0.054 | 0.063 | 0.065 | 0.071 | 0.076 | 0.077 |
| 9.75 | 0.064 | 0.069 | 0.075 | 0.078 | 0.078 | 0.077 |
| 10.25 | 0.071 | 0.078 | 0.083 | 0.082 | 0.077 | 0.072 |
| 10.75 | 0.079 | 0.087 | 0.081 | 0.072 | 0.066 | 0.062 |
| 11.25 | 0.082 | 0.063 | 0.059 | 0.052 | 0.051 | 0.050 |
| 11.75 | 0.033 | 0.036 | 0.040 | 0.040 | 0.041 | 0.041 |
| 12.25 | 0.026 | 0.034 | 0.033 | 0.034 | 0.036 | 0.038 |
| 12.75 | 0.027 | 0.029 | 0.031 | 0.035 | 0.036 | 0.039 |
| 13.25 | 0.035 | 0.034 | 0.036 | 0.037 | 0.039 | 0.039 |
| 13.75 | 0.038 | 0.037 | 0.043 | 0.040 | 0.040 | 0.037 |
| 14.25 | 0.043 | 0.044 | 0.051 | 0.042 | 0.037 | 0.033 |
| 14.75 | 0.047 | 0.054 | 0.049 | 0.038 | 0.031 | 0.028 |
| 15.25 | 0.059 | 0.045 | 0.037 | 0.030 | 0.024 | 0.024 |
| 15.75 | 0.056 | 0.031 | 0.025 | 0.022 | 0.020 | 0.020 |
| 16.25 | 0.022 | 0.016 | 0.016 | 0.018 | 0.017 | 0.019 |
| 16.75 | 0.002 | 0.008 | 0.011 | 0.014 | 0.015 | 0.018 |
| 17.25 | 0.000 | 0.006 | 0.009 | 0.013 | 0.015 | 0.018 |
| 17.75 | 0.002 | 0.007 | 0.010 | 0.014 | 0.018 | 0.021 |
| 18.25 | 0.011 | 0.010 | 0.012 | 0.018 | 0.022 | 0.024 |
| 18.75 | 0.004 | 0.010 | 0.020 | 0.026 | 0.026 | 0.026 |
| 19.25 | 0.007 | 0.026 | 0.036 | 0.032 | 0.029 | 0.027 |
| 19.75 | 0.049 | 0.043 | 0.038 | 0.030 | 0.028 | 0.025 |
| 20.25 | 0.040 | 0.032 | 0.030 | 0.026 | 0.025 | 0.023 |
| 20.75 | 0.029 | 0.029 | 0.025 | 0.021 | 0.022 | 0.021 |
| 21.25 | 0.032 | 0.020 | 0.018 | 0.019 | 0.020 | 0.021 |
| 21.75 | 0.009 | 0.012 | 0.016 | 0.018 | 0.019 | 0.020 |
| 22.25 | 0.008 | 0.014 | 0.018 | 0.018 | 0.019 | 0.020 |
| 22.75 | 0.014 | 0.017 | 0.018 | 0.018 | 0.018 | 0.021 |
| 23.25 | 0.019 | 0.016 | 0.018 | 0.019 | 0.021 | 0.022 |
| 23.75 | 0.010 | 0.019 | 0.021 | 0.023 | 0.026 | 0.023 |
| 24.25 | 0.026 | 0.025 | 0.027 | 0.030 | 0.028 | 0.025 |
| 24.75 | 0.034 | 0.035 | 0.033 | 0.033 | 0.029 | 0.026 |
| 25.25 | 0.043 | 0.039 | 0.036 | 0.037 | 0.031 | 0.027 |
| 25.75 | 0.041 | 0.048 | 0.042 | 0.035 | 0.027 | 0.024 |
| 26.25 | 0.056 | 0.037 | 0.027 | 0.020 | 0.018 | 0.019 |
| 26.75 | 0.016 | 0.011 | 0.010 | 0.012 | 0.014 | 0.017 |
| 27.25 | 0.001 | 0.004 | 0.008 | 0.013 | 0.016 | 0.017 |
| 27.75 | 0.001 | 0.006 | 0.015 | 0.018 | 0.018 | 0.016 |
| 28.25 | 0.006 | 0.018 | 0.024 | 0.021 | 0.017 | 0.014 |
| 28.75 | 0.029 | 0.029 | 0.023 | 0.017 | 0.014 | 0.010 |
| 29.25 | 0.037 | 0.024 | 0.017 | 0.012 | 0.010 | 0.008 |
| 29.75 | 0.025 | 0.012 | 0.009 | 0.007 | 0.006 | 0.006 |
| 30.25 | 0.005 | 0.005 | 0.005 | 0.004 | 0.004 | 0.004 |
| 30.75 | 0.001 | 0.002 | 0.002 | 0.003 | 0.003 | 0.003 |
| 31.25 | 0.000 | 0.001 | 0.001 | 0.002 | 0.002 | 0.002 |
| 31.75 | 0.000 | 0.001 | 0.001 | 0.002 | 0.002 | 0.002 |
| 32.25 | 0.000 | 0.000 | 0.001 | 0.001 | 0.001 | 0.002 |
| 32.75 | 0.000 | 0.000 | 0.001 | 0.001 | 0.001 | 0.001 |
| 33.25 | 0.000 | 0.000 | 0.001 | 0.001 | 0.001 | 0.001 |
| 33.75 | 0.000 | 0.000 | 0.001 | 0.001 | 0.001 | 0.001 |
| 34.25 | 0.000 | 0.000 | 0.000 | 0.001 | 0.001 | 0.001 |
| 34.75 | 0.000 | 0.000 | 0.000 | 0.001 | 0.001 | 0.001 |

The spectrum of V in 1/THz, smoothed by a Gaussian of σ = 0.30 THz, up to 34.8 THz and without the empty rows:

| THz | Harmonic | 300 K | 600 K | 925 K | 1250 K | 1550 K |
| --- | --- | --- | --- | --- | --- | --- |
| 0.25 | 0.002 | 0.000 | 0.000 | 0.000 | 0.000 | 0.001 |
| 0.75 | 0.003 | 0.004 | 0.004 | 0.004 | 0.005 | 0.009 |
| 1.25 | 0.014 | 0.014 | 0.013 | 0.016 | 0.018 | 0.023 |
| 1.75 | 0.027 | 0.029 | 0.026 | 0.031 | 0.033 | 0.035 |
| 2.25 | 0.032 | 0.034 | 0.031 | 0.035 | 0.034 | 0.037 |
| 2.75 | 0.032 | 0.034 | 0.030 | 0.033 | 0.028 | 0.033 |
| 3.25 | 0.023 | 0.021 | 0.022 | 0.028 | 0.032 | 0.043 |
| 3.75 | 0.017 | 0.025 | 0.035 | 0.048 | 0.067 | 0.078 |
| 4.25 | 0.069 | 0.076 | 0.094 | 0.104 | 0.120 | 0.115 |
| 4.75 | 0.144 | 0.131 | 0.146 | 0.148 | 0.150 | 0.134 |
| 5.25 | 0.169 | 0.156 | 0.159 | 0.146 | 0.137 | 0.121 |
| 5.75 | 0.122 | 0.113 | 0.111 | 0.108 | 0.107 | 0.104 |
| 6.25 | 0.082 | 0.096 | 0.105 | 0.112 | 0.108 | 0.103 |
| 6.75 | 0.149 | 0.146 | 0.133 | 0.113 | 0.098 | 0.088 |
| 7.25 | 0.136 | 0.117 | 0.099 | 0.076 | 0.069 | 0.065 |
| 7.75 | 0.055 | 0.057 | 0.050 | 0.048 | 0.047 | 0.049 |
| 8.25 | 0.028 | 0.033 | 0.034 | 0.038 | 0.038 | 0.042 |
| 8.75 | 0.030 | 0.031 | 0.031 | 0.035 | 0.038 | 0.041 |
| 9.25 | 0.028 | 0.032 | 0.035 | 0.036 | 0.041 | 0.044 |
| 9.75 | 0.047 | 0.044 | 0.046 | 0.043 | 0.043 | 0.045 |
| 10.25 | 0.051 | 0.046 | 0.044 | 0.042 | 0.037 | 0.039 |
| 10.75 | 0.039 | 0.037 | 0.033 | 0.033 | 0.029 | 0.030 |
| 11.25 | 0.020 | 0.020 | 0.020 | 0.020 | 0.020 | 0.022 |
| 11.75 | 0.004 | 0.007 | 0.010 | 0.012 | 0.014 | 0.018 |
| 12.25 | 0.002 | 0.005 | 0.007 | 0.010 | 0.012 | 0.015 |
| 12.75 | 0.003 | 0.005 | 0.006 | 0.009 | 0.012 | 0.015 |
| 13.25 | 0.004 | 0.006 | 0.008 | 0.010 | 0.013 | 0.015 |
| 13.75 | 0.005 | 0.007 | 0.010 | 0.011 | 0.013 | 0.015 |
| 14.25 | 0.011 | 0.011 | 0.012 | 0.012 | 0.013 | 0.013 |
| 14.75 | 0.010 | 0.011 | 0.012 | 0.012 | 0.012 | 0.012 |
| 15.25 | 0.006 | 0.010 | 0.010 | 0.010 | 0.011 | 0.012 |
| 15.75 | 0.011 | 0.009 | 0.007 | 0.008 | 0.010 | 0.012 |
| 16.25 | 0.006 | 0.005 | 0.005 | 0.008 | 0.009 | 0.012 |
| 16.75 | 0.001 | 0.003 | 0.005 | 0.008 | 0.010 | 0.014 |
| 17.25 | 0.000 | 0.003 | 0.005 | 0.009 | 0.013 | 0.017 |
| 17.75 | 0.001 | 0.005 | 0.007 | 0.013 | 0.019 | 0.022 |
| 18.25 | 0.006 | 0.008 | 0.012 | 0.021 | 0.028 | 0.029 |
| 18.75 | 0.002 | 0.012 | 0.028 | 0.038 | 0.036 | 0.033 |
| 19.25 | 0.013 | 0.045 | 0.057 | 0.046 | 0.038 | 0.033 |
| 19.75 | 0.083 | 0.072 | 0.057 | 0.041 | 0.034 | 0.029 |
| 20.25 | 0.065 | 0.048 | 0.040 | 0.031 | 0.029 | 0.025 |
| 20.75 | 0.041 | 0.036 | 0.030 | 0.024 | 0.024 | 0.022 |
| 21.25 | 0.036 | 0.023 | 0.020 | 0.019 | 0.020 | 0.020 |
| 21.75 | 0.010 | 0.013 | 0.015 | 0.016 | 0.017 | 0.019 |
| 22.25 | 0.007 | 0.011 | 0.013 | 0.014 | 0.016 | 0.018 |
| 22.75 | 0.008 | 0.011 | 0.012 | 0.014 | 0.016 | 0.021 |
| 23.25 | 0.010 | 0.009 | 0.011 | 0.017 | 0.022 | 0.025 |
| 23.75 | 0.004 | 0.010 | 0.018 | 0.027 | 0.032 | 0.027 |
| 24.25 | 0.012 | 0.026 | 0.035 | 0.042 | 0.037 | 0.029 |
| 24.75 | 0.044 | 0.058 | 0.049 | 0.046 | 0.036 | 0.031 |
| 25.25 | 0.080 | 0.064 | 0.048 | 0.045 | 0.036 | 0.030 |
| 25.75 | 0.060 | 0.061 | 0.049 | 0.039 | 0.030 | 0.025 |
| 26.25 | 0.068 | 0.045 | 0.030 | 0.021 | 0.018 | 0.017 |
| 26.75 | 0.020 | 0.013 | 0.011 | 0.011 | 0.012 | 0.014 |
| 27.25 | 0.001 | 0.004 | 0.006 | 0.010 | 0.012 | 0.012 |
| 27.75 | 0.000 | 0.004 | 0.010 | 0.012 | 0.011 | 0.010 |
| 28.25 | 0.003 | 0.011 | 0.014 | 0.011 | 0.009 | 0.007 |
| 28.75 | 0.015 | 0.015 | 0.010 | 0.008 | 0.006 | 0.005 |
| 29.25 | 0.014 | 0.009 | 0.006 | 0.005 | 0.004 | 0.003 |
| 29.75 | 0.008 | 0.004 | 0.003 | 0.003 | 0.002 | 0.002 |
| 30.25 | 0.002 | 0.002 | 0.002 | 0.002 | 0.002 | 0.002 |
| 30.75 | 0.001 | 0.001 | 0.001 | 0.001 | 0.001 | 0.001 |
| 31.25 | 0.000 | 0.000 | 0.001 | 0.001 | 0.001 | 0.001 |
| 31.75 | 0.000 | 0.000 | 0.000 | 0.001 | 0.001 | 0.001 |
| 32.25 | 0.000 | 0.000 | 0.000 | 0.000 | 0.001 | 0.001 |
| 32.75 | 0.000 | 0.000 | 0.000 | 0.000 | 0.000 | 0.001 |
| 33.25 | 0.000 | 0.000 | 0.000 | 0.000 | 0.000 | 0.001 |
| 33.75 | 0.000 | 0.000 | 0.000 | 0.000 | 0.000 | 0.001 |

The spectrum of Ta in 1/THz, smoothed by a Gaussian of σ = 0.30 THz, up to 34.8 THz and without the empty rows:

| THz | Harmonic | 300 K | 600 K | 925 K | 1250 K | 1550 K |
| --- | --- | --- | --- | --- | --- | --- |
| 0.25 | 0.007 | 0.002 | 0.002 | 0.002 | 0.002 | 0.005 |
| 0.75 | 0.015 | 0.019 | 0.019 | 0.019 | 0.021 | 0.037 |
| 1.25 | 0.064 | 0.066 | 0.061 | 0.071 | 0.079 | 0.102 |
| 1.75 | 0.138 | 0.153 | 0.142 | 0.154 | 0.181 | 0.185 |
| 2.25 | 0.203 | 0.203 | 0.201 | 0.210 | 0.218 | 0.216 |
| 2.75 | 0.196 | 0.187 | 0.199 | 0.212 | 0.183 | 0.194 |
| 3.25 | 0.171 | 0.156 | 0.162 | 0.173 | 0.153 | 0.156 |
| 3.75 | 0.108 | 0.098 | 0.105 | 0.109 | 0.108 | 0.111 |
| 4.25 | 0.062 | 0.068 | 0.084 | 0.088 | 0.095 | 0.098 |
| 4.75 | 0.083 | 0.079 | 0.090 | 0.092 | 0.093 | 0.099 |
| 5.25 | 0.083 | 0.084 | 0.093 | 0.099 | 0.115 | 0.118 |
| 5.75 | 0.086 | 0.095 | 0.111 | 0.130 | 0.151 | 0.143 |
| 6.25 | 0.115 | 0.132 | 0.153 | 0.157 | 0.151 | 0.123 |
| 6.75 | 0.176 | 0.172 | 0.151 | 0.119 | 0.095 | 0.076 |
| 7.25 | 0.126 | 0.116 | 0.089 | 0.066 | 0.057 | 0.052 |
| 7.75 | 0.074 | 0.074 | 0.059 | 0.046 | 0.042 | 0.038 |
| 8.25 | 0.063 | 0.054 | 0.042 | 0.033 | 0.032 | 0.030 |
| 8.75 | 0.031 | 0.029 | 0.024 | 0.023 | 0.024 | 0.024 |
| 9.25 | 0.015 | 0.019 | 0.020 | 0.020 | 0.021 | 0.022 |
| 9.75 | 0.020 | 0.022 | 0.023 | 0.022 | 0.022 | 0.021 |
| 10.25 | 0.019 | 0.022 | 0.024 | 0.022 | 0.021 | 0.020 |
| 10.75 | 0.018 | 0.024 | 0.023 | 0.021 | 0.020 | 0.018 |
| 11.25 | 0.024 | 0.023 | 0.020 | 0.017 | 0.017 | 0.014 |
| 11.75 | 0.014 | 0.017 | 0.017 | 0.014 | 0.013 | 0.010 |
| 12.25 | 0.017 | 0.017 | 0.013 | 0.010 | 0.009 | 0.008 |
| 12.75 | 0.012 | 0.008 | 0.007 | 0.006 | 0.006 | 0.006 |
| 13.25 | 0.003 | 0.003 | 0.004 | 0.004 | 0.004 | 0.005 |
| 13.75 | 0.001 | 0.002 | 0.003 | 0.003 | 0.004 | 0.004 |
| 14.25 | 0.001 | 0.002 | 0.003 | 0.003 | 0.003 | 0.003 |
| 14.75 | 0.001 | 0.002 | 0.002 | 0.002 | 0.003 | 0.003 |
| 15.25 | 0.001 | 0.002 | 0.002 | 0.002 | 0.002 | 0.003 |
| 15.75 | 0.001 | 0.001 | 0.001 | 0.002 | 0.002 | 0.002 |
| 16.25 | 0.001 | 0.001 | 0.001 | 0.001 | 0.002 | 0.002 |
| 16.75 | 0.000 | 0.001 | 0.001 | 0.001 | 0.002 | 0.002 |
| 17.25 | 0.000 | 0.000 | 0.001 | 0.001 | 0.002 | 0.002 |
| 17.75 | 0.000 | 0.001 | 0.001 | 0.001 | 0.002 | 0.002 |
| 18.25 | 0.001 | 0.001 | 0.001 | 0.001 | 0.002 | 0.002 |
| 18.75 | 0.000 | 0.001 | 0.001 | 0.002 | 0.002 | 0.002 |
| 19.25 | 0.000 | 0.001 | 0.002 | 0.002 | 0.002 | 0.002 |
| 19.75 | 0.002 | 0.002 | 0.002 | 0.002 | 0.002 | 0.002 |
| 20.25 | 0.002 | 0.001 | 0.001 | 0.001 | 0.002 | 0.002 |
| 20.75 | 0.001 | 0.001 | 0.001 | 0.001 | 0.002 | 0.002 |
| 21.25 | 0.001 | 0.001 | 0.001 | 0.002 | 0.002 | 0.003 |
| 21.75 | 0.000 | 0.001 | 0.001 | 0.002 | 0.002 | 0.003 |
| 22.25 | 0.000 | 0.001 | 0.002 | 0.003 | 0.003 | 0.003 |
| 22.75 | 0.001 | 0.002 | 0.003 | 0.003 | 0.003 | 0.003 |
| 23.25 | 0.003 | 0.003 | 0.003 | 0.003 | 0.003 | 0.002 |
| 23.75 | 0.002 | 0.004 | 0.004 | 0.003 | 0.003 | 0.002 |
| 24.25 | 0.005 | 0.004 | 0.003 | 0.002 | 0.002 | 0.002 |
| 24.75 | 0.004 | 0.003 | 0.002 | 0.002 | 0.002 | 0.002 |
| 25.25 | 0.002 | 0.002 | 0.002 | 0.002 | 0.002 | 0.002 |
| 25.75 | 0.001 | 0.002 | 0.002 | 0.001 | 0.001 | 0.001 |
| 26.25 | 0.001 | 0.001 | 0.001 | 0.001 | 0.001 | 0.001 |
| 26.75 | 0.001 | 0.001 | 0.001 | 0.001 | 0.001 | 0.001 |
| 27.25 | 0.000 | 0.000 | 0.001 | 0.001 | 0.002 | 0.002 |
| 27.75 | 0.000 | 0.001 | 0.002 | 0.002 | 0.002 | 0.002 |
| 28.25 | 0.001 | 0.003 | 0.003 | 0.002 | 0.002 | 0.001 |
| 28.75 | 0.005 | 0.004 | 0.003 | 0.002 | 0.001 | 0.001 |
| 29.25 | 0.004 | 0.002 | 0.002 | 0.001 | 0.001 | 0.001 |
| 29.75 | 0.002 | 0.001 | 0.001 | 0.001 | 0.001 | 0.001 |

The spectrum of Au in 1/THz, smoothed by a Gaussian of σ = 0.30 THz, up to 34.8 THz and without the empty rows:

| THz | Harmonic | 300 K | 600 K | 925 K | 1250 K | 1550 K |
| --- | --- | --- | --- | --- | --- | --- |
| 0.25 | 0.007 | 0.001 | 0.002 | 0.003 | 0.005 | 0.008 |
| 0.75 | 0.017 | 0.023 | 0.025 | 0.036 | 0.057 | 0.074 |
| 1.25 | 0.130 | 0.142 | 0.150 | 0.175 | 0.219 | 0.250 |
| 1.75 | 0.317 | 0.352 | 0.337 | 0.362 | 0.391 | 0.399 |
| 2.25 | 0.425 | 0.421 | 0.420 | 0.410 | 0.410 | 0.401 |
| 2.75 | 0.362 | 0.358 | 0.363 | 0.340 | 0.293 | 0.285 |
| 3.25 | 0.296 | 0.281 | 0.263 | 0.262 | 0.216 | 0.194 |
| 3.75 | 0.181 | 0.160 | 0.159 | 0.143 | 0.131 | 0.113 |
| 4.25 | 0.056 | 0.058 | 0.070 | 0.065 | 0.066 | 0.064 |
| 4.75 | 0.037 | 0.036 | 0.042 | 0.040 | 0.041 | 0.042 |
| 5.25 | 0.031 | 0.030 | 0.031 | 0.030 | 0.031 | 0.032 |
| 5.75 | 0.019 | 0.018 | 0.019 | 0.020 | 0.022 | 0.023 |
| 6.25 | 0.010 | 0.012 | 0.014 | 0.015 | 0.018 | 0.017 |
| 6.75 | 0.014 | 0.015 | 0.015 | 0.013 | 0.014 | 0.013 |
| 7.25 | 0.013 | 0.012 | 0.011 | 0.009 | 0.010 | 0.010 |
| 7.75 | 0.006 | 0.007 | 0.007 | 0.007 | 0.007 | 0.008 |
| 8.25 | 0.005 | 0.005 | 0.005 | 0.005 | 0.006 | 0.006 |
| 8.75 | 0.004 | 0.003 | 0.004 | 0.004 | 0.004 | 0.005 |
| 9.25 | 0.002 | 0.002 | 0.003 | 0.003 | 0.004 | 0.004 |
| 9.75 | 0.002 | 0.002 | 0.003 | 0.004 | 0.004 | 0.004 |
| 10.25 | 0.002 | 0.003 | 0.003 | 0.004 | 0.004 | 0.004 |
| 10.75 | 0.002 | 0.004 | 0.004 | 0.004 | 0.004 | 0.004 |
| 11.25 | 0.003 | 0.004 | 0.004 | 0.004 | 0.005 | 0.004 |
| 11.75 | 0.003 | 0.006 | 0.006 | 0.005 | 0.004 | 0.003 |
| 12.25 | 0.010 | 0.009 | 0.006 | 0.003 | 0.003 | 0.003 |
| 12.75 | 0.006 | 0.003 | 0.003 | 0.002 | 0.003 | 0.003 |
| 13.25 | 0.001 | 0.001 | 0.002 | 0.002 | 0.003 | 0.003 |
| 13.75 | 0.000 | 0.001 | 0.002 | 0.003 | 0.003 | 0.003 |
| 14.25 | 0.000 | 0.002 | 0.004 | 0.004 | 0.004 | 0.003 |
| 14.75 | 0.003 | 0.005 | 0.005 | 0.005 | 0.003 | 0.003 |
| 15.25 | 0.008 | 0.007 | 0.006 | 0.004 | 0.003 | 0.003 |
| 15.75 | 0.012 | 0.007 | 0.005 | 0.003 | 0.002 | 0.002 |
| 16.25 | 0.006 | 0.003 | 0.003 | 0.002 | 0.002 | 0.002 |
| 16.75 | 0.000 | 0.001 | 0.002 | 0.002 | 0.001 | 0.001 |
| 17.25 | 0.000 | 0.001 | 0.001 | 0.001 | 0.001 | 0.001 |
| 17.75 | 0.000 | 0.000 | 0.000 | 0.001 | 0.001 | 0.001 |
| 18.25 | 0.000 | 0.000 | 0.000 | 0.000 | 0.001 | 0.001 |

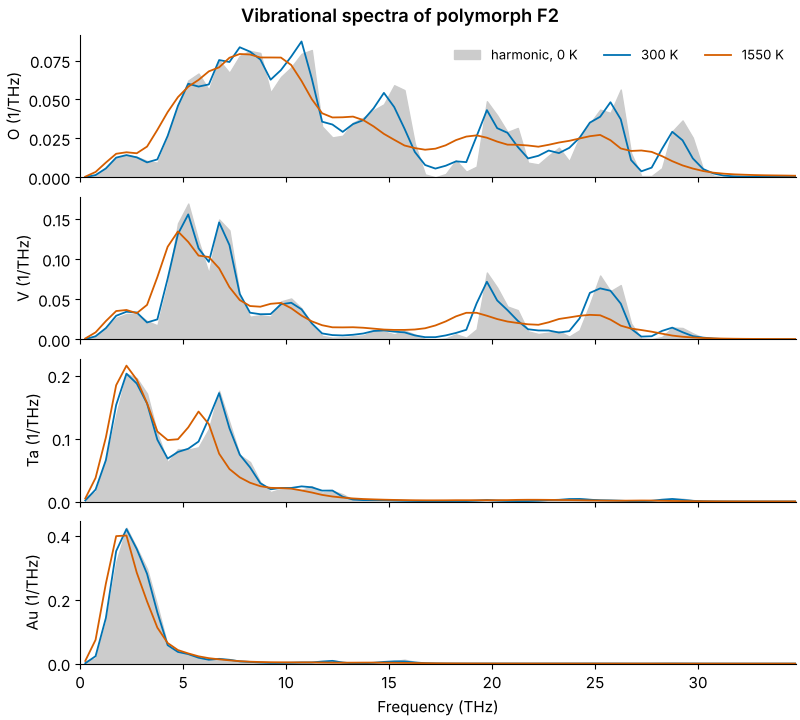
Each element's vibrational spectrum in polymorph F2, from its velocities at 300 and 1550 K, over the harmonic spectrum of the same box at 0 K (grey). Each curve has an area of 1.

Each element's mean frequency is the first moment of its spectrum before smoothing, from 0.2 THz to a quarter above the highest harmonic mode. Broad tails count in it, so it can rise while the peaks fall. The table has it in THz, with the error from the scatter between parts of the run, and its change from the harmonic one.

| Element | Harmonic | 300 K | 600 K | 925 K | 1250 K | 1550 K |
| --- | --- | --- | --- | --- | --- | --- |
| O | 13.58 | 13.45 ± 0.08 (−1.0%) | 13.46 ± 0.04 (−0.9%) | 13.24 ± 0.05 (−2.5%) | 13.01 ± 0.08 (−4.2%) | 12.80 ± 0.03 (−5.7%) |
| V | 11.78 | 11.83 ± 0.10 (+0.4%) | 11.59 ± 0.07 (−1.7%) | 11.44 ± 0.09 (−2.9%) | 11.20 ± 0.09 (−5.0%) | 11.03 ± 0.10 (−6.4%) |
| Ta | 5.38 | 5.47 ± 0.01 (+1.7%) | 5.40 ± 0.05 (+0.3%) | 5.18 ± 0.07 (−3.7%) | 5.14 ± 0.03 (−4.5%) | 4.97 ± 0.05 (−7.8%) |
| Au | 3.13 | 3.11 ± 0.01 (−0.7%) | 3.12 ± 0.03 (−0.4%) | 3.04 ± 0.03 (−3.0%) | 2.95 ± 0.01 (−5.8%) | 2.88 ± 0.02 (−8.1%) |

## Core-level photoemission of TaVAu2O6, polymorph F2

A core electron's binding energy is the cost of taking it out, and has two parts. The first is the depth of its level in the ground state, which follows the electrostatic potential at the atom. The second is the energy that the other electrons gain as they screen the hole. The second's change between crystals can outweigh the first's, so both are calculated. What the hole adds to the depth is E(hole) − E(ground) + the level in that supercell + the images' correction, or in a metal less the Fermi level in place of that correction. Softer PAW files move the zero of all levels, so a supercell's level differs from that in the crystal's own cell.

The depths come from the crystal's own cell, in r²SCAN at a cutoff of 500 eV, on the structure that r²SCAN+rVV10 relaxed. They are repeated in LAK, a meta-GGA of another design, for an error bar. A level includes exchange and correlation, and feels the potential over its own shell, so its shifts differ from shell to shell, and from those of the electrostatic potential at the core. The holes are made one at a time in supercells, in the same functional at 450 eV with the atoms held, and with softer PAW files for the atoms that only screen. They are made on sites that are picked to differ in depth and in neighbours, and each other site takes the screening of the one that is most like it in both.

Every energy with a hole holds a constant of that atom's PAW file, so the sums below aren't binding energies, and only their differences between crystals or sites have meaning. Each crystal's energies are counted from its own valence top, or from its Fermi level if it has no gap. A spectrometer counts from the Fermi level, whose place in a gap depends on the sample, so a measurement would shift all of one insulator's lines together, and their spacings are the safer test. Spin–orbit partners, multiplets and satellites aren't calculated.

Ordering of polymorph F2: F2-1, C2/m, 20 atoms, standing for orderings with 100% of the polymorph's weight at 300 K. Taken as metals: Au.

For reference, Ta9VO25, V2O5, Au2O3 and Au are relaxed in the same way and put through the same calculation. They made up the lowest mixture of competing phases at 0 K in the learned potential of the structure search. DFT may favour another mixture, so a sample that split could hold other phases, with other spectra.

### TaVAu2O6, polymorph F2, ordering F2-1

Within 0.02 Å its space group is C2/m, and its cell of 20 atoms has these vectors in Å, which fix x, y and z: a₁ = (1.1640, 0.0000, -5.1758); a₂ = (0.0000, -5.7885, 0.0000); a₃ = (-8.8859, 2.8943, -0.0313). Each atom's number in VASP's tables for this cell (a supercell has its own), its site and its fractional coordinates are:

```
  1 O1    0.42160 0.62473 0.75460
  2 O2    0.98379 0.38773 0.77545
  3 O3    0.00000 0.50000 0.50000
  4 O3    0.00000 0.00000 0.50000
  5 O4    0.46192 0.24905 0.49809
  6 O4    0.53808 0.75095 0.50191
  7 O1    0.57840 0.37527 0.24540
  8 O1    0.57840 0.87013 0.24540
  9 O1    0.42160 0.12987 0.75460
 10 O5    0.88089 0.88474 0.76948
 11 O2    0.01621 0.61227 0.22455
 12 O5    0.11911 0.11526 0.23052
 13 V1    0.43565 0.15349 0.30698
 14 V1    0.56435 0.84651 0.69303
 15 Ta1   0.83528 0.68802 0.37605
 16 Ta1   0.16473 0.31198 0.62395
 17 Au1   0.00000 0.50000 0.00000
 18 Au2   0.00000 0.00000 0.00000
 19 Au3   0.50000 0.74736 0.00000
 20 Au3   0.50000 0.25264 0.00000
```

| Site | Atoms in the cell | Neighbours (within 1.2 times either atom's nearest, as they are or scaled by covalent radii, with no atom but hydrogen between; a cation among anions lists only those) |
| --- | --- | --- |
| O1 | 4 | 1 V at 1.79 Å; 1 Au at 2.13 Å; 1 Ta at 2.14 Å |
| O2 | 2 | 1 Ta at 1.81 Å; 1 Au at 1.98 Å |
| O3 | 2 | 2 Ta at 1.91 Å |
| O4 | 2 | 1 V at 1.67 Å; 1 Ta at 2.12 Å |
| O5 | 2 | 1 V at 1.67 Å; 1 Au at 2.01 Å |
| V1 | 2 | 4 O at 1.67–1.79 Å |
| Ta1 | 2 | 6 O at 1.81–2.14 Å |
| Au1 | 1 | 2 O at 1.98 Å |
| Au2 | 1 | 2 O at 2.01 Å |
| Au3 | 2 | 2 O at 2.13 Å |

The ground state in r²SCAN, on a 5×4×3 mesh, where the highest filled level is at 5.2811 and the lowest empty one at 6.2589 eV. Its core levels, by atom, are:

```
       N       E                     dE             d eps       ncg     rms          rms(c)
DAV:  15    -0.444978621246E+03   -0.18743E-07   -0.68243E-06  5952   0.266E-02
   1 F= -.44497862E+03 E0= -.44497862E+03  d E =-.127478E-10

the core state eigenenergies are
   1-  1s   -514.3637
   2-  1s   -513.6702
   3-  1s   -513.5764
   4-  1s   -513.5764
   5-  1s   -513.9410
   6-  1s   -513.9407
   7-  1s   -514.3639
   8-  1s   -514.3639
   9-  1s   -514.3637
  10-  1s   -514.3383
  11-  1s   -513.6703
  12-  1s   -514.3388
  13-  1s  -5402.4630  2s   -608.6559  2p   -509.8134
  14-  1s  -5402.4627  2s   -608.6557  2p   -509.8132
  15-  1s -67524.6503  2s -11633.1565  2p -10201.7458  3s  -2675.8065  3p  -2248.6683
       3d  -1751.5421  4s   -549.1789  4p   -408.1982  4d   -227.2576  4f    -26.1979
  16-  1s -67524.6502  2s -11633.1563  2p -10201.7456  3s  -2675.8063  3p  -2248.6682
       3d  -1751.5420  4s   -549.1788  4p   -408.1980  4d   -227.2574  4f    -26.1977
  17-  1s -80954.8311  2s -14320.9010  2p -12387.7165  3s  -3394.8042  3p  -2832.5063
       3d  -2233.7559  4s   -743.2618  4p   -557.8337  4d   -334.9446  4f    -87.1879
  18-  1s -80954.8210  2s -14320.8794  2p -12387.6948  3s  -3394.7892  3p  -2832.4914
       3d  -2233.7393  4s   -743.2560  4p   -557.8285  4d   -334.9395  4f    -87.1849
  19-  1s -80954.6546  2s -14320.6905  2p -12387.5062  3s  -3394.6006  3p  -2832.3028
       3d  -2233.5495  4s   -743.0664  4p   -557.6380  4d   -334.7478  4f    -86.9934
  20-  1s -80954.6546  2s -14320.6905  2p -12387.5062  3s  -3394.6006  3p  -2832.3028
       3d  -2233.5495  4s   -743.0664  4p   -557.6380  4d   -334.7478  4f    -86.9934
```

The ground state in LAK, on a 5×4×3 mesh, where the highest filled level is at 5.5425 and the lowest empty one at 6.6339 eV. Its core levels, by atom, are:

```
       N       E                     dE             d eps       ncg     rms          rms(c)
DAV:  13     0.212280791573E+03   -0.22370E-05   -0.12296E-05  5968   0.348E-02
   1 F= 0.21228079E+03 E0= 0.21228079E+03  d E =-.248657E-71

the core state eigenenergies are
   1-  1s   -514.7859
   2-  1s   -514.0599
   3-  1s   -514.0249
   4-  1s   -514.0252
   5-  1s   -514.4245
   6-  1s   -514.4241
   7-  1s   -514.7861
   8-  1s   -514.7904
   9-  1s   -514.7902
  10-  1s   -514.7888
  11-  1s   -514.0600
  12-  1s   -514.7893
  13-  1s  -5411.1530  2s   -612.6372  2p   -514.2282
  14-  1s  -5411.1528  2s   -612.6370  2p   -514.2280
  15-  1s -67556.9469  2s -11652.7974  2p -10223.1990  3s  -2684.2403  3p  -2257.5646
       3d  -1761.7158  4s   -553.1707  4p   -412.1625  4d   -231.1734  4f    -29.1189
  16-  1s -67556.9467  2s -11652.7973  2p -10223.1988  3s  -2684.2402  3p  -2257.5644
       3d  -1761.7156  4s   -553.1705  4p   -412.1623  4d   -231.1732  4f    -29.1187
  17-  1s -80988.6197  2s -14342.1508  2p -12411.0487  3s  -3404.1652  3p  -2842.4145
       3d  -2244.9868  4s   -747.5762  4p   -562.0904  4d   -339.2454  4f    -90.8490
  18-  1s -80988.6240  2s -14342.1426  2p -12411.0404  3s  -3404.1642  3p  -2842.4136
       3d  -2244.9843  4s   -747.5849  4p   -562.0991  4d   -339.2538  4f    -90.8595
  19-  1s -80988.4702  2s -14341.9652  2p -12410.8634  3s  -3403.9878  3p  -2842.2373
       3d  -2244.8068  4s   -747.4078  4p   -561.9205  4d   -339.0732  4f    -90.6791
  20-  1s -80988.4702  2s -14341.9652  2p -12410.8634  3s  -3403.9878  3p  -2842.2373
       3d  -2244.8068  4s   -747.4077  4p   -561.9205  4d   -339.0732  4f    -90.6791
```

A level's depth is the highest filled level less its own energy:

| Site | Shell | Depth in r²SCAN (eV) | Depth in LAK (eV) |
| --- | --- | --- | --- |
| O1 | 1s | 519.645 | 520.331 |
| O2 | 1s | 518.951 | 519.602 |
| O3 | 1s | 518.858 | 519.568 |
| O4 | 1s | 519.222 | 519.967 |
| O5 | 1s | 519.620 | 520.332 |
| V1 | 2p | 515.094 | 519.771 |
| Ta1 | 4f | 31.479 | 34.661 |
| Au1 | 4f | 92.469 | 96.392 |
| Au2 | 4f | 92.466 | 96.402 |
| Au3 | 4f | 92.274 | 96.222 |

Its holes are made in a supercell of 80 atoms, in which a hole's images lie at least 9.8 Å away. The electron leaves the cell, whose charge a uniform background cancels.

The charge's images are screened by the electrons' permittivity, which r²SCAN gives, for independent particles and at zero frequency, as:

```
  frequency dependent      REAL DIELECTRIC FUNCTION (independent particle, no local field effects) density-density
     E(ev)        X           Y           Z          XY          YZ          ZX
  --------------------------------------------------------------------------------------------------------------
    0.000000    8.084043    9.057792    8.455593    0.000000    0.000000   -0.224518
```

With it, Ewald's sum for a point charge in this supercell gives 0.238 eV, which the images have taken off the hole's energy and is added back.

A hole in O1's 1s shell, on a 3×2×2 mesh. The settings with the hole are below, and then the last cycles without it and with it.

```
ENCUT = 450
LREAL = Auto
NBANDS = 332
ISMEAR = 0
SIGMA = 0.03
METAGGA = R2SCAN
ICORELEVEL = 2
CLNT = 1
CLN = 1
CLL = 0
CLZ = 1
NELECT = 640.0

       N       E                     dE             d eps       ncg     rms          rms(c)
DAV:   9    -0.175158458552E+04    0.80109E-04   -0.30311E-03  7056   0.137E-01    0.880E-02
DAV:  10    -0.175158456683E+04    0.18686E-04   -0.72949E-04  6344   0.697E-02
   1 F= -.17515846E+04 E0= -.17515846E+04  d E =-.457897E-22
the core state eigenenergies are
   1-  1s   -515.9156

       N       E                     dE             d eps       ncg     rms          rms(c)
DAV:  15    -0.188178385841E+04   -0.12326E-05   -0.14281E-03  6552   0.875E-02    0.626E-02
DAV:  16    -0.188178381488E+04    0.43533E-04   -0.20813E-04  3464   0.481E-02
   1 F= -.18817838E+04 E0= -.18817838E+04  d E =-.402631E-31
```

VASP's list of core levels for the supercell without the hole has it at -515.9156 eV. So the hole adds (-1881.784) − (-1751.585) + (-515.916) + 0.238 = -645.877 eV to the level's depth.

A hole in O2's 1s shell, on a 3×2×2 mesh. The settings with the hole are below, and then the last cycles without it and with it.

```
ENCUT = 450
LREAL = Auto
NBANDS = 332
ISMEAR = 0
SIGMA = 0.03
METAGGA = R2SCAN
ICORELEVEL = 2
CLNT = 1
CLN = 1
CLL = 0
CLZ = 1
NELECT = 640.0

       N       E                     dE             d eps       ncg     rms          rms(c)
DAV:   9    -0.175159044708E+04    0.18260E-03   -0.19879E-03  7112   0.127E-01    0.102E-01
DAV:  10    -0.175159046140E+04   -0.14316E-04   -0.79546E-04  6472   0.645E-02
   1 F= -.17515905E+04 E0= -.17515905E+04  d E =-.483855E-21
the core state eigenenergies are
   1-  1s   -515.2237

       N       E                     dE             d eps       ncg     rms          rms(c)
DAV:  13    -0.188235054031E+04    0.68298E-04   -0.12619E-03  5952   0.998E-02    0.972E-02
DAV:  14    -0.188235052913E+04    0.11185E-04   -0.68632E-04  5680   0.562E-02
   1 F= -.18823505E+04 E0= -.18823505E+04  d E =-.555241E-11
```

VASP's list of core levels for the supercell without the hole has it at -515.2237 eV. So the hole adds (-1882.351) − (-1751.590) + (-515.224) + 0.238 = -645.746 eV to the level's depth.

A hole in O3's 1s shell, on a 3×2×2 mesh. The settings with the hole are below, and then the last cycles without it and with it.

```
ENCUT = 450
LREAL = Auto
NBANDS = 332
ISMEAR = 0
SIGMA = 0.03
METAGGA = R2SCAN
ICORELEVEL = 2
CLNT = 1
CLN = 1
CLL = 0
CLZ = 1
NELECT = 640.0

       N       E                     dE             d eps       ncg     rms          rms(c)
DAV:   9    -0.175158457274E+04    0.13617E-03   -0.16722E-03  7008   0.107E-01    0.900E-02
DAV:  10    -0.175158455167E+04    0.21062E-04   -0.41930E-04  4784   0.516E-02
   1 F= -.17515846E+04 E0= -.17515846E+04  d E =-.426482E-22
the core state eigenenergies are
   1-  1s   -515.1204

       N       E                     dE             d eps       ncg     rms          rms(c)
DAV:  13    -0.188211367458E+04    0.10220E-03   -0.59470E-04  5248   0.721E-02    0.795E-02
DAV:  14    -0.188211368908E+04   -0.14497E-04   -0.67956E-04  6064   0.545E-02
   1 F= -.18821137E+04 E0= -.18821137E+04  d E =-.208423E-30
```

VASP's list of core levels for the supercell without the hole has it at -515.1204 eV. So the hole adds (-1882.114) − (-1751.585) + (-515.120) + 0.238 = -645.412 eV to the level's depth.

A hole in O4's 1s shell, on a 3×2×2 mesh. The settings with the hole are below, and then the last cycles without it and with it.

```
ENCUT = 450
LREAL = Auto
NBANDS = 332
ISMEAR = 0
SIGMA = 0.03
METAGGA = R2SCAN
ICORELEVEL = 2
CLNT = 1
CLN = 1
CLL = 0
CLZ = 1
NELECT = 640.0

       N       E                     dE             d eps       ncg     rms          rms(c)
DAV:  10    -0.175159721432E+04    0.11195E-04   -0.87961E-04  6832   0.751E-02    0.648E-02
DAV:  11    -0.175159717249E+04    0.41827E-04   -0.18139E-04  3400   0.460E-02
   1 F= -.17515972E+04 E0= -.17515972E+04  d E =-.142228E-26
the core state eigenenergies are
   1-  1s   -515.4866

       N       E                     dE             d eps       ncg     rms          rms(c)
DAV:  16    -0.188219165776E+04    0.56611E-03   -0.85466E-04  6608   0.112E-01    0.997E-02
DAV:  17    -0.188219164077E+04    0.16990E-04   -0.25442E-04  4064   0.395E-02
   1 F= -.18821916E+04 E0= -.18821916E+04  d E =-.175919E-11
```

VASP's list of core levels for the supercell without the hole has it at -515.4866 eV. So the hole adds (-1882.192) − (-1751.597) + (-515.487) + 0.238 = -645.843 eV to the level's depth.

A hole in O5's 1s shell, on a 3×2×2 mesh. The settings with the hole are below, and then the last cycles without it and with it.

```
ENCUT = 450
LREAL = Auto
NBANDS = 332
ISMEAR = 0
SIGMA = 0.03
METAGGA = R2SCAN
ICORELEVEL = 2
CLNT = 1
CLN = 1
CLL = 0
CLZ = 1
NELECT = 640.0

       N       E                     dE             d eps       ncg     rms          rms(c)
DAV:  10    -0.175160150073E+04   -0.29337E-05   -0.85901E-04  6616   0.665E-02    0.487E-02
DAV:  11    -0.175160145731E+04    0.43417E-04   -0.95274E-05  2944   0.372E-02
   1 F= -.17516015E+04 E0= -.17516015E+04  d E =-.135654E-18
the core state eigenenergies are
   1-  1s   -515.8936

       N       E                     dE             d eps       ncg     rms          rms(c)
DAV:  20    -0.188196062514E+04    0.15992E-03   -0.38145E-04  4840   0.683E-02    0.826E-02
DAV:  21    -0.188196060445E+04    0.20694E-04   -0.59555E-04  5248   0.549E-02
   1 F= -.18819606E+04 E0= -.18819606E+04  d E =-.257783E-14
```

VASP's list of core levels for the supercell without the hole has it at -515.8936 eV. So the hole adds (-1881.961) − (-1751.601) + (-515.894) + 0.238 = -646.015 eV to the level's depth.

A hole in V1's 2p shell, on a 3×2×2 mesh. The settings with the hole are below, and then the last cycles without it and with it.

```
ENCUT = 450
LREAL = Auto
NBANDS = 333
ISMEAR = 0
SIGMA = 0.03
NELECT = 642.0
METAGGA = R2SCAN
ICORELEVEL = 2
CLNT = 2
CLN = 2
CLL = 1
CLZ = 1

       N       E                     dE             d eps       ncg     rms          rms(c)
DAV:  10    -0.175384975040E+04    0.78096E-04   -0.47350E-03  9444   0.253E-01    0.980E-02
DAV:  11    -0.175384975080E+04   -0.40812E-06   -0.72441E-04  7272   0.797E-02
   1 F= -.17538498E+04 E0= -.17538498E+04  d E =-.289943E-13
the core state eigenenergies are
  49-  1s  -5403.7807  2s   -609.9937  2p   -511.1484

       N       E                     dE             d eps       ncg     rms          rms(c)
DAV:  20    -0.204349114493E+04    0.15959E-03   -0.24359E-04  3088   0.850E-02    0.536E-02
DAV:  21    -0.204349115893E+04   -0.13996E-04   -0.35614E-04  4856   0.521E-02
   1 F= -.20434912E+04 E0= -.20434909E+04  d E =-.542989E-03
```

VASP's list of core levels for the supercell without the hole has it at -511.1484 eV. So the hole adds (-2043.491) − (-1753.850) + (-511.148) + 0.238 = -800.552 eV to the level's depth.

The hole in Ta1 gave nothing, since the electrons didn't settle.

A hole in Au1's 4f shell, on a 3×2×2 mesh. The settings with the hole are below, and then the last cycles without it and with it.

```
ENCUT = 450
LREAL = Auto
NBANDS = 336
ISMEAR = 0
SIGMA = 0.03
NELECT = 648.0
METAGGA = R2SCAN
ICORELEVEL = 2
CLNT = 4
CLN = 4
CLL = 3
CLZ = 1

       N       E                     dE             d eps       ncg     rms          rms(c)
DAV:   9    -0.175088755837E+04    0.58558E-04   -0.15583E-03  7312   0.116E-01    0.703E-02
DAV:  10    -0.175088754474E+04    0.13630E-04   -0.30674E-04  4360   0.615E-02
   1 F= -.17508875E+04 E0= -.17508875E+04  d E =-.589167E-60
the core state eigenenergies are
  65-  1s -80956.2911  2s -14322.3616  2p -12389.1773  3s  -3396.2615  3p  -2833.9635
       3d  -2235.2137  4s   -744.7135  4p   -559.2849  4d   -336.3952  4f    -88.6373

       N       E                     dE             d eps       ncg     rms          rms(c)
DAV:  13    -0.211997987568E+04    0.28946E-03   -0.46724E-03  8056   0.169E-01    0.166E-01
DAV:  14    -0.211997988386E+04   -0.81751E-05   -0.51461E-04  5072   0.612E-02
   1 F= -.21199799E+04 E0= -.21199799E+04  d E =-.119588E-45
```

VASP's list of core levels for the supercell without the hole has it at -88.6373 eV. So the hole adds (-2119.980) − (-1750.888) + (-88.637) + 0.238 = -457.492 eV to the level's depth.

A hole in Au3's 4f shell, on a 3×2×2 mesh. The settings with the hole are below, and then the last cycles without it and with it.

```
ENCUT = 450
LREAL = Auto
NBANDS = 336
ISMEAR = 0
SIGMA = 0.03
NELECT = 648.0
METAGGA = R2SCAN
ICORELEVEL = 2
CLNT = 4
CLN = 4
CLL = 3
CLZ = 1

       N       E                     dE             d eps       ncg     rms          rms(c)
DAV:   8    -0.175089014802E+04    0.12139E-03   -0.41904E-03  8208   0.154E-01    0.109E-01
DAV:   9    -0.175089011962E+04    0.28400E-04   -0.75474E-04  6296   0.841E-02
   1 F= -.17508901E+04 E0= -.17508901E+04  d E =-.960832E-58
the core state eigenenergies are
  65-  1s -80956.1101  2s -14322.1469  2p -12388.9628  3s  -3396.0539  3p  -2833.7560
       3d  -2235.0033  4s   -744.5144  4p   -559.0854  4d   -336.1947  4f    -88.4391

       N       E                     dE             d eps       ncg     rms          rms(c)
DAV:  13    -0.212008303374E+04    0.46228E-03   -0.53356E-03  8168   0.183E-01    0.168E-01
DAV:  14    -0.212008303857E+04   -0.48313E-05   -0.76438E-04  6088   0.868E-02
   1 F= -.21200830E+04 E0= -.21200830E+04  d E =-.101988E-28
```

VASP's list of core levels for the supercell without the hole has it at -88.4391 eV. So the hole adds (-2120.083) − (-1750.890) + (-88.439) + 0.238 = -457.394 eV to the level's depth.

| Site | Depth (eV) | Hole taken from | What it adds (eV) | Sum (eV) |
| --- | --- | --- | --- | --- |
| O1 | 519.645 | O1 | -645.877 | -126.232 |
| O2 | 518.951 | O2 | -645.746 | -126.795 |
| O3 | 518.858 | O3 | -645.412 | -126.554 |
| O4 | 519.222 | O4 | -645.843 | -126.621 |
| O5 | 519.620 | O5 | -646.015 | -126.395 |
| V1 | 515.094 | V1 | -800.552 | -285.457 |
| Au1 | 92.469 | Au1 | -457.492 | -365.023 |
| Au2 | 92.466 | Au1 | -457.492 | -365.026 |
| Au3 | 92.274 | Au3 | -457.394 | -365.120 |

### Ta9VO25, a competing phase

Within 0.02 Å its space group is I-4, and its cell of 35 atoms has these vectors in Å, which fix x, y and z: a₁ = (0.0000, 0.0000, -3.8271); a₂ = (7.8463, -7.8463, -1.9135); a₃ = (-7.8463, -7.8463, 1.9135). Each atom's number in VASP's tables for this cell (a supercell has its own), its site and its fractional coordinates are:

```
  1 O1    0.83364 0.98139 0.12851
  2 O1    0.18497 0.12851 0.01861
  3 O1    0.29486 0.87150 0.98139
  4 O1    0.68653 0.01861 0.87150
  5 O2    0.25000 0.50000 0.50000
  6 O3    0.50458 0.13441 0.63962
  7 O3    0.36101 0.63962 0.86559
  8 O3    0.13503 0.36038 0.13441
  9 O3    0.99937 0.86559 0.36038
 10 O4    0.93277 0.10561 0.45975
 11 O5    0.75669 0.20958 0.23095
 12 O5    0.03373 0.23095 0.79042
 13 O5    0.47426 0.76905 0.20958
 14 O5    0.73532 0.79042 0.76905
 15 O6    0.80236 0.56348 0.66787
 16 O6    0.63416 0.66787 0.43652
 17 O6    0.86551 0.33213 0.56348
 18 O4    0.96162 0.45975 0.89439
 19 O7    0.39902 0.01086 0.30534
 20 O7    0.59013 0.30534 0.98914
 21 O7    0.90633 0.69466 0.01086
 22 O7    0.10453 0.98914 0.69466
 23 O4    0.57863 0.89439 0.54025
 24 O4    0.52698 0.54025 0.10561
 25 O6    0.69797 0.43652 0.33213
 26 V1    0.00000 0.00000 0.00000
 27 Ta1   0.97169 0.17611 0.61718
 28 Ta2   0.86547 0.05721 0.29427
 29 Ta2   0.62841 0.94279 0.70573
 30 Ta2   0.07732 0.29427 0.94279
 31 Ta2   0.42880 0.70573 0.05721
 32 Ta1   0.85220 0.61718 0.82389
 33 Ta1   0.64549 0.38282 0.17611
 34 Ta1   0.53062 0.82389 0.38282
 35 Ta3   0.75000 0.50000 0.50000
```

| Site | Atoms in the cell | Neighbours (within 1.2 times either atom's nearest, as they are or scaled by covalent radii, with no atom but hydrogen between; a cation among anions lists only those) |
| --- | --- | --- |
| O1 | 4 | 1 V at 1.71 Å; 1 Ta at 2.02 Å |
| O2 | 1 | 2 Ta at 1.91 Å |
| O3 | 4 | 3 Ta at 1.98–2.25 Å |
| O4 | 4 | 2 Ta at 1.91 Å |
| O5 | 4 | 2 Ta at 1.83–2.02 Å |
| O6 | 4 | 2 Ta at 1.83–1.99 Å |
| O7 | 4 | 3 Ta at 1.97–2.25 Å |
| V1 | 1 | 4 O at 1.71 Å |
| Ta1 | 4 | 6 O at 1.83–2.25 Å |
| Ta2 | 4 | 6 O at 1.83–2.25 Å |
| Ta3 | 1 | 6 O at 1.91–1.99 Å |

The ground state in r²SCAN, on a 6×2×2 mesh, where the highest filled level is at 2.7345 and the lowest empty one at 5.8121 eV. Its core levels, by atom, are:

```
       N       E                     dE             d eps       ncg     rms          rms(c)
DAV:  15    -0.733235410188E+03    0.14146E-05   -0.41050E-05  4976   0.512E-02
   1 F= -.73323541E+03 E0= -.73323541E+03  d E =-.190174E-58

the core state eigenenergies are
   1-  1s   -514.2174
   2-  1s   -514.2174
   3-  1s   -514.2174
   4-  1s   -514.2174
   5-  1s   -513.4868
   6-  1s   -514.4414
   7-  1s   -514.4414
   8-  1s   -514.4414
   9-  1s   -514.4414
  10-  1s   -513.9385
  11-  1s   -514.1561
  12-  1s   -514.1562
  13-  1s   -514.1561
  14-  1s   -514.1561
  15-  1s   -514.1805
  16-  1s   -514.1805
  17-  1s   -514.1805
  18-  1s   -513.9384
  19-  1s   -514.4612
  20-  1s   -514.4612
  21-  1s   -514.4612
  22-  1s   -514.4612
  23-  1s   -513.9385
  24-  1s   -513.9385
  25-  1s   -514.1805
  26-  1s  -5403.0083  2s   -609.2906  2p   -510.4416
  27-  1s -67525.4006  2s -11633.9172  2p -10202.5062  3s  -2676.5706  3p  -2249.4325
       3d  -1752.3062  4s   -549.9536  4p   -408.9744  4d   -228.0358  4f    -26.9789
  28-  1s -67525.3939  2s -11633.9088  2p -10202.4978  3s  -2676.5620  3p  -2249.4239
       3d  -1752.2976  4s   -549.9440  4p   -408.9646  4d   -228.0258  4f    -26.9688
  29-  1s -67525.3939  2s -11633.9089  2p -10202.4979  3s  -2676.5620  3p  -2249.4239
       3d  -1752.2976  4s   -549.9440  4p   -408.9646  4d   -228.0258  4f    -26.9688
  30-  1s -67525.3939  2s -11633.9088  2p -10202.4978  3s  -2676.5620  3p  -2249.4239
       3d  -1752.2976  4s   -549.9440  4p   -408.9646  4d   -228.0258  4f    -26.9688
  31-  1s -67525.3939  2s -11633.9088  2p -10202.4978  3s  -2676.5620  3p  -2249.4239
       3d  -1752.2976  4s   -549.9440  4p   -408.9646  4d   -228.0258  4f    -26.9688
  32-  1s -67525.4006  2s -11633.9172  2p -10202.5062  3s  -2676.5706  3p  -2249.4325
       3d  -1752.3062  4s   -549.9536  4p   -408.9743  4d   -228.0358  4f    -26.9789
  33-  1s -67525.4006  2s -11633.9172  2p -10202.5062  3s  -2676.5706  3p  -2249.4325
       3d  -1752.3062  4s   -549.9536  4p   -408.9743  4d   -228.0358  4f    -26.9789
  34-  1s -67525.4006  2s -11633.9172  2p -10202.5062  3s  -2676.5706  3p  -2249.4325
       3d  -1752.3062  4s   -549.9536  4p   -408.9743  4d   -228.0358  4f    -26.9789
  35-  1s -67525.0899  2s -11633.6246  2p -10202.2128  3s  -2676.2831  3p  -2249.1450
       3d  -1752.0189  4s   -549.6807  4p   -408.7036  4d   -227.7683  4f    -26.7141
```

The ground state in LAK, on a 6×2×2 mesh, where the highest filled level is at 2.8674 and the lowest empty one at 6.1288 eV. Its core levels, by atom, are:

```
       N       E                     dE             d eps       ncg     rms          rms(c)
DAV:  11     0.172888504469E+03   -0.63247E-05   -0.19974E-05  4096   0.334E-02
   1 F= 0.17288850E+03 E0= 0.17288850E+03  d E =-.680932E-30

the core state eigenenergies are
   1-  1s   -514.7472
   2-  1s   -514.7479
   3-  1s   -514.7470
   4-  1s   -514.7471
   5-  1s   -513.9817
   6-  1s   -514.9470
   7-  1s   -514.9496
   8-  1s   -514.9502
   9-  1s   -514.9442
  10-  1s   -514.4580
  11-  1s   -514.6931
  12-  1s   -514.6930
  13-  1s   -514.6925
  14-  1s   -514.6926
  15-  1s   -514.7177
  16-  1s   -514.7174
  17-  1s   -514.7174
  18-  1s   -514.4578
  19-  1s   -514.9674
  20-  1s   -514.9700
  21-  1s   -514.9721
  22-  1s   -514.9662
  23-  1s   -514.4579
  24-  1s   -514.4581
  25-  1s   -514.7178
  26-  1s  -5411.7504  2s   -613.3226  2p   -514.9082
  27-  1s -67557.7495  2s -11653.6125  2p -10224.0136  3s  -2685.0599  3p  -2258.3842
       3d  -1762.5351  4s   -554.0021  4p   -412.9957  4d   -232.0088  4f    -29.9575
  28-  1s -67557.7459  2s -11653.6072  2p -10224.0083  3s  -2685.0546  3p  -2258.3788
       3d  -1762.5297  4s   -553.9961  4p   -412.9895  4d   -232.0025  4f    -29.9515
  29-  1s -67557.7459  2s -11653.6072  2p -10224.0083  3s  -2685.0546  3p  -2258.3788
       3d  -1762.5298  4s   -553.9961  4p   -412.9895  4d   -232.0025  4f    -29.9515
  30-  1s -67557.7459  2s -11653.6072  2p -10224.0082  3s  -2685.0546  3p  -2258.3788
       3d  -1762.5297  4s   -553.9961  4p   -412.9895  4d   -232.0025  4f    -29.9514
  31-  1s -67557.7459  2s -11653.6071  2p -10224.0082  3s  -2685.0546  3p  -2258.3788
       3d  -1762.5297  4s   -553.9961  4p   -412.9895  4d   -232.0025  4f    -29.9514
  32-  1s -67557.7495  2s -11653.6125  2p -10224.0135  3s  -2685.0599  3p  -2258.3841
       3d  -1762.5351  4s   -554.0021  4p   -412.9957  4d   -232.0088  4f    -29.9575
  33-  1s -67557.7495  2s -11653.6125  2p -10224.0135  3s  -2685.0599  3p  -2258.3841
       3d  -1762.5351  4s   -554.0021  4p   -412.9957  4d   -232.0088  4f    -29.9575
  34-  1s -67557.7495  2s -11653.6125  2p -10224.0136  3s  -2685.0599  3p  -2258.3842
       3d  -1762.5351  4s   -554.0021  4p   -412.9957  4d   -232.0088  4f    -29.9575
  35-  1s -67557.4281  2s -11653.3109  2p -10223.7112  3s  -2684.7640  3p  -2258.0882
       3d  -1762.2392  4s   -553.7218  4p   -412.7174  4d   -231.7330  4f    -29.6800
```

A level's depth is the highest filled level less its own energy:

| Site | Shell | Depth in r²SCAN (eV) | Depth in LAK (eV) |
| --- | --- | --- | --- |
| O1 | 1s | 516.952 | 517.615 |
| O2 | 1s | 516.221 | 516.849 |
| O3 | 1s | 517.176 | 517.815 |
| O4 | 1s | 516.673 | 517.325 |
| O5 | 1s | 516.891 | 517.560 |
| O6 | 1s | 516.915 | 517.585 |
| O7 | 1s | 517.196 | 517.836 |
| V1 | 2p | 513.176 | 517.776 |
| Ta1 | 4f | 29.713 | 32.825 |
| Ta2 | 4f | 29.703 | 32.819 |
| Ta3 | 4f | 29.449 | 32.547 |

Its holes are made in a supercell of 105 atoms, in which a hole's images lie at least 11.5 Å away. The electron leaves the cell, whose charge a uniform background cancels.

The charge's images are screened by the electrons' permittivity, which r²SCAN gives, for independent particles and at zero frequency, as:

```
  frequency dependent      REAL DIELECTRIC FUNCTION (independent particle, no local field effects) density-density
     E(ev)        X           Y           Z
  ------------------------------------------------
    0.000000    5.053647    5.053647    4.616463
```

Only the diagonal is shown and used.

With it, Ewald's sum for a point charge in this supercell gives 0.377 eV, which the images have taken off the hole's energy and is added back.

A hole in O1's 1s shell, on a 2×2×2 mesh. The settings with the hole are below, and then the last cycles without it and with it.

```
ENCUT = 450
LREAL = Auto
NBANDS = 406
ISMEAR = 0
SIGMA = 0.03
METAGGA = R2SCAN
ICORELEVEL = 2
CLNT = 1
CLN = 1
CLL = 0
CLZ = 1
NELECT = 780.0

       N       E                     dE             d eps       ncg     rms          rms(c)
DAV:   9    -0.212177754611E+04    0.28617E-03   -0.41600E-03  8415   0.168E-01    0.112E-01
DAV:  10    -0.212177748413E+04    0.61980E-04   -0.82554E-04  8235   0.887E-02
   1 F= -.21217775E+04 E0= -.21217775E+04  d E =-.237613E-19
the core state eigenenergies are
   1-  1s   -516.7731

       N       E                     dE             d eps       ncg     rms          rms(c)
DAV:  18    -0.225081296557E+04    0.14742E-03   -0.14228E-04  4515   0.536E-02    0.741E-02
DAV:  19    -0.225081297625E+04   -0.10672E-04   -0.10321E-04  4080   0.255E-02
   1 F= -.22508130E+04 E0= -.22508130E+04  d E =-.761793E-32
```

VASP's list of core levels for the supercell without the hole has it at -516.7731 eV. So the hole adds (-2250.813) − (-2121.777) + (-516.773) + 0.377 = -645.432 eV to the level's depth.

A hole in O2's 1s shell, on a 2×2×2 mesh. The settings with the hole are below, and then the last cycles without it and with it.

```
ENCUT = 450
LREAL = Auto
NBANDS = 406
ISMEAR = 0
SIGMA = 0.03
METAGGA = R2SCAN
ICORELEVEL = 2
CLNT = 1
CLN = 1
CLL = 0
CLZ = 1
NELECT = 780.0

       N       E                     dE             d eps       ncg     rms          rms(c)
DAV:  10    -0.212178857968E+04    0.13829E-03   -0.21521E-03  4040   0.119E-01    0.639E-02
DAV:  11    -0.212178856622E+04    0.13463E-04   -0.46154E-04  3140   0.573E-02
   1 F= -.21217886E+04 E0= -.21217886E+04  d E =-.387366E-28
the core state eigenenergies are
   1-  1s   -516.0624

       N       E                     dE             d eps       ncg     rms          rms(c)
DAV:  13    -0.225134580431E+04    0.44394E-06   -0.14102E-03  3300   0.698E-02    0.901E-02
DAV:  14    -0.225134585490E+04   -0.50598E-04   -0.62759E-04  3020   0.496E-02
   1 F= -.22513459E+04 E0= -.22513459E+04  d E =-.391499E-11
```

VASP's list of core levels for the supercell without the hole has it at -516.0624 eV. So the hole adds (-2251.346) − (-2121.789) + (-516.062) + 0.377 = -645.243 eV to the level's depth.

A hole in O6's 1s shell, on a 2×2×2 mesh. The settings with the hole are below, and then the last cycles without it and with it.

```
ENCUT = 450
LREAL = Auto
NBANDS = 406
ISMEAR = 0
SIGMA = 0.03
METAGGA = R2SCAN
ICORELEVEL = 2
CLNT = 1
CLN = 1
CLL = 0
CLZ = 1
NELECT = 780.0

       N       E                     dE             d eps       ncg     rms          rms(c)
DAV:   9    -0.212177174997E+04    0.25149E-03   -0.53097E-03  8430   0.201E-01    0.157E-01
DAV:  10    -0.212177173312E+04    0.16848E-04   -0.61535E-04  7530   0.665E-02
   1 F= -.21217717E+04 E0= -.21217717E+04  d E =-.183238E-15
the core state eigenenergies are
   1-  1s   -516.7542

       N       E                     dE             d eps       ncg     rms          rms(c)
DAV:  13    -0.225055757295E+04   -0.31833E-03   -0.16255E-03  7410   0.738E-02    0.732E-02
DAV:  14    -0.225055764154E+04   -0.68594E-04   -0.31000E-04  5010   0.410E-02
   1 F= -.22505576E+04 E0= -.22505576E+04  d E =-.228385E-29
```

VASP's list of core levels for the supercell without the hole has it at -516.7542 eV. So the hole adds (-2250.558) − (-2121.772) + (-516.754) + 0.377 = -645.164 eV to the level's depth.

A hole in O7's 1s shell, on a 2×2×2 mesh. The settings with the hole are below, and then the last cycles without it and with it.

```
ENCUT = 450
LREAL = Auto
NBANDS = 406
ISMEAR = 0
SIGMA = 0.03
METAGGA = R2SCAN
ICORELEVEL = 2
CLNT = 1
CLN = 1
CLL = 0
CLZ = 1
NELECT = 780.0

       N       E                     dE             d eps       ncg     rms          rms(c)
DAV:   8    -0.212176780915E+04    0.18028E-03   -0.10370E-03  7875   0.682E-02    0.623E-02
DAV:   9    -0.212176776524E+04    0.43910E-04   -0.21726E-04  4980   0.322E-02
   1 F= -.21217678E+04 E0= -.21217678E+04  d E =-.486265E-15
the core state eigenenergies are
   1-  1s   -517.0206

       N       E                     dE             d eps       ncg     rms          rms(c)
DAV:  13    -0.225021258037E+04   -0.14920E-03   -0.30327E-03  7245   0.103E-01    0.116E-01
DAV:  14    -0.225021253649E+04    0.43888E-04   -0.49517E-04  6375   0.525E-02
   1 F= -.22502125E+04 E0= -.22502125E+04  d E =-.101271E-26
```

VASP's list of core levels for the supercell without the hole has it at -517.0206 eV. So the hole adds (-2250.213) − (-2121.768) + (-517.021) + 0.377 = -645.089 eV to the level's depth.

A hole in V1's 2p shell, on a 2×2×2 mesh. The settings with the hole are below, and then the last cycles without it and with it.

```
ENCUT = 450
LREAL = Auto
NBANDS = 407
ISMEAR = 0
SIGMA = 0.03
NELECT = 782.0
METAGGA = R2SCAN
ICORELEVEL = 2
CLNT = 2
CLN = 2
CLL = 1
CLZ = 1

       N       E                     dE             d eps       ncg     rms          rms(c)
DAV:   8    -0.212407214904E+04    0.14691E-03   -0.58411E-03  4784   0.178E-01    0.744E-02
DAV:   9    -0.212407212290E+04    0.26136E-04   -0.35790E-04  2520   0.562E-02
   1 F= -.21240721E+04 E0= -.21240721E+04  d E =-.176316E-23
the core state eigenenergies are
  76-  1s  -5405.3420  2s   -611.6462  2p   -512.7941

       N       E                     dE             d eps       ncg     rms          rms(c)
DAV:  13    -0.241133144237E+04    0.14167E-02   -0.63152E-03  4688   0.642E-01    0.169E-01
DAV:  14    -0.241133138642E+04    0.55958E-04   -0.64049E-04  3192   0.160E-01
   1 F= -.24113314E+04 E0= -.24113314E+04  d E =-.501444E-58
```

VASP's list of core levels for the supercell without the hole has it at -512.7941 eV. So the hole adds (-2411.331) − (-2124.072) + (-512.794) + 0.377 = -799.677 eV to the level's depth.

The hole in Ta1 gave nothing, since the electrons didn't settle.

A hole in Ta3's 4f shell, on a 2×2×2 mesh. The settings with the hole are below, and then the last cycles without it and with it.

```
ENCUT = 450
LREAL = Auto
NBANDS = 407
ISMEAR = 0
SIGMA = 0.03
NELECT = 782.0
METAGGA = R2SCAN
ICORELEVEL = 2
CLNT = 3
CLN = 4
CLL = 3
CLZ = 1

       N       E                     dE             d eps       ncg     rms          rms(c)
DAV:  10    -0.212442132100E+04    0.36144E-03   -0.29199E-03  3576   0.114E-01    0.693E-02
DAV:  11    -0.212442136619E+04   -0.45195E-04   -0.48099E-04  2824   0.389E-02
   1 F= -.21244214E+04 E0= -.21244214E+04  d E =-.240049E-42
the core state eigenenergies are
  79-  1s -67527.4991  2s -11636.0287  2p -10204.6174  3s  -2678.6803  3p  -2251.5422
       3d  -1754.4169  4s   -552.0674  4p   -411.0894  4d   -230.1527  4f    -29.0931

       N       E                     dE             d eps       ncg     rms          rms(c)
DAV:  12    -0.231850340393E+04   -0.16219E-03   -0.96766E-04  3344   0.703E-02    0.137E+00
DAV:  13    -0.231850347475E+04   -0.70825E-04   -0.48707E-04  3000   0.514E-02
   1 F= -.23185035E+04 E0= -.23185035E+04  d E =-.631468E-73
```

VASP's list of core levels for the supercell without the hole has it at -29.0931 eV. So the hole adds (-2318.503) − (-2124.421) + (-29.093) + 0.377 = -222.799 eV to the level's depth.

| Site | Depth (eV) | Hole taken from | What it adds (eV) | Sum (eV) |
| --- | --- | --- | --- | --- |
| O1 | 516.952 | O1 | -645.432 | -128.480 |
| O2 | 516.221 | O2 | -645.243 | -129.022 |
| O3 | 517.176 | O7 | -645.089 | -127.913 |
| O4 | 516.673 | O6 | -645.164 | -128.491 |
| O5 | 516.891 | O6 | -645.164 | -128.273 |
| O6 | 516.915 | O6 | -645.164 | -128.249 |
| O7 | 517.196 | O7 | -645.089 | -127.893 |
| V1 | 513.176 | V1 | -799.677 | -286.501 |
| Ta1 | 29.713 | Ta3 | -222.799 | -193.085 |
| Ta2 | 29.703 | Ta3 | -222.799 | -193.095 |
| Ta3 | 29.449 | Ta3 | -222.799 | -193.350 |

### V2O5, a competing phase

Within 0.02 Å its space group is Pmmn, and its cell of 14 atoms has these vectors in Å, which fix x, y and z: a₁ = (-3.5365, 0.0000, 0.0000); a₂ = (0.0000, 0.0000, -4.2266); a₃ = (0.0000, -11.5601, 0.0000). Each atom's number in VASP's tables for this cell (a supercell has its own), its site and its fractional coordinates are:

```
  1 O1    0.50000 0.48456 0.64651
  2 O1    0.00000 0.51544 0.85349
  3 O1    0.50000 0.48456 0.35349
  4 O1    0.00000 0.51544 0.14651
  5 O2    0.50000 0.99650 0.81867
  6 O2    0.00000 0.00350 0.68133
  7 O2    0.50000 0.99650 0.18133
  8 O2    0.00000 0.00350 0.31867
  9 O3    0.50000 0.00534 0.50000
 10 O3    0.00000 0.99466 0.00000
 11 V1    0.50000 0.11128 0.64813
 12 V1    0.00000 0.88872 0.85187
 13 V1    0.50000 0.11128 0.35187
 14 V1    0.00000 0.88872 0.14813
```

| Site | Atoms in the cell | Neighbours (within 1.2 times either atom's nearest, as they are or scaled by covalent radii, with no atom but hydrogen between; a cation among anions lists only those) |
| --- | --- | --- |
| O1 | 4 | 1 V at 1.58 Å |
| O2 | 4 | 3 V at 1.87–2.03 Å |
| O3 | 2 | 2 V at 1.77 Å |
| V1 | 4 | 5 O at 1.58–2.03 Å |

The ground state in r²SCAN, on a 7×6×2 mesh, where the highest filled level is at 1.5400 and the lowest empty one at 3.5924 eV. Its core levels, by atom, are:

```
       N       E                     dE             d eps       ncg     rms          rms(c)
DAV:  10    -0.159169073920E+03   -0.15532E-05   -0.17437E-06  3456   0.317E-02
   1 F= -.15916907E+03 E0= -.15916907E+03  d E =-.236320E-24

the core state eigenenergies are
   1-  1s   -515.9381
   2-  1s   -515.9381
   3-  1s   -515.9381
   4-  1s   -515.9381
   5-  1s   -515.5955
   6-  1s   -515.5955
   7-  1s   -515.5955
   8-  1s   -515.5955
   9-  1s   -515.6509
  10-  1s   -515.6509
  11-  1s  -5404.5628  2s   -610.8003  2p   -511.9557
  12-  1s  -5404.5628  2s   -610.8003  2p   -511.9557
  13-  1s  -5404.5628  2s   -610.8003  2p   -511.9557
  14-  1s  -5404.5628  2s   -610.8003  2p   -511.9557
```

The ground state in LAK, on a 7×6×2 mesh, where the highest filled level is at 1.6500 and the lowest empty one at 3.8309 eV. Its core levels, by atom, are:

```
       N       E                     dE             d eps       ncg     rms          rms(c)
DAV:  14    -0.948567574309E+02    0.15194E-05   -0.11157E-06  3456   0.249E-02
   1 F= -.94856757E+02 E0= -.94856757E+02  d E =-.217401E-22

the core state eigenenergies are
   1-  1s   -516.5355
   2-  1s   -516.5355
   3-  1s   -516.5355
   4-  1s   -516.5355
   5-  1s   -516.1209
   6-  1s   -516.1209
   7-  1s   -516.1209
   8-  1s   -516.1209
   9-  1s   -516.2078
  10-  1s   -516.2078
  11-  1s  -5413.3549  2s   -614.8731  2p   -516.4639
  12-  1s  -5413.3549  2s   -614.8731  2p   -516.4639
  13-  1s  -5413.3549  2s   -614.8731  2p   -516.4639
  14-  1s  -5413.3549  2s   -614.8731  2p   -516.4639
```

A level's depth is the highest filled level less its own energy:

| Site | Shell | Depth in r²SCAN (eV) | Depth in LAK (eV) |
| --- | --- | --- | --- |
| O1 | 1s | 517.478 | 518.185 |
| O2 | 1s | 517.135 | 517.771 |
| O3 | 1s | 517.191 | 517.858 |
| V1 | 2p | 513.496 | 518.114 |

Its holes are made in a supercell of 84 atoms, in which a hole's images lie at least 9.2 Å away. The electron leaves the cell, whose charge a uniform background cancels.

The charge's images are screened by the electrons' permittivity, which r²SCAN gives, for independent particles and at zero frequency, as:

```
  frequency dependent      REAL DIELECTRIC FUNCTION (independent particle, no local field effects) density-density
     E(ev)        X           Y           Z          XY          YZ          ZX
  --------------------------------------------------------------------------------------------------------------
    0.000000    5.836621    6.383148    6.139393    0.000000    0.000000    0.000000
```

With it, Ewald's sum for a point charge in this supercell gives 0.328 eV, which the images have taken off the hole's energy and is added back.

A hole in O1's 1s shell, on a 2×2×2 mesh. The settings with the hole are below, and then the last cycles without it and with it.

```
ENCUT = 450
LREAL = Auto
NBANDS = 325
ISMEAR = 0
SIGMA = 0.03
METAGGA = R2SCAN
ICORELEVEL = 2
CLNT = 1
CLN = 1
CLL = 0
CLZ = 1
NELECT = 624.0

       N       E                     dE             d eps       ncg     rms          rms(c)
DAV:  11    -0.899003095118E+03    0.73665E-04   -0.90657E-04  5624   0.716E-02    0.635E-02
DAV:  12    -0.899003040771E+03    0.54346E-04   -0.63312E-05  2736   0.325E-02
   1 F= -.89900304E+03 E0= -.89900304E+03  d E =-.131055E-30
the core state eigenenergies are
   1-  1s   -517.9548

       N       E                     dE             d eps       ncg     rms          rms(c)
DAV:  21    -0.102718221780E+04   -0.39774E-04   -0.11816E-03  6176   0.765E-02    0.105E-01
DAV:  22    -0.102718222039E+04   -0.25896E-05   -0.19453E-04  3320   0.372E-02
   1 F= -.10271822E+04 E0= -.10271822E+04  d E =-.102851E-12
```

VASP's list of core levels for the supercell without the hole has it at -517.9548 eV. So the hole adds (-1027.182) − (-899.003) + (-517.955) + 0.328 = -645.806 eV to the level's depth.

A hole in O2's 1s shell, on a 2×2×2 mesh. The settings with the hole are below, and then the last cycles without it and with it.

```
ENCUT = 450
LREAL = Auto
NBANDS = 325
ISMEAR = 0
SIGMA = 0.03
METAGGA = R2SCAN
ICORELEVEL = 2
CLNT = 1
CLN = 1
CLL = 0
CLZ = 1
NELECT = 624.0

       N       E                     dE             d eps       ncg     rms          rms(c)
DAV:  10    -0.898973654521E+03    0.66514E-04   -0.12996E-03  6312   0.109E-01    0.707E-02
DAV:  11    -0.898973604233E+03    0.50288E-04   -0.12941E-04  2848   0.435E-02
   1 F= -.89897360E+03 E0= -.89897360E+03  d E =-.307378E-30
the core state eigenenergies are
   1-  1s   -517.6044

       N       E                     dE             d eps       ncg     rms          rms(c)
DAV:  17    -0.102737721980E+04    0.21937E-04   -0.10729E-03  6264   0.664E-02    0.575E-02
DAV:  18    -0.102737720445E+04    0.15349E-04   -0.14340E-04  3128   0.387E-02
   1 F= -.10273772E+04 E0= -.10273772E+04  d E =-.239763E-19
```

VASP's list of core levels for the supercell without the hole has it at -517.6044 eV. So the hole adds (-1027.377) − (-898.974) + (-517.604) + 0.328 = -645.680 eV to the level's depth.

A hole in O3's 1s shell, on a 2×2×2 mesh. The settings with the hole are below, and then the last cycles without it and with it.

```
ENCUT = 450
LREAL = Auto
NBANDS = 325
ISMEAR = 0
SIGMA = 0.03
METAGGA = R2SCAN
ICORELEVEL = 2
CLNT = 1
CLN = 1
CLL = 0
CLZ = 1
NELECT = 624.0

       N       E                     dE             d eps       ncg     rms          rms(c)
DAV:  10    -0.898978780554E+03    0.47255E-04   -0.11924E-03  6280   0.107E-01    0.873E-02
DAV:  11    -0.898978746989E+03    0.33565E-04   -0.12891E-04  2784   0.414E-02
   1 F= -.89897875E+03 E0= -.89897875E+03  d E =-.948701E-31
the core state eigenenergies are
   1-  1s   -517.6686

       N       E                     dE             d eps       ncg     rms          rms(c)
DAV:  16    -0.102741763253E+04   -0.62845E-04   -0.30086E-03  6344   0.122E-01    0.943E-02
DAV:  17    -0.102741765354E+04   -0.21008E-04   -0.36817E-04  4344   0.588E-02
   1 F= -.10274177E+04 E0= -.10274177E+04  d E =-.231366E-26
```

VASP's list of core levels for the supercell without the hole has it at -517.6686 eV. So the hole adds (-1027.418) − (-898.979) + (-517.669) + 0.328 = -645.780 eV to the level's depth.

A hole in V1's 2p shell, on a 2×2×2 mesh. The settings with the hole are below, and then the last cycles without it and with it.

```
ENCUT = 450
LREAL = Auto
NBANDS = 326
ISMEAR = 0
SIGMA = 0.03
NELECT = 626.0
METAGGA = R2SCAN
ICORELEVEL = 2
CLNT = 2
CLN = 2
CLL = 1
CLZ = 1

       N       E                     dE             d eps       ncg     rms          rms(c)
DAV:  10    -0.901263599469E+03    0.17632E-03   -0.12190E-03  7962   0.117E-01    0.950E-02
DAV:  11    -0.901263564973E+03    0.34495E-04   -0.43523E-04  4994   0.675E-02
   1 F= -.90126356E+03 E0= -.90126356E+03  d E =-.176486E-17
the core state eigenenergies are
  61-  1s  -5406.3200  2s   -612.5816  2p   -513.7336

       N       E                     dE             d eps       ncg     rms          rms(c)
DAV:  15    -0.118767628443E+04   -0.95820E-04   -0.57135E-04  5676   0.844E-02    0.675E-02
DAV:  16    -0.118767621517E+04    0.69263E-04   -0.89703E-05  3218   0.645E-02
   1 F= -.11876762E+04 E0= -.11876762E+04  d E =-.106239E-22
```

VASP's list of core levels for the supercell without the hole has it at -513.7336 eV. So the hole adds (-1187.676) − (-901.264) + (-513.734) + 0.328 = -799.818 eV to the level's depth.

| Site | Depth (eV) | Hole taken from | What it adds (eV) | Sum (eV) |
| --- | --- | --- | --- | --- |
| O1 | 517.478 | O1 | -645.806 | -128.328 |
| O2 | 517.135 | O2 | -645.680 | -128.545 |
| O3 | 517.191 | O3 | -645.780 | -128.589 |
| V1 | 513.496 | V1 | -799.818 | -286.323 |

### Au2O3, a competing phase

Within 0.02 Å its space group is Fdd2, and its cell of 10 atoms has these vectors in Å, which fix x, y and z: a₁ = (0.0000, 0.0000, 3.8465); a₂ = (-5.2658, 0.0000, -1.9232); a₃ = (0.0000, -6.4247, -1.9232). Each atom's number in VASP's tables for this cell (a supercell has its own), its site and its fractional coordinates are:

```
  1 O1    0.06783 0.00000 0.00000
  2 O1    0.81783 0.50000 0.50000
  3 O2    0.19095 0.46315 0.16456
  4 O2    0.56324 0.53685 0.83544
  5 O2    0.77640 0.96315 0.33544
  6 O2    0.47780 0.03685 0.66456
  7 Au1   0.83334 0.26582 0.90876
  8 Au1   0.65877 0.73418 0.09124
  9 Au1   0.31752 0.23418 0.40876
 10 Au1   0.67458 0.76582 0.59124
```

| Site | Atoms in the cell | Neighbours (within 1.2 times either atom's nearest, as they are or scaled by covalent radii, with no atom but hydrogen between; a cation among anions lists only those) |
| --- | --- | --- |
| O1 | 2 | 2 Au at 1.96 Å |
| O2 | 4 | 3 Au at 2.01–2.07 Å |
| Au1 | 4 | 4 O at 1.96–2.07 Å |

The ground state in r²SCAN, on a 7×5×4 mesh, where the highest filled level is at 4.4595 and the lowest empty one at 5.7854 eV. Its core levels, by atom, are:

```
       N       E                     dE             d eps       ncg     rms          rms(c)
DAV:   9    -0.236975933781E+03    0.13091E-05   -0.37494E-06  6468   0.235E-02
   1 F= -.23697593E+03 E0= -.23697593E+03  d E =-.263999E-89

the core state eigenenergies are
   1-  1s   -514.0171
   2-  1s   -514.0171
   3-  1s   -514.7738
   4-  1s   -514.7738
   5-  1s   -514.7738
   6-  1s   -514.7738
   7-  1s -80956.0239  2s -14322.1166  2p -12388.9319  3s  -3396.0129  3p  -2833.7149
       3d  -2234.9671  4s   -744.4611  4p   -559.0326  4d   -336.1435  4f    -88.3831
   8-  1s -80956.0239  2s -14322.1166  2p -12388.9319  3s  -3396.0129  3p  -2833.7149
       3d  -2234.9671  4s   -744.4611  4p   -559.0326  4d   -336.1435  4f    -88.3831
   9-  1s -80956.0239  2s -14322.1166  2p -12388.9319  3s  -3396.0129  3p  -2833.7149
       3d  -2234.9671  4s   -744.4611  4p   -559.0326  4d   -336.1435  4f    -88.3831
  10-  1s -80956.0239  2s -14322.1166  2p -12388.9319  3s  -3396.0129  3p  -2833.7149
       3d  -2234.9671  4s   -744.4611  4p   -559.0326  4d   -336.1435  4f    -88.3831
```

The ground state in LAK, on a 7×5×4 mesh, where the highest filled level is at 4.6054 and the lowest empty one at 6.0796 eV. Its core levels, by atom, are:

```
       N       E                     dE             d eps       ncg     rms          rms(c)
DAV:  14     0.195247381348E+03   -0.11072E-06   -0.19333E-05 11675   0.374E-02
   1 F= 0.19524738E+03 E0= 0.19524738E+03  d E =-.130899E-20

the core state eigenenergies are
   1-  1s   -514.4438
   2-  1s   -514.4449
   3-  1s   -515.1252
   4-  1s   -515.1250
   5-  1s   -515.1272
   6-  1s   -515.1255
   7-  1s -80989.9820  2s -14343.5349  2p -12412.4327  3s  -3405.5387  3p  -2843.7878
       3d  -2246.3630  4s   -748.9366  4p   -563.4508  4d   -340.6071  4f    -92.2106
   8-  1s -80989.9819  2s -14343.5348  2p -12412.4327  3s  -3405.5387  3p  -2843.7878
       3d  -2246.3630  4s   -748.9366  4p   -563.4508  4d   -340.6071  4f    -92.2106
   9-  1s -80989.9819  2s -14343.5348  2p -12412.4327  3s  -3405.5387  3p  -2843.7878
       3d  -2246.3630  4s   -748.9366  4p   -563.4508  4d   -340.6071  4f    -92.2106
  10-  1s -80989.9819  2s -14343.5348  2p -12412.4326  3s  -3405.5387  3p  -2843.7877
       3d  -2246.3630  4s   -748.9365  4p   -563.4507  4d   -340.6071  4f    -92.2106
```

A level's depth is the highest filled level less its own energy:

| Site | Shell | Depth in r²SCAN (eV) | Depth in LAK (eV) |
| --- | --- | --- | --- |
| O1 | 1s | 518.477 | 519.050 |
| O2 | 1s | 519.233 | 519.731 |
| Au1 | 4f | 92.843 | 96.816 |

Its holes are made in a supercell of 50 atoms, in which a hole's images lie at least 8.6 Å away. The electron leaves the cell, whose charge a uniform background cancels.

The charge's images are screened by the electrons' permittivity, which r²SCAN gives, for independent particles and at zero frequency, as:

```
  frequency dependent      REAL DIELECTRIC FUNCTION (independent particle, no local field effects) density-density
     E(ev)        X           Y           Z
  ------------------------------------------------
    0.000000   10.248712    8.976193    7.247228
```

Only the diagonal is shown and used.

With it, Ewald's sum for a point charge in this supercell gives 0.272 eV, which the images have taken off the hole's energy and is added back.

A hole in O1's 1s shell, on a 3×3×3 mesh. The settings with the hole are below, and then the last cycles without it and with it.

```
ENCUT = 450
LREAL = Auto
NBANDS = 208
ISMEAR = 0
SIGMA = 0.03
METAGGA = R2SCAN
ICORELEVEL = 2
CLNT = 1
CLN = 1
CLL = 0
CLZ = 1
NELECT = 400.0

       N       E                     dE             d eps       ncg     rms          rms(c)
DAV:   7    -0.119835497870E+04    0.76663E-04   -0.44912E-04  7272   0.892E-02    0.485E-02
DAV:   8    -0.119835495854E+04    0.20159E-04   -0.18560E-04  4560   0.446E-02
   1 F= -.11983550E+04 E0= -.11983550E+04  d E =-.466634E-12
the core state eigenenergies are
   1-  1s   -514.3167

       N       E                     dE             d eps       ncg     rms          rms(c)
DAV:  13    -0.133058707481E+04    0.59662E-04   -0.88642E-04  7328   0.949E-02    0.665E-02
DAV:  14    -0.133058704710E+04    0.27713E-04   -0.47096E-04  7064   0.830E-02
   1 F= -.13305870E+04 E0= -.13305870E+04  d E =-.512121E-12
```

VASP's list of core levels for the supercell without the hole has it at -514.3167 eV. So the hole adds (-1330.587) − (-1198.355) + (-514.317) + 0.272 = -646.277 eV to the level's depth.

A hole in O2's 1s shell, on a 3×3×3 mesh. The settings with the hole are below, and then the last cycles without it and with it.

```
ENCUT = 450
LREAL = Auto
NBANDS = 208
ISMEAR = 0
SIGMA = 0.03
METAGGA = R2SCAN
ICORELEVEL = 2
CLNT = 1
CLN = 1
CLL = 0
CLZ = 1
NELECT = 400.0

       N       E                     dE             d eps       ncg     rms          rms(c)
DAV:   6    -0.119834302253E+04    0.75993E-04   -0.20287E-03  9552   0.157E-01    0.786E-02
DAV:   7    -0.119834298447E+04    0.38058E-04   -0.41731E-04  6024   0.649E-02
   1 F= -.11983430E+04 E0= -.11983430E+04  d E =-.598159E-12
the core state eigenenergies are
   1-  1s   -515.0790

       N       E                     dE             d eps       ncg     rms          rms(c)
DAV:  13    -0.132979687933E+04    0.39260E-04   -0.10011E-03  8016   0.903E-02    0.513E-02
DAV:  14    -0.132979687571E+04    0.36137E-05   -0.15178E-04  3856   0.499E-02
   1 F= -.13297969E+04 E0= -.13297969E+04  d E =-.367515E-12
```

VASP's list of core levels for the supercell without the hole has it at -515.0790 eV. So the hole adds (-1329.797) − (-1198.343) + (-515.079) + 0.272 = -646.261 eV to the level's depth.

A hole in Au1's 4f shell, on a 3×3×3 mesh. The settings with the hole are below, and then the last cycles without it and with it.

```
ENCUT = 450
LREAL = Auto
NBANDS = 212
ISMEAR = 0
SIGMA = 0.03
NELECT = 408.0
METAGGA = R2SCAN
ICORELEVEL = 2
CLNT = 2
CLN = 4
CLL = 3
CLZ = 1

       N       E                     dE             d eps       ncg     rms          rms(c)
DAV:   8    -0.119765238908E+04    0.44518E-04   -0.33270E-03 11128   0.213E-01    0.684E-02
DAV:   9    -0.119765237292E+04    0.16160E-04   -0.19912E-04  4196   0.106E-01
   1 F= -.11976524E+04 E0= -.11976524E+04  d E =-.194526E-27
the core state eigenenergies are
  31-  1s -80956.2468  2s -14322.3404  2p -12389.1559  3s  -3396.2344  3p  -2833.9364
       3d  -2235.1890  4s   -744.6786  4p   -559.2497  4d   -336.3602  4f    -88.5988

       N       E                     dE             d eps       ncg     rms          rms(c)
DAV:  19    -0.156677721915E+04    0.81815E-03   -0.15868E-03 10504   0.226E-01    0.925E-01
DAV:  20    -0.156677725534E+04   -0.36186E-04   -0.21549E-04  5088   0.374E-02
   1 F= -.15667773E+04 E0= -.15667773E+04  d E =-.208149E-17
```

VASP's list of core levels for the supercell without the hole has it at -88.5988 eV. So the hole adds (-1566.777) − (-1197.652) + (-88.599) + 0.272 = -457.451 eV to the level's depth.

| Site | Depth (eV) | Hole taken from | What it adds (eV) | Sum (eV) |
| --- | --- | --- | --- | --- |
| O1 | 518.477 | O1 | -646.277 | -127.800 |
| O2 | 519.233 | O2 | -646.261 | -127.027 |
| Au1 | 92.843 | Au1 | -457.451 | -364.609 |

### Au, a competing phase

Within 0.02 Å its space group is Fm-3m, and its cell of 1 atom has these vectors in Å, which fix x, y and z: a₁ = (0.0000, 2.0514, 2.0514); a₂ = (2.0514, 0.0000, 2.0514); a₃ = (2.0514, 2.0514, 0.0000). Each atom's number in VASP's tables for this cell (a supercell has its own), its site and its fractional coordinates are:

```
  1 Au1   0.00000 0.00000 0.00000
```

| Site | Atoms in the cell | Neighbours (within 1.2 times either atom's nearest, as they are or scaled by covalent radii, with no atom but hydrogen between; a cation among anions lists only those) |
| --- | --- | --- |
| Au1 | 1 | 12 Au at 2.90 Å |

The ground state in r²SCAN, on a 14×14×14 mesh, where the Fermi level is at 8.3817 eV. Its core levels, by atom, are:

```
       N       E                     dE             d eps       ncg     rms          rms(c)
DAV:   7    -0.498839659577E+02   -0.66982E-07   -0.11227E-08  2381   0.259E-03
   1 F= -.49883966E+02 E0= -.49883359E+02  d E =-.121470E-02

the core state eigenenergies are
   1-  1s -80951.9610  2s -14318.0118  2p -12384.8276  3s  -3391.9137  3p  -2829.6157
       3d  -2230.8646  4s   -740.3646  4p   -554.9352  4d   -332.0445  4f    -84.2882
```

The ground state in LAK, on a 14×14×14 mesh, where the Fermi level is at 8.8516 eV. Its core levels, by atom, are:

```
       N       E                     dE             d eps       ncg     rms          rms(c)
DAV:   7     0.565352377715E+02    0.11544E-06   -0.29683E-07  4276   0.189E-02
   1 F= 0.56535238E+02 E0= 0.56536059E+02  d E =-.164322E-02

the core state eigenenergies are
   1-  1s -80985.6348  2s -14339.1474  2p -12408.0455  3s  -3401.1644  3p  -2839.4137
       3d  -2241.9850  4s   -744.5748  4p   -559.0876  4d   -336.2407  4f    -87.8443
```

A level's depth is the Fermi level less its own energy:

| Site | Shell | Depth in r²SCAN (eV) | Depth in LAK (eV) |
| --- | --- | --- | --- |
| Au1 | 4f | 92.670 | 96.696 |

Its holes are made in a supercell of 27 atoms, in which a hole's images lie at least 8.7 Å away. It has no gap, so the electron stays in the cell, at the Fermi level.

A hole in Au1's 4f shell, on a 5×5×5 mesh. The settings with the hole are below, and then the last cycles without it and with it.

```
ENCUT = 450
LREAL = Auto
NBANDS = 165
ISMEAR = 0
SIGMA = 0.1
NELECT = 306.0
METAGGA = R2SCAN
ICORELEVEL = 2
CLNT = 1
CLN = 4
CLL = 3
CLZ = 1

       N       E                     dE             d eps       ncg     rms          rms(c)
DAV:   8    -0.136531378367E+04    0.32066E-04   -0.32675E-04  7665   0.185E-01    0.283E-02
DAV:   9    -0.136531380817E+04   -0.24503E-04   -0.23123E-04  6007   0.398E-02
   1 F= -.13653138E+04 E0= -.13652997E+04  d E =-.281264E-01
the core state eigenenergies are
   1-  1s -80951.3501  2s -14317.4018  2p -12384.2178  3s  -3391.3008  3p  -2829.0028
       3d  -2230.2523  4s   -739.7470  4p   -554.3171  4d   -331.4259  4f    -83.6685

       N       E                     dE             d eps       ncg     rms          rms(c)
DAV:   9    -0.173013749393E+04   -0.49475E-04   -0.13483E-03 10762   0.208E-01    0.510E-01
DAV:  10    -0.173013749863E+04   -0.47039E-05   -0.13297E-04  5232   0.896E-02
   1 F= -.17301375E+04 E0= -.17301057E+04  d E =-.635655E-01
```

VASP's list of core levels for the supercell without the hole has it at -83.6685 eV, and that run has its Fermi level at 9.2103 eV. So the hole adds (-1730.106) − (-1365.300) + (-83.668) − (9.210) = -457.685 eV to the level's depth.

| Site | Depth (eV) | Hole taken from | What it adds (eV) | Sum (eV) |
| --- | --- | --- | --- | --- |
| Au1 | 92.670 | Au1 | -457.685 | -365.015 |

### Shifts

The mean of O's sums in Ta9VO25, weighted by atoms, is -128.249 eV. So O1's line lies at -126.232 − (-128.249) = +2.02 eV from it. The column without the hole is the same difference of the depths alone, and the error bar is how much that changes in LAK.

| Element | Reference | Mean of its sums (eV) |
| --- | --- | --- |
| O | Ta9VO25 | -128.249 |
| V | Ta9VO25 | -286.501 |
| Au | Au2O3 | -364.609 |

| Line | Phase | Site | Atoms | Reference | Shift (eV) | That shell's level, without the hole (eV) | Own hole |
| --- | --- | --- | --- | --- | --- | --- | --- |
| O 1s | F2-1 | O1 | 4 | Ta9VO25 | +2.02 ± 0.03 | +2.71 | yes |
| O 1s | F2-1 | O2 | 2 | Ta9VO25 | +1.45 ± <0.01 | +2.01 | yes |
| O 1s | F2-1 | O3 | 2 | Ta9VO25 | +1.69 ± 0.06 | +1.92 | yes |
| O 1s | F2-1 | O4 | 2 | Ta9VO25 | +1.63 ± 0.09 | +2.28 | yes |
| O 1s | F2-1 | O5 | 2 | Ta9VO25 | +1.85 ± 0.06 | +2.68 | yes |
| O 1s | Ta9VO25 | O1 | 4 | Ta9VO25 | -0.23 ± 0.01 | +0.01 | yes |
| O 1s | Ta9VO25 | O2 | 1 | Ta9VO25 | -0.77 ± 0.03 | -0.72 | yes |
| O 1s | Ta9VO25 | O3 | 4 | Ta9VO25 | +0.34 ± 0.02 | +0.24 | no |
| O 1s | Ta9VO25 | O4 | 4 | Ta9VO25 | -0.24 ± <0.01 | -0.26 | no |
| O 1s | Ta9VO25 | O5 | 4 | Ta9VO25 | -0.02 ± 0.01 | -0.05 | no |
| O 1s | Ta9VO25 | O6 | 4 | Ta9VO25 | +0.00 ± 0.02 | -0.02 | yes |
| O 1s | Ta9VO25 | O7 | 4 | Ta9VO25 | +0.36 ± 0.01 | +0.26 | yes |
| O 1s | V2O5 | O1 | 4 | Ta9VO25 | -0.08 ± 0.05 | +0.54 | yes |
| O 1s | V2O5 | O2 | 4 | Ta9VO25 | -0.30 ± 0.02 | +0.20 | yes |
| O 1s | V2O5 | O3 | 2 | Ta9VO25 | -0.34 ± 0.01 | +0.25 | yes |
| O 1s | Au2O3 | O1 | 2 | Ta9VO25 | +0.45 ± 0.08 | +1.54 | yes |
| O 1s | Au2O3 | O2 | 4 | Ta9VO25 | +1.22 ± 0.16 | +2.30 | yes |
| V 2p | F2-1 | V1 | 2 | Ta9VO25 | +1.04 ± 0.08 | +1.92 | yes |
| V 2p | V2O5 | V1 | 4 | Ta9VO25 | +0.18 ± 0.02 | +0.32 | yes |
| Au 4f | F2-1 | Au1 | 1 | Au2O3 | -0.41 ± 0.05 | -0.37 | yes |
| Au 4f | F2-1 | Au2 | 1 | Au2O3 | -0.42 ± 0.04 | -0.38 | no |
| Au 4f | F2-1 | Au3 | 2 | Au2O3 | -0.51 ± 0.03 | -0.57 | yes |
| Au 4f | Au | Au1 | 1 | Au2O3 | -0.41 ± 0.05 | -0.17 | yes |

The spacing of two elements' lines needs no valence top, and no correction for images while both holes stay compact, so its change from a competing phase is the surer mark. Its error bar is how much the same change, taken from the depths alone, differs in LAK.

| Lines | Phase | Competing phase | Difference of the mean sums (eV) | The same in the competing phase (eV) | Change (eV) |
| --- | --- | --- | --- | --- | --- |
| V 2p − O 1s | F2-1 | Ta9VO25 | -158.986 | -158.252 | -0.73 ± 0.03 |
| V 2p − O 1s | F2-1 | V2O5 | -158.986 | -157.856 | -1.13 ± 0.03 |
| Au 4f − O 1s | F2-1 | Au2O3 | -238.600 | -237.324 | -1.28 ± 0.21 |

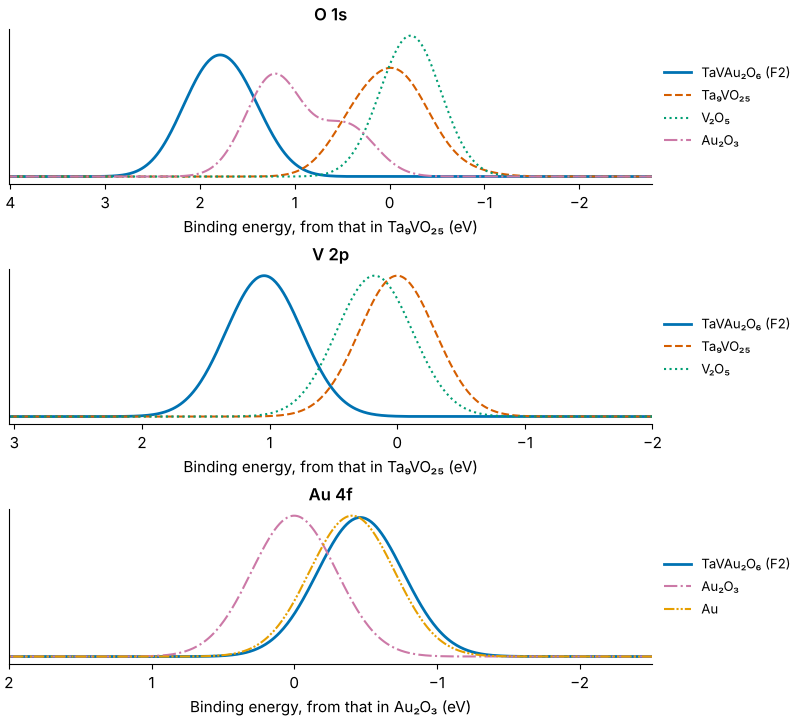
The core-level photoemission lines of TaVAu2O6 (F2) and of its competing phases, with a core hole, in r²SCAN. Each crystal's energies are counted from its own valence top, or Fermi level if it has no gap, so unless both are metals, an offset between two crystals' lines includes the difference between those zeros. Each panel's zero is the mean line of the phase that its axis names. Lines are drawn 0.7 eV wide, without spin–orbit partners or satellites.


Each is the whole time from the start to the converged result. Like runs can differ several times over from one machine to another.

```
```

Further known sources of error: the mesh of k-points or wave vectors.

## Valence photoemission of TaVAu2O6, polymorph F2

An X-ray ejects a valence electron from close to a nucleus, where its orbital is much as in the free atom. So the spectrum is the density of filled states, with each element's s, p, d and f parts weighted by that atomic shell's cross-section: I(E) = Σ (σ/s) × D(E), with s the share that is explained below. The weights fall at different rates as the photons harden, so two photon energies tell the orbitals apart.

The states are from r²SCAN, at a cutoff of 500 eV, on the structure that r²SCAN+rVV10 relaxed, and are repeated in LAK, a meta-GGA of another design, for an error bar. Their energies are Kohn–Sham levels, which put localised bands at too small a binding energy. Spin–orbit splitting, satellites, lifetimes and the angle of emission are left out. Spectra are broadened to 0.6 eV at half height.

A cross-section is for a whole electron, while D(E) counts only the part of each state that lies inside the atoms' spheres. So each cross-section is divided by the share of the free atom's orbital that lies inside the same sphere. That is rough where the share is small, as for a cation's empty outer shells.

Nothing bound by more than 34 eV is shown. The line of Ta 4f is missing too, since that shell is frozen, though it would lie among these bands and could be the tallest.

Ordering of polymorph F2: F2-1, C2/m, 20 atoms, standing for orderings with 100% of the polymorph's weight at 300 K. Taken as metals: Au.

For reference, Ta9VO25, V2O5, Au2O3 and Au are relaxed in the same way and put through the same calculation. They made up the lowest mixture of competing phases at 0 K in the learned potential of the structure search. DFT may favour another mixture, so a sample that split could hold other phases, with other spectra.

The cross-sections are calculated for free atoms in their ground configurations, in the Hartree–Fock–Slater model, without relativity. For each electron of a shell l they are σ = (4π²αω/3)[l R(l − 1)² + (l + 1) R(l + 1)²]/(2l + 1), with R the radial dipole integral to the continuum. Each orbital is given the cross-section of the element's outermost shell of that kind. Where the filled s or p shell beneath is in the valence too, states within 6 eV of that deep band's peak are given the deep shell's cross-section instead. A d or f part with no such shell in the valence is mostly the neighbours' tails, and gets no weight.

| Shell | Level in the free atom (eV) | Barns per electron at 1.5 keV | Barns per electron at 6 keV | Radius set for the sphere (Å) | Share inside it |
| --- | --- | --- | --- | --- | --- |
| O 2s | -29.2 | 934 | 18.3 | 0.85 | 0.85 |
| O 2p | -14.2 | 63.5 | 0.31 | 0.85 | 0.778 |
| V 4s | -6.6 | 262 | 11.9 | 1.45 | 0.361 |
| V 4p | -3.5 | 66.4 | 1 | 1.45 | 0.122 |
| V 3d | -9.8 | 137 | 0.454 | 1.45 | 0.957 |
| Ta 6s | -6.4 | 252 | 19.2 | 1.45 | 0.276 |
| Ta 6p | -3.3 | 106 | 7.02 | 1.45 | 0.0776 |
| Ta 5d | -8.0 | 1380 | 42.3 | 1.45 | 0.845 |
| Au 6s | -6.5 | 273 | 21.2 | 1.36 | 0.304 |
| Au 6p | -3.3 | 84.4 | 5.98 | 1.36 | 0.0732 |
| Au 5d | -12.6 | 2590 | 94.9 | 1.36 | 0.938 |

### TaVAu2O6, polymorph F2, ordering F2-1

In r²SCAN, on a 5×5×3 mesh, the highest filled level is at 5.2816 eV. The settings and the last cycles are below, and then, as a sample of VASP's projections, those of the highest filled band at the first k-point. The atoms are 12 O, 2 V, 2 Ta, 4 Au, in that order.

```
ENCUT = 500
ISMEAR = 0
SIGMA = 0.03
METAGGA = R2SCAN
LORBIT = 1
RWIGS = 0.85 1.45 1.45 1.36

       N       E                     dE             d eps       ncg     rms          rms(c)
DAV:  12    -0.444979184903E+03    0.29704E-04   -0.15830E-04 10736   0.160E-01    0.449E-02
DAV:  13    -0.444979191084E+03   -0.61812E-05   -0.15123E-04 10896   0.132E-01
   1 F= -.44497919E+03 E0= -.44497919E+03  d E =-.574928E-15

band   100 # energy    4.93836243 # occ.  2.00000000
ion      s     py     pz     px    dxy    dyz    dz2    dxz  x2-y2  fy3x2   fxyz   fyz2    fz3   fxz2   fzx2    fx3    tot
    1  0.001  0.000  0.000  0.005  0.000  0.000  0.000  0.000  0.000  0.000  0.000  0.000  0.000  0.000  0.000  0.000  0.006
    2  0.002  0.000  0.000  0.024  0.000  0.000  0.000  0.000  0.001  0.000  0.000  0.000  0.000  0.000  0.000  0.000  0.027
    3  0.000  0.000  0.000  0.000  0.000  0.000  0.000  0.000  0.000  0.000  0.000  0.000  0.000  0.000  0.000  0.000  0.000
    4  0.000  0.000  0.000  0.000  0.000  0.000  0.000  0.000  0.000  0.000  0.000  0.000  0.000  0.000  0.000  0.000  0.000
    5  0.000  0.000  0.000  0.001  0.000  0.000  0.000  0.000  0.000  0.000  0.000  0.000  0.000  0.000  0.000  0.000  0.002
    6  0.000  0.000  0.000  0.001  0.000  0.000  0.000  0.000  0.000  0.000  0.000  0.000  0.000  0.000  0.000  0.000  0.002
    7  0.001  0.000  0.000  0.005  0.000  0.000  0.000  0.000  0.000  0.000  0.000  0.000  0.000  0.000  0.000  0.000  0.006
    8  0.001  0.000  0.000  0.005  0.000  0.000  0.000  0.000  0.000  0.000  0.000  0.000  0.000  0.000  0.000  0.000  0.006
    9  0.001  0.000  0.000  0.005  0.000  0.000  0.000  0.000  0.000  0.000  0.000  0.000  0.000  0.000  0.000  0.000  0.006
   10  0.001  0.000  0.001  0.003  0.000  0.000  0.000  0.000  0.000  0.000  0.000  0.000  0.000  0.000  0.000  0.000  0.005
   11  0.002  0.000  0.000  0.024  0.000  0.000  0.000  0.000  0.001  0.000  0.000  0.000  0.000  0.000  0.000  0.000  0.027
   12  0.001  0.000  0.001  0.003  0.000  0.000  0.000  0.000  0.000  0.000  0.000  0.000  0.000  0.000  0.000  0.000  0.005
   13  0.001  0.000  0.000  0.003  0.000  0.000  0.004  0.007  0.011  0.000  0.000  0.000  0.000  0.000  0.000  0.000  0.027
   14  0.001  0.000  0.000  0.003  0.000  0.000  0.004  0.007  0.011  0.000  0.000  0.000  0.000  0.000  0.000  0.000  0.027
   15  0.001  0.000  0.001  0.000  0.000  0.000  0.006  0.010  0.002  0.000  0.000  0.000  0.000  0.000  0.000  0.000  0.020
   16  0.001  0.000  0.001  0.000  0.000  0.000  0.006  0.010  0.002  0.000  0.000  0.000  0.000  0.000  0.000  0.000  0.020
   17  0.050  0.000  0.000  0.000  0.000  0.000  0.004  0.003  0.319  0.000  0.000  0.000  0.000  0.000  0.000  0.000  0.376
   18  0.002  0.000  0.000  0.000  0.000  0.000  0.063  0.001  0.164  0.000  0.000  0.000  0.000  0.000  0.000  0.000  0.230
   19  0.001  0.003  0.000  0.000  0.000  0.000  0.032  0.009  0.016  0.000  0.000  0.000  0.000  0.000  0.000  0.000  0.062
   20  0.001  0.003  0.000  0.000  0.000  0.000  0.032  0.009  0.016  0.000  0.000  0.000  0.000  0.000  0.000  0.000  0.062
tot    0.068  0.007  0.004  0.082  0.000  0.000  0.152  0.055  0.543  0.000  0.000  0.000  0.000  0.001  0.000  0.000  0.915
```

In LAK, on a 5×5×3 mesh, the highest filled level is at 5.5432 eV. The settings and the last cycles are below, and then, as a sample of VASP's projections, those of the highest filled band at the first k-point. The atoms are 12 O, 2 V, 2 Ta, 4 Au, in that order.

```
ENCUT = 500
ISMEAR = 0
SIGMA = 0.03
METAGGA = LAK
LORBIT = 1
RWIGS = 0.85 1.45 1.45 1.36

       N       E                     dE             d eps       ncg     rms          rms(c)
DAV:  12     0.212280537251E+03    0.31919E-04   -0.47244E-05  7408   0.127E-01    0.171E-01
DAV:  13     0.212280543709E+03    0.64581E-05   -0.30340E-05  6992   0.764E-02
   1 F= 0.21228054E+03 E0= 0.21228054E+03  d E =-.480409E-20

band   100 # energy    5.20055964 # occ.  2.00000000
ion      s     py     pz     px    dxy    dyz    dz2    dxz  x2-y2  fy3x2   fxyz   fyz2    fz3   fxz2   fzx2    fx3    tot
    1  0.001  0.000  0.000  0.004  0.000  0.000  0.000  0.000  0.000  0.000  0.000  0.000  0.000  0.000  0.000  0.000  0.005
    2  0.002  0.000  0.000  0.023  0.000  0.000  0.000  0.000  0.001  0.000  0.000  0.000  0.000  0.000  0.000  0.000  0.026
    3  0.000  0.000  0.000  0.000  0.000  0.000  0.000  0.000  0.000  0.000  0.000  0.000  0.000  0.000  0.000  0.000  0.000
    4  0.000  0.000  0.000  0.000  0.000  0.000  0.000  0.000  0.000  0.000  0.000  0.000  0.000  0.000  0.000  0.000  0.000
    5  0.000  0.000  0.000  0.001  0.000  0.000  0.000  0.000  0.000  0.000  0.000  0.000  0.000  0.000  0.000  0.000  0.002
    6  0.000  0.000  0.000  0.001  0.000  0.000  0.000  0.000  0.000  0.000  0.000  0.000  0.000  0.000  0.000  0.000  0.002
    7  0.001  0.000  0.000  0.004  0.000  0.000  0.000  0.000  0.000  0.000  0.000  0.000  0.000  0.000  0.000  0.000  0.005
    8  0.001  0.000  0.000  0.004  0.000  0.000  0.000  0.000  0.000  0.000  0.000  0.000  0.000  0.000  0.000  0.000  0.005
    9  0.001  0.000  0.000  0.004  0.000  0.000  0.000  0.000  0.000  0.000  0.000  0.000  0.000  0.000  0.000  0.000  0.005
   10  0.001  0.000  0.001  0.004  0.000  0.000  0.000  0.000  0.000  0.000  0.000  0.000  0.000  0.000  0.000  0.000  0.006
   11  0.002  0.000  0.000  0.023  0.000  0.000  0.000  0.000  0.001  0.000  0.000  0.000  0.000  0.000  0.000  0.000  0.026
   12  0.001  0.000  0.001  0.003  0.000  0.000  0.000  0.000  0.000  0.000  0.000  0.000  0.000  0.000  0.000  0.000  0.006
   13  0.001  0.000  0.000  0.003  0.000  0.000  0.004  0.008  0.010  0.000  0.000  0.000  0.000  0.000  0.000  0.000  0.027
   14  0.001  0.000  0.000  0.003  0.000  0.000  0.004  0.008  0.010  0.000  0.000  0.000  0.000  0.000  0.000  0.000  0.027
   15  0.001  0.000  0.001  0.000  0.000  0.000  0.005  0.010  0.001  0.000  0.000  0.000  0.000  0.000  0.000  0.000  0.019
   16  0.001  0.000  0.001  0.000  0.000  0.000  0.005  0.010  0.001  0.000  0.000  0.000  0.000  0.000  0.000  0.000  0.019
   17  0.052  0.000  0.000  0.000  0.000  0.000  0.004  0.002  0.330  0.000  0.000  0.000  0.000  0.000  0.000  0.000  0.389
   18  0.004  0.000  0.000  0.000  0.000  0.000  0.055  0.002  0.181  0.000  0.000  0.000  0.000  0.000  0.000  0.000  0.241
   19  0.001  0.003  0.000  0.000  0.000  0.000  0.027  0.008  0.014  0.000  0.000  0.000  0.000  0.000  0.000  0.000  0.053
   20  0.001  0.003  0.000  0.000  0.000  0.000  0.027  0.008  0.014  0.000  0.000  0.000  0.000  0.000  0.000  0.000  0.053
tot    0.071  0.007  0.004  0.078  0.000  0.000  0.133  0.057  0.562  0.000  0.000  0.000  0.000  0.001  0.000  0.000  0.914
```

The filled states of r²SCAN, per eV and atom, summed from VASP's projections with a Gaussian of standard deviation 0.15 eV, and the two spectra in barns per eV and atom, are below. Rows with next to no filled states are left out.

| Binding energy (eV) | O s | O p | V s | V p | V d | V f | Ta s | Ta p | Ta d | Ta f | Au s | Au p | Au d | At 1.5 keV | At 6 keV |
| --- | --- | --- | --- | --- | --- | --- | --- | --- | --- | --- | --- | --- | --- | --- | --- |
| -0.2 | 0.000 | 0.001 | 0.000 | 0.000 | 0.001 | 0.000 | 0.000 | 0.000 | 0.000 | 0.000 | 0.000 | 0.000 | 0.003 | 26.9 | 1.01 |
| 0.0 | 0.000 | 0.003 | 0.000 | 0.000 | 0.002 | 0.000 | 0.000 | 0.000 | 0.000 | 0.000 | 0.001 | 0.000 | 0.016 | 84.6 | 3.16 |
| 0.2 | 0.001 | 0.013 | 0.000 | 0.000 | 0.006 | 0.000 | 0.000 | 0.000 | 0.001 | 0.000 | 0.005 | 0.001 | 0.054 | 192 | 7.19 |
| 0.4 | 0.002 | 0.034 | 0.000 | 0.001 | 0.011 | 0.001 | 0.000 | 0.001 | 0.003 | 0.000 | 0.011 | 0.001 | 0.130 | 304 | 11.4 |
| 0.6 | 0.002 | 0.037 | 0.000 | 0.001 | 0.011 | 0.001 | 0.000 | 0.001 | 0.002 | 0.000 | 0.013 | 0.001 | 0.140 | 331 | 12.4 |
| 0.8 | 0.001 | 0.018 | 0.000 | 0.000 | 0.005 | 0.001 | 0.000 | 0.000 | 0.001 | 0.000 | 0.008 | 0.001 | 0.077 | 287 | 10.8 |
| 1.0 | 0.000 | 0.018 | 0.000 | 0.000 | 0.002 | 0.001 | 0.000 | 0.000 | 0.001 | 0.000 | 0.009 | 0.003 | 0.078 | 276 | 10.5 |
| 1.2 | 0.000 | 0.037 | 0.000 | 0.001 | 0.003 | 0.001 | 0.000 | 0.000 | 0.002 | 0.001 | 0.011 | 0.004 | 0.109 | 335 | 12.6 |
| 1.4 | 0.000 | 0.091 | 0.000 | 0.001 | 0.005 | 0.001 | 0.000 | 0.001 | 0.007 | 0.002 | 0.008 | 0.003 | 0.141 | 431 | 15.9 |
| 1.6 | 0.001 | 0.157 | 0.000 | 0.001 | 0.007 | 0.002 | 0.000 | 0.002 | 0.015 | 0.004 | 0.004 | 0.001 | 0.178 | 551 | 20 |
| 1.8 | 0.001 | 0.179 | 0.000 | 0.002 | 0.009 | 0.004 | 0.000 | 0.002 | 0.016 | 0.003 | 0.002 | 0.001 | 0.221 | 702 | 25.3 |
| 2.0 | 0.001 | 0.178 | 0.001 | 0.003 | 0.011 | 0.005 | 0.000 | 0.001 | 0.013 | 0.002 | 0.004 | 0.002 | 0.310 | 876 | 31.6 |
| 2.2 | 0.002 | 0.228 | 0.004 | 0.006 | 0.022 | 0.006 | 0.000 | 0.001 | 0.008 | 0.003 | 0.005 | 0.003 | 0.372 | 1020 | 37 |
| 2.4 | 0.002 | 0.286 | 0.004 | 0.008 | 0.028 | 0.006 | 0.000 | 0.002 | 0.007 | 0.004 | 0.005 | 0.003 | 0.368 | 1130 | 40.9 |
| 2.6 | 0.001 | 0.330 | 0.004 | 0.011 | 0.031 | 0.005 | 0.000 | 0.003 | 0.010 | 0.006 | 0.008 | 0.005 | 0.442 | 1210 | 43.9 |
| 2.8 | 0.001 | 0.380 | 0.004 | 0.012 | 0.034 | 0.006 | 0.001 | 0.005 | 0.015 | 0.007 | 0.008 | 0.006 | 0.439 | 1210 | 43.6 |
| 3.0 | 0.002 | 0.388 | 0.003 | 0.010 | 0.033 | 0.008 | 0.001 | 0.006 | 0.019 | 0.007 | 0.008 | 0.006 | 0.353 | 1100 | 39.8 |
| 3.2 | 0.002 | 0.364 | 0.002 | 0.009 | 0.031 | 0.009 | 0.001 | 0.006 | 0.020 | 0.006 | 0.008 | 0.007 | 0.301 | 1010 | 36.4 |
| 3.4 | 0.002 | 0.376 | 0.003 | 0.009 | 0.034 | 0.010 | 0.001 | 0.007 | 0.021 | 0.007 | 0.008 | 0.008 | 0.321 | 986 | 35.5 |
| 3.6 | 0.002 | 0.402 | 0.004 | 0.010 | 0.041 | 0.012 | 0.001 | 0.007 | 0.023 | 0.008 | 0.008 | 0.009 | 0.328 | 979 | 35.3 |
| 3.8 | 0.003 | 0.409 | 0.005 | 0.011 | 0.041 | 0.011 | 0.001 | 0.007 | 0.024 | 0.009 | 0.008 | 0.009 | 0.285 | 971 | 34.9 |
| 4.0 | 0.003 | 0.381 | 0.006 | 0.012 | 0.035 | 0.008 | 0.001 | 0.007 | 0.024 | 0.009 | 0.008 | 0.010 | 0.307 | 1010 | 36.5 |
| 4.2 | 0.003 | 0.356 | 0.007 | 0.012 | 0.035 | 0.007 | 0.001 | 0.009 | 0.023 | 0.008 | 0.007 | 0.011 | 0.379 | 1070 | 38.7 |
| 4.4 | 0.003 | 0.328 | 0.006 | 0.010 | 0.038 | 0.006 | 0.002 | 0.010 | 0.023 | 0.007 | 0.006 | 0.011 | 0.353 | 1050 | 38 |
| 4.6 | 0.004 | 0.331 | 0.007 | 0.011 | 0.047 | 0.006 | 0.003 | 0.011 | 0.026 | 0.006 | 0.006 | 0.011 | 0.286 | 966 | 35 |
| 4.8 | 0.005 | 0.380 | 0.010 | 0.014 | 0.068 | 0.006 | 0.004 | 0.013 | 0.031 | 0.007 | 0.008 | 0.012 | 0.263 | 919 | 33.3 |
| 5.0 | 0.006 | 0.453 | 0.013 | 0.019 | 0.093 | 0.007 | 0.005 | 0.017 | 0.038 | 0.008 | 0.012 | 0.014 | 0.264 | 927 | 33.7 |
| 5.2 | 0.005 | 0.436 | 0.010 | 0.018 | 0.098 | 0.007 | 0.006 | 0.017 | 0.038 | 0.007 | 0.019 | 0.013 | 0.281 | 940 | 34.3 |
| 5.4 | 0.004 | 0.344 | 0.008 | 0.013 | 0.082 | 0.006 | 0.005 | 0.013 | 0.034 | 0.005 | 0.023 | 0.011 | 0.289 | 899 | 33 |
| 5.6 | 0.003 | 0.279 | 0.009 | 0.010 | 0.067 | 0.005 | 0.004 | 0.009 | 0.033 | 0.003 | 0.024 | 0.009 | 0.234 | 781 | 28.7 |
| 5.8 | 0.003 | 0.304 | 0.011 | 0.011 | 0.077 | 0.006 | 0.003 | 0.009 | 0.037 | 0.003 | 0.019 | 0.009 | 0.162 | 638 | 23.2 |
| 6.0 | 0.002 | 0.309 | 0.008 | 0.011 | 0.086 | 0.005 | 0.004 | 0.008 | 0.039 | 0.002 | 0.013 | 0.008 | 0.120 | 543 | 19.5 |
| 6.2 | 0.002 | 0.326 | 0.008 | 0.012 | 0.094 | 0.006 | 0.006 | 0.008 | 0.044 | 0.002 | 0.013 | 0.008 | 0.125 | 512 | 18.2 |
| 6.4 | 0.002 | 0.362 | 0.011 | 0.012 | 0.106 | 0.007 | 0.009 | 0.008 | 0.054 | 0.001 | 0.011 | 0.008 | 0.131 | 486 | 17.2 |
| 6.6 | 0.001 | 0.278 | 0.011 | 0.010 | 0.079 | 0.006 | 0.007 | 0.006 | 0.047 | 0.001 | 0.008 | 0.005 | 0.092 | 418 | 14.7 |
| 6.8 | 0.001 | 0.212 | 0.007 | 0.009 | 0.049 | 0.004 | 0.009 | 0.004 | 0.042 | 0.001 | 0.009 | 0.002 | 0.060 | 360 | 12.7 |
| 7.0 | 0.002 | 0.248 | 0.007 | 0.009 | 0.049 | 0.005 | 0.014 | 0.003 | 0.054 | 0.002 | 0.013 | 0.001 | 0.069 | 364 | 13 |
| 7.2 | 0.002 | 0.283 | 0.007 | 0.008 | 0.050 | 0.005 | 0.017 | 0.003 | 0.062 | 0.002 | 0.018 | 0.001 | 0.091 | 394 | 14.2 |
| 7.4 | 0.003 | 0.252 | 0.004 | 0.006 | 0.043 | 0.004 | 0.013 | 0.003 | 0.056 | 0.002 | 0.023 | 0.001 | 0.092 | 386 | 14.1 |
| 7.6 | 0.003 | 0.203 | 0.002 | 0.004 | 0.034 | 0.003 | 0.009 | 0.003 | 0.048 | 0.002 | 0.025 | 0.001 | 0.080 | 311 | 11.5 |
| 7.8 | 0.002 | 0.098 | 0.001 | 0.002 | 0.019 | 0.001 | 0.005 | 0.001 | 0.021 | 0.001 | 0.015 | 0.000 | 0.036 | 187 | 6.96 |
| 8.0 | 0.000 | 0.017 | 0.000 | 0.000 | 0.004 | 0.000 | 0.001 | 0.000 | 0.003 | 0.000 | 0.003 | 0.000 | 0.006 | 75.2 | 2.84 |
| 8.2 | 0.000 | 0.001 | 0.000 | 0.000 | 0.000 | 0.000 | 0.000 | 0.000 | 0.000 | 0.000 | 0.000 | 0.000 | 0.000 | 19 | 0.726 |
| 18.4 | 0.002 | 0.000 | 0.000 | 0.000 | 0.000 | 0.000 | 0.000 | 0.000 | 0.000 | 0.000 | 0.000 | 0.000 | 0.000 | 31 | 0.74 |
| 18.6 | 0.039 | 0.000 | 0.000 | 0.001 | 0.001 | 0.000 | 0.000 | 0.002 | 0.001 | 0.001 | 0.000 | 0.001 | 0.000 | 116 | 2.76 |
| 18.8 | 0.201 | 0.001 | 0.001 | 0.005 | 0.007 | 0.002 | 0.001 | 0.011 | 0.006 | 0.004 | 0.000 | 0.003 | 0.001 | 281 | 6.69 |
| 19.0 | 0.383 | 0.001 | 0.003 | 0.011 | 0.014 | 0.004 | 0.002 | 0.022 | 0.011 | 0.007 | 0.002 | 0.003 | 0.003 | 489 | 11.6 |
| 19.2 | 0.586 | 0.002 | 0.004 | 0.016 | 0.020 | 0.005 | 0.005 | 0.032 | 0.022 | 0.011 | 0.002 | 0.002 | 0.005 | 657 | 15.3 |
| 19.4 | 0.569 | 0.002 | 0.005 | 0.026 | 0.033 | 0.008 | 0.005 | 0.018 | 0.022 | 0.006 | 0.002 | 0.004 | 0.003 | 737 | 16.6 |
| 19.6 | 0.624 | 0.003 | 0.008 | 0.039 | 0.046 | 0.011 | 0.004 | 0.004 | 0.024 | 0.002 | 0.003 | 0.005 | 0.007 | 756 | 16.6 |
| 19.8 | 0.594 | 0.002 | 0.010 | 0.036 | 0.041 | 0.011 | 0.004 | 0.003 | 0.018 | 0.002 | 0.005 | 0.003 | 0.010 | 721 | 15.7 |
| 20.0 | 0.508 | 0.001 | 0.017 | 0.023 | 0.026 | 0.012 | 0.005 | 0.002 | 0.011 | 0.001 | 0.004 | 0.002 | 0.008 | 633 | 13.9 |
| 20.2 | 0.428 | 0.001 | 0.023 | 0.012 | 0.013 | 0.012 | 0.009 | 0.002 | 0.007 | 0.001 | 0.003 | 0.002 | 0.005 | 504 | 11.2 |
| 20.4 | 0.277 | 0.001 | 0.018 | 0.005 | 0.006 | 0.009 | 0.009 | 0.001 | 0.003 | 0.000 | 0.002 | 0.001 | 0.003 | 339 | 7.71 |
| 20.6 | 0.104 | 0.000 | 0.008 | 0.001 | 0.001 | 0.004 | 0.004 | 0.000 | 0.001 | 0.000 | 0.001 | 0.000 | 0.001 | 176 | 4.05 |
| 20.8 | 0.018 | 0.000 | 0.002 | 0.000 | 0.000 | 0.001 | 0.001 | 0.000 | 0.000 | 0.000 | 0.000 | 0.000 | 0.000 | 64.3 | 1.5 |
| 21.0 | 0.001 | 0.000 | 0.000 | 0.000 | 0.000 | 0.000 | 0.000 | 0.000 | 0.000 | 0.000 | 0.000 | 0.000 | 0.000 | 15.7 | 0.37 |

The peaks at 1.5 keV are below. A peak's place in LAK is the energy that has the same share of the electrons above it.

| Phase | Binding energy (eV) | In LAK (eV) | Height (b/eV per atom) | Made of |
| --- | --- | --- | --- | --- |
| F2-1 | 2.7 ± 0.1 | 2.8 | 1230 | Au d 93% |
| F2-1 | 4.3 ± <0.1 | 4.3 | 1070 | Au d 89% |
| F2-1 | 19.6 ± 0.6 | 20.2 | 756 | O s 86% |

### Ta9VO25, a competing phase

In r²SCAN, on a 7×3×3 mesh, the highest filled level is at 2.7490 eV. The settings and the last cycles are below, and then, as a sample of VASP's projections, those of the highest filled band at the first k-point. The atoms are 25 O, 1 V, 9 Ta, in that order.

```
ENCUT = 500
ISMEAR = 0
SIGMA = 0.03
METAGGA = R2SCAN
LORBIT = 1
RWIGS = 0.85 1.45 1.45

       N       E                     dE             d eps       ncg     rms          rms(c)
DAV:   8    -0.733236676759E+03    0.16265E-03   -0.57180E-04 15824   0.196E-01    0.920E-02
DAV:   9    -0.733236652058E+03    0.24701E-04   -0.17156E-04 12552   0.732E-02
   1 F= -.73323665E+03 E0= -.73323665E+03  d E =-.370970E-66

band   140 # energy    2.63846512 # occ.  2.00000000
ion      s     py     pz     px    dxy    dyz    dz2    dxz  x2-y2  fy3x2   fxyz   fyz2    fz3   fxz2   fzx2    fx3    tot
    1  0.000  0.011  0.000  0.013  0.000  0.000  0.000  0.000  0.000  0.000  0.000  0.000  0.000  0.000  0.000  0.000  0.025
    2  0.000  0.013  0.000  0.011  0.000  0.000  0.000  0.000  0.000  0.000  0.000  0.000  0.000  0.000  0.000  0.000  0.025
    3  0.000  0.013  0.000  0.011  0.000  0.000  0.000  0.000  0.000  0.000  0.000  0.000  0.000  0.000  0.000  0.000  0.025
    4  0.000  0.011  0.000  0.013  0.000  0.000  0.000  0.000  0.000  0.000  0.000  0.000  0.000  0.000  0.000  0.000  0.025
    5  0.000  0.000  0.000  0.000  0.000  0.000  0.000  0.000  0.000  0.000  0.000  0.000  0.000  0.000  0.000  0.000  0.000
    6  0.000  0.010  0.000  0.001  0.000  0.000  0.000  0.000  0.000  0.000  0.000  0.000  0.000  0.000  0.000  0.000  0.011
    7  0.000  0.001  0.000  0.010  0.000  0.000  0.000  0.000  0.000  0.000  0.000  0.000  0.000  0.000  0.000  0.000  0.011
    8  0.000  0.001  0.000  0.010  0.000  0.000  0.000  0.000  0.000  0.000  0.000  0.000  0.000  0.000  0.000  0.000  0.011
    9  0.000  0.010  0.000  0.001  0.000  0.000  0.000  0.000  0.000  0.000  0.000  0.000  0.000  0.000  0.000  0.000  0.011
   10  0.000  0.005  0.000  0.033  0.000  0.000  0.000  0.000  0.000  0.000  0.000  0.000  0.000  0.000  0.000  0.000  0.038
   11  0.000  0.030  0.000  0.007  0.000  0.000  0.000  0.000  0.000  0.000  0.000  0.000  0.000  0.000  0.000  0.000  0.036
   12  0.000  0.007  0.000  0.030  0.000  0.000  0.000  0.000  0.000  0.000  0.000  0.000  0.000  0.000  0.000  0.000  0.036
   13  0.000  0.007  0.000  0.030  0.000  0.000  0.000  0.000  0.000  0.000  0.000  0.000  0.000  0.000  0.000  0.000  0.036
   14  0.000  0.030  0.000  0.007  0.000  0.000  0.000  0.000  0.000  0.000  0.000  0.000  0.000  0.000  0.000  0.000  0.036
   15  0.000  0.011  0.000  0.053  0.000  0.000  0.000  0.000  0.000  0.000  0.000  0.000  0.000  0.000  0.000  0.000  0.064
   16  0.000  0.053  0.000  0.011  0.000  0.000  0.000  0.000  0.000  0.000  0.000  0.000  0.000  0.000  0.000  0.000  0.064
   17  0.000  0.053  0.000  0.011  0.000  0.000  0.000  0.000  0.000  0.000  0.000  0.000  0.000  0.000  0.000  0.000  0.064
   18  0.000  0.033  0.000  0.005  0.000  0.000  0.000  0.000  0.000  0.000  0.000  0.000  0.000  0.000  0.000  0.000  0.038
   19  0.000  0.006  0.000  0.003  0.000  0.000  0.000  0.000  0.000  0.000  0.000  0.000  0.000  0.000  0.000  0.000  0.009
   20  0.000  0.003  0.000  0.006  0.000  0.000  0.000  0.000  0.000  0.000  0.000  0.000  0.000  0.000  0.000  0.000  0.009
   21  0.000  0.003  0.000  0.006  0.000  0.000  0.000  0.000  0.000  0.000  0.000  0.000  0.000  0.000  0.000  0.000  0.009
   22  0.000  0.006  0.000  0.003  0.000  0.000  0.000  0.000  0.000  0.000  0.000  0.000  0.000  0.000  0.000  0.000  0.009
   23  0.000  0.005  0.000  0.033  0.000  0.000  0.000  0.000  0.000  0.000  0.000  0.000  0.000  0.000  0.000  0.000  0.038
   24  0.000  0.033  0.000  0.005  0.000  0.000  0.000  0.000  0.000  0.000  0.000  0.000  0.000  0.000  0.000  0.000  0.038
   25  0.000  0.011  0.000  0.053  0.000  0.000  0.000  0.000  0.000  0.000  0.000  0.000  0.000  0.000  0.000  0.000  0.064
   26  0.001  0.000  0.000  0.000  0.000  0.000  0.000  0.000  0.000  0.000  0.001  0.000  0.000  0.000  0.004  0.000  0.007
   27  0.000  0.000  0.000  0.000  0.000  0.000  0.000  0.000  0.000  0.000  0.000  0.001  0.000  0.000  0.000  0.002  0.002
   28  0.000  0.000  0.000  0.000  0.000  0.000  0.000  0.000  0.000  0.001  0.000  0.000  0.000  0.000  0.000  0.001  0.002
   29  0.000  0.000  0.000  0.000  0.000  0.000  0.000  0.000  0.000  0.001  0.000  0.000  0.000  0.000  0.000  0.001  0.002
   30  0.000  0.000  0.000  0.000  0.000  0.000  0.000  0.000  0.000  0.001  0.000  0.000  0.000  0.000  0.000  0.001  0.002
   31  0.000  0.000  0.000  0.000  0.000  0.000  0.000  0.000  0.000  0.001  0.000  0.000  0.000  0.000  0.000  0.001  0.002
   32  0.000  0.000  0.000  0.000  0.000  0.000  0.000  0.000  0.000  0.002  0.000  0.000  0.000  0.001  0.000  0.000  0.002
   33  0.000  0.000  0.000  0.000  0.000  0.000  0.000  0.000  0.000  0.002  0.000  0.000  0.000  0.001  0.000  0.000  0.002
   34  0.000  0.000  0.000  0.000  0.000  0.000  0.000  0.000  0.000  0.000  0.000  0.001  0.000  0.000  0.000  0.002  0.002
   35  0.000  0.000  0.000  0.000  0.000  0.000  0.000  0.000  0.000  0.000  0.000  0.000  0.000  0.000  0.000  0.000  0.000
tot    0.001  0.366  0.001  0.366  0.001  0.000  0.001  0.000  0.001  0.006  0.001  0.002  0.000  0.002  0.004  0.006  0.758
```

In LAK, on a 7×3×3 mesh, the highest filled level is at 2.8804 eV. The settings and the last cycles are below, and then, as a sample of VASP's projections, those of the highest filled band at the first k-point. The atoms are 25 O, 1 V, 9 Ta, in that order.

```
ENCUT = 500
ISMEAR = 0
SIGMA = 0.03
METAGGA = LAK
LORBIT = 1
RWIGS = 0.85 1.45 1.45

       N       E                     dE             d eps       ncg     rms          rms(c)
DAV:   7     0.172887477838E+03    0.16498E-03   -0.98542E-04 17500   0.259E-01    0.110E-01
DAV:   8     0.172887467866E+03   -0.99721E-05   -0.12352E-04 10392   0.694E-02
   1 F= 0.17288747E+03 E0= 0.17288747E+03  d E =-.321624E-46

band   140 # energy    2.77382789 # occ.  2.00000000
ion      s     py     pz     px    dxy    dyz    dz2    dxz  x2-y2  fy3x2   fxyz   fyz2    fz3   fxz2   fzx2    fx3    tot
    1  0.000  0.010  0.000  0.012  0.000  0.000  0.000  0.000  0.000  0.000  0.000  0.000  0.000  0.000  0.000  0.000  0.022
    2  0.000  0.012  0.000  0.010  0.000  0.000  0.000  0.000  0.000  0.000  0.000  0.000  0.000  0.000  0.000  0.000  0.022
    3  0.000  0.012  0.000  0.010  0.000  0.000  0.000  0.000  0.000  0.000  0.000  0.000  0.000  0.000  0.000  0.000  0.022
    4  0.000  0.010  0.000  0.012  0.000  0.000  0.000  0.000  0.000  0.000  0.000  0.000  0.000  0.000  0.000  0.000  0.022
    5  0.000  0.000  0.000  0.000  0.000  0.000  0.000  0.000  0.000  0.000  0.000  0.000  0.000  0.000  0.000  0.000  0.000
    6  0.000  0.009  0.000  0.001  0.000  0.000  0.000  0.000  0.000  0.000  0.000  0.000  0.000  0.000  0.000  0.000  0.010
    7  0.000  0.001  0.000  0.009  0.000  0.000  0.000  0.000  0.000  0.000  0.000  0.000  0.000  0.000  0.000  0.000  0.010
    8  0.000  0.001  0.000  0.009  0.000  0.000  0.000  0.000  0.000  0.000  0.000  0.000  0.000  0.000  0.000  0.000  0.010
    9  0.000  0.009  0.000  0.001  0.000  0.000  0.000  0.000  0.000  0.000  0.000  0.000  0.000  0.000  0.000  0.000  0.010
   10  0.000  0.006  0.000  0.033  0.000  0.000  0.000  0.000  0.000  0.000  0.000  0.000  0.000  0.000  0.000  0.000  0.039
   11  0.000  0.030  0.000  0.007  0.000  0.000  0.000  0.000  0.000  0.000  0.000  0.000  0.000  0.000  0.000  0.000  0.036
   12  0.000  0.007  0.000  0.030  0.000  0.000  0.000  0.000  0.000  0.000  0.000  0.000  0.000  0.000  0.000  0.000  0.036
   13  0.000  0.007  0.000  0.030  0.000  0.000  0.000  0.000  0.000  0.000  0.000  0.000  0.000  0.000  0.000  0.000  0.036
   14  0.000  0.030  0.000  0.007  0.000  0.000  0.000  0.000  0.000  0.000  0.000  0.000  0.000  0.000  0.000  0.000  0.036
   15  0.000  0.012  0.000  0.054  0.000  0.000  0.000  0.000  0.000  0.000  0.000  0.000  0.000  0.000  0.000  0.000  0.066
   16  0.000  0.054  0.000  0.012  0.000  0.000  0.000  0.000  0.000  0.000  0.000  0.000  0.000  0.000  0.000  0.000  0.066
   17  0.000  0.054  0.000  0.012  0.000  0.000  0.000  0.000  0.000  0.000  0.000  0.000  0.000  0.000  0.000  0.000  0.066
   18  0.000  0.033  0.000  0.006  0.000  0.000  0.000  0.000  0.000  0.000  0.000  0.000  0.000  0.000  0.000  0.000  0.039
   19  0.000  0.006  0.000  0.003  0.000  0.000  0.000  0.000  0.000  0.000  0.000  0.000  0.000  0.000  0.000  0.000  0.009
   20  0.000  0.003  0.000  0.006  0.000  0.000  0.000  0.000  0.000  0.000  0.000  0.000  0.000  0.000  0.000  0.000  0.009
   21  0.000  0.003  0.000  0.006  0.000  0.000  0.000  0.000  0.000  0.000  0.000  0.000  0.000  0.000  0.000  0.000  0.009
   22  0.000  0.006  0.000  0.003  0.000  0.000  0.000  0.000  0.000  0.000  0.000  0.000  0.000  0.000  0.000  0.000  0.009
   23  0.000  0.006  0.000  0.033  0.000  0.000  0.000  0.000  0.000  0.000  0.000  0.000  0.000  0.000  0.000  0.000  0.039
   24  0.000  0.033  0.000  0.006  0.000  0.000  0.000  0.000  0.000  0.000  0.000  0.000  0.000  0.000  0.000  0.000  0.039
   25  0.000  0.012  0.000  0.054  0.000  0.000  0.000  0.000  0.000  0.000  0.000  0.000  0.000  0.000  0.000  0.000  0.066
   26  0.001  0.000  0.000  0.000  0.000  0.000  0.000  0.000  0.000  0.000  0.001  0.000  0.000  0.000  0.004  0.000  0.006
   27  0.000  0.000  0.000  0.000  0.000  0.000  0.000  0.000  0.000  0.000  0.000  0.001  0.000  0.000  0.000  0.002  0.003
   28  0.000  0.000  0.000  0.000  0.000  0.000  0.000  0.000  0.000  0.001  0.000  0.000  0.000  0.000  0.000  0.001  0.002
   29  0.000  0.000  0.000  0.000  0.000  0.000  0.000  0.000  0.000  0.001  0.000  0.000  0.000  0.000  0.000  0.001  0.002
   30  0.000  0.000  0.000  0.000  0.000  0.000  0.000  0.000  0.000  0.001  0.000  0.000  0.000  0.000  0.000  0.001  0.002
   31  0.000  0.000  0.000  0.000  0.000  0.000  0.000  0.000  0.000  0.001  0.000  0.000  0.000  0.000  0.000  0.001  0.002
   32  0.000  0.000  0.000  0.000  0.000  0.000  0.000  0.000  0.000  0.002  0.000  0.000  0.000  0.001  0.000  0.000  0.003
   33  0.000  0.000  0.000  0.000  0.000  0.000  0.000  0.000  0.000  0.002  0.000  0.000  0.000  0.001  0.000  0.000  0.003
   34  0.000  0.000  0.000  0.000  0.000  0.000  0.000  0.000  0.000  0.000  0.000  0.001  0.000  0.000  0.000  0.002  0.003
   35  0.000  0.000  0.000  0.000  0.000  0.000  0.000  0.000  0.000  0.000  0.000  0.000  0.000  0.000  0.000  0.000  0.000
tot    0.001  0.365  0.001  0.365  0.001  0.000  0.001  0.000  0.001  0.007  0.001  0.002  0.000  0.002  0.004  0.007  0.756
```

The filled states of r²SCAN, per eV and atom, summed from VASP's projections with a Gaussian of standard deviation 0.15 eV, and the two spectra in barns per eV and atom, are below. Rows with next to no filled states are left out.

| Binding energy (eV) | O s | O p | V s | V p | V d | V f | Ta s | Ta p | Ta d | Ta f | At 1.5 keV | At 6 keV |
| --- | --- | --- | --- | --- | --- | --- | --- | --- | --- | --- | --- | --- |
| -0.4 | 0.000 | 0.001 | 0.000 | 0.000 | 0.000 | 0.000 | 0.000 | 0.000 | 0.000 | 0.000 | 2.11 | 0.0232 |
| -0.2 | 0.000 | 0.033 | 0.000 | 0.000 | 0.000 | 0.000 | 0.000 | 0.000 | 0.000 | 0.001 | 8.46 | 0.106 |
| 0.0 | 0.000 | 0.176 | 0.000 | 0.000 | 0.001 | 0.002 | 0.000 | 0.001 | 0.001 | 0.003 | 23.4 | 0.352 |
| 0.2 | 0.000 | 0.350 | 0.000 | 0.001 | 0.002 | 0.003 | 0.000 | 0.002 | 0.005 | 0.009 | 48.6 | 0.868 |
| 0.4 | 0.001 | 0.574 | 0.000 | 0.002 | 0.002 | 0.005 | 0.001 | 0.006 | 0.017 | 0.019 | 77 | 1.52 |
| 0.6 | 0.002 | 0.676 | 0.001 | 0.004 | 0.003 | 0.007 | 0.001 | 0.008 | 0.022 | 0.025 | 93.6 | 1.96 |
| 0.8 | 0.002 | 0.532 | 0.000 | 0.005 | 0.004 | 0.005 | 0.001 | 0.006 | 0.017 | 0.023 | 98.8 | 2.2 |
| 1.0 | 0.002 | 0.504 | 0.001 | 0.006 | 0.006 | 0.003 | 0.001 | 0.010 | 0.023 | 0.024 | 110 | 2.73 |
| 1.2 | 0.003 | 0.617 | 0.001 | 0.007 | 0.010 | 0.002 | 0.003 | 0.017 | 0.034 | 0.032 | 130 | 3.52 |
| 1.4 | 0.003 | 0.578 | 0.001 | 0.006 | 0.012 | 0.002 | 0.003 | 0.020 | 0.037 | 0.029 | 145 | 4.21 |
| 1.6 | 0.003 | 0.499 | 0.001 | 0.005 | 0.014 | 0.002 | 0.003 | 0.023 | 0.041 | 0.024 | 157 | 4.88 |
| 1.8 | 0.003 | 0.470 | 0.002 | 0.004 | 0.014 | 0.001 | 0.004 | 0.027 | 0.050 | 0.020 | 179 | 5.85 |
| 2.0 | 0.003 | 0.500 | 0.003 | 0.004 | 0.014 | 0.002 | 0.005 | 0.033 | 0.068 | 0.019 | 211 | 7.13 |
| 2.2 | 0.003 | 0.522 | 0.003 | 0.004 | 0.016 | 0.002 | 0.006 | 0.040 | 0.085 | 0.018 | 241 | 8.3 |
| 2.4 | 0.003 | 0.503 | 0.003 | 0.004 | 0.019 | 0.002 | 0.007 | 0.042 | 0.090 | 0.018 | 260 | 9.02 |
| 2.6 | 0.003 | 0.484 | 0.003 | 0.004 | 0.022 | 0.002 | 0.007 | 0.040 | 0.098 | 0.018 | 269 | 9.3 |
| 2.8 | 0.003 | 0.466 | 0.003 | 0.003 | 0.026 | 0.002 | 0.008 | 0.038 | 0.102 | 0.016 | 268 | 9.22 |
| 3.0 | 0.003 | 0.427 | 0.003 | 0.002 | 0.027 | 0.001 | 0.009 | 0.033 | 0.101 | 0.013 | 254 | 8.68 |
| 3.2 | 0.003 | 0.351 | 0.003 | 0.002 | 0.022 | 0.001 | 0.008 | 0.026 | 0.087 | 0.010 | 234 | 7.98 |
| 3.4 | 0.003 | 0.305 | 0.003 | 0.002 | 0.021 | 0.001 | 0.009 | 0.022 | 0.078 | 0.008 | 232 | 7.91 |
| 3.6 | 0.004 | 0.378 | 0.004 | 0.003 | 0.027 | 0.002 | 0.016 | 0.024 | 0.106 | 0.010 | 255 | 8.7 |
| 3.8 | 0.005 | 0.411 | 0.004 | 0.004 | 0.035 | 0.002 | 0.022 | 0.026 | 0.119 | 0.011 | 271 | 9.18 |
| 4.0 | 0.003 | 0.347 | 0.003 | 0.004 | 0.039 | 0.002 | 0.016 | 0.020 | 0.109 | 0.008 | 258 | 8.61 |
| 4.2 | 0.002 | 0.276 | 0.002 | 0.003 | 0.030 | 0.002 | 0.011 | 0.014 | 0.097 | 0.005 | 236 | 7.74 |
| 4.4 | 0.001 | 0.247 | 0.002 | 0.002 | 0.020 | 0.001 | 0.009 | 0.013 | 0.099 | 0.003 | 233 | 7.6 |
| 4.6 | 0.001 | 0.272 | 0.002 | 0.003 | 0.020 | 0.002 | 0.010 | 0.015 | 0.116 | 0.003 | 258 | 8.54 |
| 4.8 | 0.002 | 0.301 | 0.002 | 0.003 | 0.018 | 0.001 | 0.024 | 0.016 | 0.133 | 0.005 | 304 | 10.4 |
| 5.0 | 0.003 | 0.354 | 0.002 | 0.002 | 0.013 | 0.001 | 0.040 | 0.018 | 0.168 | 0.006 | 354 | 12.2 |
| 5.2 | 0.002 | 0.369 | 0.001 | 0.002 | 0.011 | 0.001 | 0.041 | 0.014 | 0.198 | 0.006 | 372 | 12.7 |
| 5.4 | 0.002 | 0.297 | 0.001 | 0.001 | 0.006 | 0.001 | 0.030 | 0.007 | 0.175 | 0.004 | 334 | 11.4 |
| 5.6 | 0.001 | 0.237 | 0.000 | 0.000 | 0.002 | 0.000 | 0.032 | 0.005 | 0.124 | 0.004 | 254 | 8.77 |
| 5.8 | 0.001 | 0.167 | 0.000 | 0.000 | 0.000 | 0.000 | 0.029 | 0.004 | 0.074 | 0.003 | 158 | 5.59 |
| 6.0 | 0.000 | 0.032 | 0.000 | 0.000 | 0.000 | 0.000 | 0.006 | 0.001 | 0.013 | 0.001 | 69.9 | 2.54 |
| 6.2 | 0.000 | 0.001 | 0.000 | 0.000 | 0.000 | 0.000 | 0.000 | 0.000 | 0.000 | 0.000 | 19.3 | 0.712 |
| 15.8 | 0.002 | 0.000 | 0.000 | 0.000 | 0.000 | 0.000 | 0.000 | 0.000 | 0.000 | 0.000 | 9.46 | 0.241 |
| 16.0 | 0.019 | 0.000 | 0.000 | 0.000 | 0.000 | 0.000 | 0.000 | 0.002 | 0.000 | 0.001 | 21.8 | 0.554 |
| 16.2 | 0.030 | 0.000 | 0.000 | 0.000 | 0.000 | 0.000 | 0.000 | 0.003 | 0.000 | 0.001 | 39 | 0.974 |
| 16.4 | 0.016 | 0.000 | 0.000 | 0.000 | 0.000 | 0.000 | 0.000 | 0.002 | 0.000 | 0.001 | 96.2 | 2.35 |
| 16.6 | 0.128 | 0.000 | 0.000 | 0.003 | 0.003 | 0.001 | 0.001 | 0.010 | 0.004 | 0.004 | 255 | 6.2 |
| 16.8 | 0.443 | 0.001 | 0.001 | 0.008 | 0.010 | 0.002 | 0.003 | 0.036 | 0.014 | 0.013 | 482 | 11.7 |
| 17.0 | 0.542 | 0.001 | 0.002 | 0.007 | 0.009 | 0.002 | 0.005 | 0.044 | 0.023 | 0.015 | 657 | 15.9 |
| 17.2 | 0.575 | 0.001 | 0.002 | 0.010 | 0.012 | 0.003 | 0.007 | 0.037 | 0.034 | 0.013 | 757 | 18.1 |
| 17.4 | 0.631 | 0.001 | 0.003 | 0.011 | 0.013 | 0.004 | 0.008 | 0.032 | 0.047 | 0.011 | 825 | 19.5 |
| 17.6 | 0.683 | 0.001 | 0.004 | 0.007 | 0.008 | 0.003 | 0.012 | 0.029 | 0.060 | 0.009 | 858 | 20.2 |
| 17.8 | 0.676 | 0.001 | 0.006 | 0.004 | 0.005 | 0.004 | 0.017 | 0.024 | 0.058 | 0.008 | 804 | 18.9 |
| 18.0 | 0.495 | 0.001 | 0.007 | 0.001 | 0.002 | 0.003 | 0.017 | 0.015 | 0.039 | 0.006 | 648 | 15.3 |
| 18.2 | 0.338 | 0.001 | 0.002 | 0.000 | 0.001 | 0.001 | 0.014 | 0.008 | 0.026 | 0.004 | 455 | 10.8 |
| 18.4 | 0.192 | 0.000 | 0.001 | 0.000 | 0.000 | 0.000 | 0.011 | 0.005 | 0.011 | 0.003 | 295 | 7.05 |
| 18.6 | 0.123 | 0.000 | 0.000 | 0.000 | 0.000 | 0.000 | 0.010 | 0.003 | 0.005 | 0.001 | 203 | 4.96 |
| 18.8 | 0.152 | 0.000 | 0.000 | 0.000 | 0.000 | 0.000 | 0.014 | 0.003 | 0.005 | 0.002 | 157 | 3.89 |
| 19.0 | 0.086 | 0.000 | 0.000 | 0.000 | 0.000 | 0.000 | 0.009 | 0.001 | 0.003 | 0.001 | 104 | 2.59 |
| 19.2 | 0.016 | 0.000 | 0.000 | 0.000 | 0.000 | 0.000 | 0.002 | 0.000 | 0.000 | 0.000 | 46.4 | 1.15 |
| 19.4 | 0.001 | 0.000 | 0.000 | 0.000 | 0.000 | 0.000 | 0.000 | 0.000 | 0.000 | 0.000 | 12.6 | 0.314 |

The peaks at 1.5 keV are below. A peak's place in LAK is the energy that has the same share of the electrons above it.

| Phase | Binding energy (eV) | In LAK (eV) | Height (b/eV per atom) | Made of |
| --- | --- | --- | --- | --- |
| Ta9VO25 | 2.7 ± <0.1 | 2.7 | 270 | Ta d 60%, Ta p 19%, O p 14% |
| Ta9VO25 | 3.8 ± <0.1 | 3.8 | 271 | Ta d 66%, Ta p 12%, O p 11% |
| Ta9VO25 | 5.2 ± <0.1 | 5.2 | 372 | Ta d 77% |
| Ta9VO25 | 17.6 ± 0.5 | 18.1 | 858 | O s 83%, Ta d 10% |

### V2O5, a competing phase

In r²SCAN, on a 8×7×3 mesh, the highest filled level is at 1.5012 eV. The settings and the last cycles are below, and then, as a sample of VASP's projections, those of the highest filled band at the first k-point. The atoms are 10 O, 4 V, in that order.

```
ENCUT = 500
ISMEAR = 0
SIGMA = 0.03
METAGGA = R2SCAN
LORBIT = 1
RWIGS = 0.85 1.45

       N       E                     dE             d eps       ncg     rms          rms(c)
DAV:   7    -0.159169873750E+03    0.29035E-04   -0.11139E-04  6784   0.154E-01    0.962E-03
DAV:   8    -0.159169862058E+03    0.11692E-04   -0.15406E-05  4544   0.644E-02
   1 F= -.15916986E+03 E0= -.15916986E+03  d E =-.699768E-16

band    56 # energy    0.80913697 # occ.  2.00000000
ion      s     py     pz     px    dxy    dyz    dz2    dxz  x2-y2  fy3x2   fxyz   fyz2    fz3   fxz2   fzx2    fx3    tot
    1  0.000  0.050  0.004  0.000  0.000  0.000  0.000  0.000  0.000  0.000  0.000  0.000  0.000  0.000  0.000  0.000  0.054
    2  0.000  0.050  0.004  0.000  0.000  0.000  0.000  0.000  0.000  0.000  0.000  0.000  0.000  0.000  0.000  0.000  0.054
    3  0.000  0.050  0.004  0.000  0.000  0.000  0.000  0.000  0.000  0.000  0.000  0.000  0.000  0.000  0.000  0.000  0.054
    4  0.000  0.050  0.004  0.000  0.000  0.000  0.000  0.000  0.000  0.000  0.000  0.000  0.000  0.000  0.000  0.000  0.054
    5  0.001  0.109  0.005  0.000  0.000  0.000  0.000  0.000  0.000  0.000  0.000  0.000  0.000  0.000  0.000  0.000  0.114
    6  0.001  0.109  0.005  0.000  0.000  0.000  0.000  0.000  0.000  0.000  0.000  0.000  0.000  0.000  0.000  0.000  0.114
    7  0.001  0.109  0.005  0.000  0.000  0.000  0.000  0.000  0.000  0.000  0.000  0.000  0.000  0.000  0.000  0.000  0.114
    8  0.001  0.109  0.005  0.000  0.000  0.000  0.000  0.000  0.000  0.000  0.000  0.000  0.000  0.000  0.000  0.000  0.114
    9  0.000  0.014  0.000  0.000  0.000  0.000  0.000  0.000  0.000  0.000  0.000  0.000  0.000  0.000  0.000  0.000  0.014
   10  0.000  0.014  0.000  0.000  0.000  0.000  0.000  0.000  0.000  0.000  0.000  0.000  0.000  0.000  0.000  0.000  0.014
   11  0.005  0.009  0.001  0.000  0.000  0.001  0.002  0.000  0.004  0.009  0.000  0.002  0.001  0.000  0.000  0.000  0.033
   12  0.005  0.009  0.001  0.000  0.000  0.001  0.002  0.000  0.004  0.009  0.000  0.002  0.001  0.000  0.000  0.000  0.033
   13  0.005  0.009  0.001  0.000  0.000  0.001  0.002  0.000  0.004  0.009  0.000  0.002  0.001  0.000  0.000  0.000  0.033
   14  0.005  0.009  0.001  0.000  0.000  0.001  0.002  0.000  0.004  0.009  0.000  0.002  0.001  0.000  0.000  0.000  0.033
tot    0.023  0.695  0.039  0.000  0.000  0.003  0.009  0.000  0.016  0.036  0.000  0.010  0.005  0.000  0.001  0.000  0.836
```

In LAK, on a 8×7×3 mesh, the highest filled level is at 1.6100 eV. The settings and the last cycles are below, and then, as a sample of VASP's projections, those of the highest filled band at the first k-point. The atoms are 10 O, 4 V, in that order.

```
ENCUT = 500
ISMEAR = 0
SIGMA = 0.03
METAGGA = LAK
LORBIT = 1
RWIGS = 0.85 1.45

       N       E                     dE             d eps       ncg     rms          rms(c)
DAV:  12    -0.948574530278E+02   -0.17245E-04   -0.49069E-06  4320   0.521E-02    0.697E-04
DAV:  13    -0.948574632519E+02   -0.10224E-04   -0.38654E-06  4320   0.426E-02
   1 F= -.94857463E+02 E0= -.94857463E+02  d E =-.637165E-39

band    56 # energy    0.90968530 # occ.  2.00000000
ion      s     py     pz     px    dxy    dyz    dz2    dxz  x2-y2  fy3x2   fxyz   fyz2    fz3   fxz2   fzx2    fx3    tot
    1  0.000  0.051  0.004  0.000  0.000  0.000  0.000  0.000  0.000  0.000  0.000  0.000  0.000  0.000  0.000  0.000  0.055
    2  0.000  0.051  0.004  0.000  0.000  0.000  0.000  0.000  0.000  0.000  0.000  0.000  0.000  0.000  0.000  0.000  0.055
    3  0.000  0.051  0.004  0.000  0.000  0.000  0.000  0.000  0.000  0.000  0.000  0.000  0.000  0.000  0.000  0.000  0.055
    4  0.000  0.051  0.004  0.000  0.000  0.000  0.000  0.000  0.000  0.000  0.000  0.000  0.000  0.000  0.000  0.000  0.055
    5  0.001  0.108  0.005  0.000  0.000  0.000  0.000  0.000  0.000  0.000  0.000  0.000  0.000  0.000  0.000  0.000  0.114
    6  0.001  0.108  0.005  0.000  0.000  0.000  0.000  0.000  0.000  0.000  0.000  0.000  0.000  0.000  0.000  0.000  0.114
    7  0.001  0.108  0.005  0.000  0.000  0.000  0.000  0.000  0.000  0.000  0.000  0.000  0.000  0.000  0.000  0.000  0.114
    8  0.001  0.108  0.005  0.000  0.000  0.000  0.000  0.000  0.000  0.000  0.000  0.000  0.000  0.000  0.000  0.000  0.114
    9  0.000  0.013  0.000  0.000  0.000  0.000  0.000  0.000  0.000  0.000  0.000  0.000  0.000  0.000  0.000  0.000  0.013
   10  0.000  0.013  0.000  0.000  0.000  0.000  0.000  0.000  0.000  0.000  0.000  0.000  0.000  0.000  0.000  0.000  0.013
   11  0.004  0.009  0.001  0.000  0.000  0.001  0.002  0.000  0.004  0.009  0.000  0.003  0.001  0.000  0.000  0.000  0.033
   12  0.004  0.009  0.001  0.000  0.000  0.001  0.002  0.000  0.004  0.009  0.000  0.003  0.001  0.000  0.000  0.000  0.033
   13  0.004  0.009  0.001  0.000  0.000  0.001  0.002  0.000  0.004  0.009  0.000  0.003  0.001  0.000  0.000  0.000  0.033
   14  0.004  0.009  0.001  0.000  0.000  0.001  0.002  0.000  0.004  0.009  0.000  0.003  0.001  0.000  0.000  0.000  0.033
tot    0.022  0.695  0.038  0.000  0.000  0.004  0.009  0.000  0.015  0.036  0.000  0.010  0.005  0.000  0.001  0.000  0.834
```

The filled states of r²SCAN, per eV and atom, summed from VASP's projections with a Gaussian of standard deviation 0.15 eV, and the two spectra in barns per eV and atom, are below. Rows with next to no filled states are left out.

| Binding energy (eV) | O s | O p | V s | V p | V d | V f | At 1.5 keV | At 6 keV |
| --- | --- | --- | --- | --- | --- | --- | --- | --- |
| -0.4 | 0.000 | 0.001 | 0.000 | 0.000 | 0.000 | 0.000 | 2.32 | 0.0194 |
| -0.2 | 0.000 | 0.032 | 0.000 | 0.000 | 0.001 | 0.002 | 9.54 | 0.0818 |
| 0.0 | 0.001 | 0.188 | 0.001 | 0.003 | 0.009 | 0.014 | 25.4 | 0.222 |
| 0.2 | 0.002 | 0.439 | 0.004 | 0.009 | 0.024 | 0.032 | 47.2 | 0.421 |
| 0.4 | 0.003 | 0.619 | 0.006 | 0.017 | 0.038 | 0.043 | 66.5 | 0.605 |
| 0.6 | 0.004 | 0.682 | 0.006 | 0.022 | 0.046 | 0.048 | 77.1 | 0.728 |
| 0.8 | 0.004 | 0.607 | 0.007 | 0.026 | 0.049 | 0.044 | 80.9 | 0.822 |
| 1.0 | 0.003 | 0.521 | 0.009 | 0.038 | 0.056 | 0.035 | 84.1 | 0.954 |
| 1.2 | 0.003 | 0.487 | 0.014 | 0.049 | 0.069 | 0.028 | 90.2 | 1.13 |
| 1.4 | 0.003 | 0.484 | 0.018 | 0.049 | 0.097 | 0.025 | 99.3 | 1.33 |
| 1.6 | 0.004 | 0.527 | 0.024 | 0.046 | 0.142 | 0.025 | 110 | 1.49 |
| 1.8 | 0.006 | 0.574 | 0.024 | 0.046 | 0.184 | 0.027 | 121 | 1.59 |
| 2.0 | 0.007 | 0.626 | 0.023 | 0.050 | 0.232 | 0.031 | 126 | 1.59 |
| 2.2 | 0.008 | 0.558 | 0.021 | 0.046 | 0.226 | 0.027 | 120 | 1.46 |
| 2.4 | 0.006 | 0.441 | 0.014 | 0.035 | 0.206 | 0.019 | 106 | 1.24 |
| 2.6 | 0.005 | 0.367 | 0.011 | 0.029 | 0.186 | 0.015 | 95.8 | 1.1 |
| 2.8 | 0.004 | 0.389 | 0.014 | 0.031 | 0.206 | 0.014 | 97.5 | 1.12 |
| 3.0 | 0.004 | 0.467 | 0.018 | 0.039 | 0.247 | 0.015 | 103 | 1.22 |
| 3.2 | 0.004 | 0.423 | 0.019 | 0.036 | 0.228 | 0.014 | 103 | 1.25 |
| 3.4 | 0.003 | 0.383 | 0.019 | 0.032 | 0.215 | 0.012 | 99.6 | 1.22 |
| 3.6 | 0.003 | 0.382 | 0.018 | 0.034 | 0.221 | 0.012 | 97.4 | 1.2 |
| 3.8 | 0.002 | 0.382 | 0.019 | 0.035 | 0.224 | 0.012 | 96.7 | 1.21 |
| 4.0 | 0.002 | 0.350 | 0.021 | 0.030 | 0.212 | 0.011 | 98.2 | 1.27 |
| 4.2 | 0.002 | 0.359 | 0.024 | 0.030 | 0.240 | 0.013 | 106 | 1.36 |
| 4.4 | 0.002 | 0.455 | 0.026 | 0.036 | 0.337 | 0.016 | 114 | 1.45 |
| 4.6 | 0.002 | 0.427 | 0.026 | 0.036 | 0.316 | 0.015 | 111 | 1.5 |
| 4.8 | 0.002 | 0.296 | 0.030 | 0.029 | 0.192 | 0.010 | 95.7 | 1.51 |
| 5.0 | 0.001 | 0.245 | 0.039 | 0.023 | 0.139 | 0.008 | 76.8 | 1.43 |
| 5.2 | 0.001 | 0.177 | 0.032 | 0.015 | 0.098 | 0.006 | 52.2 | 1.07 |
| 5.4 | 0.000 | 0.036 | 0.007 | 0.003 | 0.020 | 0.001 | 24.9 | 0.531 |
| 5.6 | 0.000 | 0.001 | 0.000 | 0.000 | 0.001 | 0.000 | 7.22 | 0.157 |
| 16.4 | 0.015 | 0.000 | 0.001 | 0.002 | 0.002 | 0.001 | 145 | 2.85 |
| 16.6 | 0.237 | 0.002 | 0.011 | 0.029 | 0.037 | 0.012 | 436 | 8.57 |
| 16.8 | 0.862 | 0.006 | 0.036 | 0.105 | 0.139 | 0.041 | 780 | 15.3 |
| 17.0 | 0.849 | 0.005 | 0.033 | 0.103 | 0.137 | 0.038 | 925 | 18.1 |
| 17.2 | 0.632 | 0.002 | 0.017 | 0.069 | 0.073 | 0.026 | 926 | 18.1 |
| 17.4 | 0.960 | 0.002 | 0.028 | 0.082 | 0.102 | 0.038 | 888 | 17.5 |
| 17.6 | 0.630 | 0.001 | 0.027 | 0.046 | 0.064 | 0.025 | 696 | 13.8 |
| 17.8 | 0.239 | 0.001 | 0.016 | 0.018 | 0.018 | 0.009 | 423 | 8.48 |
| 18.0 | 0.160 | 0.001 | 0.015 | 0.013 | 0.008 | 0.005 | 257 | 5.28 |
| 18.2 | 0.157 | 0.001 | 0.018 | 0.010 | 0.007 | 0.005 | 215 | 4.54 |
| 18.4 | 0.195 | 0.001 | 0.027 | 0.010 | 0.008 | 0.006 | 216 | 4.64 |
| 18.6 | 0.192 | 0.001 | 0.030 | 0.007 | 0.008 | 0.006 | 187 | 4.05 |
| 18.8 | 0.079 | 0.000 | 0.013 | 0.002 | 0.003 | 0.002 | 114 | 2.48 |
| 19.0 | 0.009 | 0.000 | 0.002 | 0.000 | 0.000 | 0.000 | 43.7 | 0.956 |

The peaks at 1.5 keV are below. A peak's place in LAK is the energy that has the same share of the electrons above it.

| Phase | Binding energy (eV) | In LAK (eV) | Height (b/eV per atom) | Made of |
| --- | --- | --- | --- | --- |
| V2O5 | 2.0 ± <0.1 | 2.0 | 126 | O p 37%, V d 24%, V p 20%, V s 13% |
| V2O5 | 3.1 ± <0.1 | 3.1 | 104 | O p 33%, V d 31%, V p 19%, V s 12% |
| V2O5 | 4.5 ± <0.1 | 4.5 | 114 | V d 36%, O p 29%, V s 17%, V p 16% |
| V2O5 | 17.1 ± 0.5 | 17.6 | 931 | O s 91% |

### Au2O3, a competing phase

In r²SCAN, on a 8×5×4 mesh, the highest filled level is at 4.4610 eV. The settings and the last cycles are below, and then, as a sample of VASP's projections, those of the highest filled band at the first k-point. The atoms are 6 O, 4 Au, in that order.

```
ENCUT = 500
ISMEAR = 0
SIGMA = 0.03
METAGGA = R2SCAN
LORBIT = 1
RWIGS = 0.85 1.36

       N       E                     dE             d eps       ncg     rms          rms(c)
DAV:   7    -0.236976113856E+03   -0.16398E-04   -0.13360E-04 13716   0.125E-01    0.248E-02
DAV:   8    -0.236976109397E+03    0.44581E-05   -0.68971E-06  6164   0.587E-02
   1 F= -.23697611E+03 E0= -.23697611E+03  d E =-.561920E-76

band    56 # energy    4.41432062 # occ.  2.00000000
ion      s     py     pz     px    dxy    dyz    dz2    dxz  x2-y2  fy3x2   fxyz   fyz2    fz3   fxz2   fzx2    fx3    tot
    1  0.000  0.001  0.000  0.011  0.000  0.000  0.000  0.000  0.000  0.000  0.000  0.000  0.000  0.000  0.000  0.000  0.012
    2  0.000  0.001  0.000  0.011  0.000  0.000  0.000  0.000  0.000  0.000  0.000  0.000  0.000  0.000  0.000  0.000  0.012
    3  0.001  0.002  0.082  0.011  0.000  0.000  0.000  0.000  0.000  0.000  0.000  0.000  0.000  0.000  0.000  0.000  0.097
    4  0.001  0.002  0.082  0.011  0.000  0.000  0.000  0.000  0.000  0.000  0.000  0.000  0.000  0.000  0.000  0.000  0.097
    5  0.001  0.002  0.082  0.011  0.000  0.000  0.000  0.000  0.000  0.000  0.000  0.000  0.000  0.000  0.000  0.000  0.097
    6  0.001  0.002  0.082  0.011  0.000  0.000  0.000  0.000  0.000  0.000  0.000  0.000  0.000  0.000  0.000  0.000  0.097
    7  0.003  0.002  0.001  0.001  0.007  0.018  0.055  0.026  0.000  0.000  0.000  0.000  0.000  0.000  0.000  0.000  0.114
    8  0.003  0.002  0.001  0.001  0.007  0.018  0.055  0.026  0.000  0.000  0.000  0.000  0.000  0.000  0.000  0.000  0.114
    9  0.003  0.002  0.001  0.001  0.007  0.018  0.055  0.026  0.000  0.000  0.000  0.000  0.000  0.000  0.000  0.000  0.114
   10  0.003  0.002  0.001  0.001  0.007  0.018  0.055  0.026  0.000  0.000  0.000  0.000  0.000  0.000  0.000  0.000  0.114
tot    0.017  0.019  0.333  0.070  0.030  0.072  0.218  0.104  0.000  0.000  0.001  0.000  0.001  0.000  0.000  0.000  0.866
```

In LAK, on a 8×5×4 mesh, the highest filled level is at 4.6062 eV. The settings and the last cycles are below, and then, as a sample of VASP's projections, those of the highest filled band at the first k-point. The atoms are 6 O, 4 Au, in that order.

```
ENCUT = 500
ISMEAR = 0
SIGMA = 0.03
METAGGA = LAK
LORBIT = 1
RWIGS = 0.85 1.36

       N       E                     dE             d eps       ncg     rms          rms(c)
DAV:  13     0.195247229818E+03   -0.70280E-05   -0.14269E-04 10521   0.122E-01    0.346E-02
DAV:  14     0.195247228319E+03   -0.14997E-05   -0.63800E-06  6161   0.402E-02
   1 F= 0.19524723E+03 E0= 0.19524723E+03  d E =-.537113E-17

band    56 # energy    4.57978262 # occ.  2.00000000
ion      s     py     pz     px    dxy    dyz    dz2    dxz  x2-y2  fy3x2   fxyz   fyz2    fz3   fxz2   fzx2    fx3    tot
    1  0.000  0.002  0.000  0.010  0.000  0.000  0.000  0.000  0.000  0.000  0.000  0.000  0.000  0.000  0.000  0.000  0.012
    2  0.000  0.002  0.000  0.010  0.000  0.000  0.000  0.000  0.000  0.000  0.000  0.000  0.000  0.000  0.000  0.000  0.012
    3  0.001  0.002  0.083  0.011  0.000  0.000  0.000  0.000  0.000  0.000  0.000  0.000  0.000  0.000  0.000  0.000  0.097
    4  0.001  0.002  0.083  0.011  0.000  0.000  0.000  0.000  0.000  0.000  0.000  0.000  0.000  0.000  0.000  0.000  0.098
    5  0.001  0.002  0.083  0.011  0.000  0.000  0.000  0.000  0.000  0.000  0.000  0.000  0.000  0.000  0.000  0.000  0.097
    6  0.001  0.002  0.083  0.011  0.000  0.000  0.000  0.000  0.000  0.000  0.000  0.000  0.000  0.000  0.000  0.000  0.098
    7  0.003  0.002  0.001  0.001  0.007  0.017  0.054  0.027  0.000  0.000  0.000  0.000  0.000  0.000  0.000  0.000  0.113
    8  0.003  0.002  0.001  0.001  0.007  0.017  0.054  0.027  0.000  0.000  0.000  0.000  0.000  0.000  0.000  0.000  0.113
    9  0.003  0.002  0.001  0.001  0.007  0.017  0.054  0.027  0.000  0.000  0.000  0.000  0.000  0.000  0.000  0.000  0.113
   10  0.003  0.002  0.001  0.001  0.007  0.017  0.054  0.027  0.000  0.000  0.000  0.000  0.000  0.000  0.000  0.000  0.113
tot    0.017  0.019  0.336  0.069  0.030  0.069  0.216  0.107  0.000  0.000  0.001  0.000  0.001  0.000  0.000  0.000  0.864
```

The filled states of r²SCAN, per eV and atom, summed from VASP's projections with a Gaussian of standard deviation 0.15 eV, and the two spectra in barns per eV and atom, are below. Rows with next to no filled states are left out.

| Binding energy (eV) | O s | O p | Au s | Au p | Au d | Au f | At 1.5 keV | At 6 keV |
| --- | --- | --- | --- | --- | --- | --- | --- | --- |
| -0.4 | 0.000 | 0.000 | 0.000 | 0.000 | 0.000 | 0.000 | 20 | 0.716 |
| -0.2 | 0.000 | 0.012 | 0.000 | 0.000 | 0.007 | 0.000 | 95 | 3.41 |
| 0.0 | 0.000 | 0.106 | 0.002 | 0.002 | 0.064 | 0.001 | 287 | 10.3 |
| 0.2 | 0.002 | 0.322 | 0.007 | 0.006 | 0.204 | 0.004 | 580 | 21 |
| 0.4 | 0.004 | 0.472 | 0.013 | 0.011 | 0.325 | 0.007 | 839 | 30.5 |
| 0.6 | 0.005 | 0.460 | 0.018 | 0.013 | 0.346 | 0.008 | 947 | 34.6 |
| 0.8 | 0.005 | 0.365 | 0.020 | 0.012 | 0.302 | 0.007 | 947 | 34.9 |
| 1.0 | 0.006 | 0.320 | 0.025 | 0.014 | 0.306 | 0.007 | 967 | 35.9 |
| 1.2 | 0.008 | 0.309 | 0.030 | 0.017 | 0.333 | 0.007 | 1070 | 40.2 |
| 1.4 | 0.010 | 0.382 | 0.040 | 0.024 | 0.442 | 0.009 | 1210 | 45.5 |
| 1.6 | 0.009 | 0.345 | 0.043 | 0.022 | 0.447 | 0.009 | 1260 | 47.5 |
| 1.8 | 0.005 | 0.220 | 0.040 | 0.015 | 0.371 | 0.007 | 1280 | 48.2 |
| 2.0 | 0.005 | 0.254 | 0.047 | 0.021 | 0.475 | 0.009 | 1380 | 52.4 |
| 2.2 | 0.005 | 0.289 | 0.046 | 0.026 | 0.524 | 0.010 | 1540 | 58.3 |
| 2.4 | 0.007 | 0.291 | 0.048 | 0.027 | 0.586 | 0.011 | 1670 | 62.8 |
| 2.6 | 0.008 | 0.267 | 0.041 | 0.025 | 0.610 | 0.010 | 1710 | 64 |
| 2.8 | 0.007 | 0.185 | 0.023 | 0.018 | 0.550 | 0.007 | 1750 | 65.2 |
| 3.0 | 0.006 | 0.110 | 0.011 | 0.011 | 0.624 | 0.004 | 1990 | 73.4 |
| 3.2 | 0.006 | 0.104 | 0.009 | 0.009 | 0.953 | 0.004 | 2290 | 84.4 |
| 3.4 | 0.005 | 0.119 | 0.008 | 0.010 | 0.925 | 0.004 | 2260 | 82.9 |
| 3.6 | 0.004 | 0.144 | 0.006 | 0.012 | 0.595 | 0.005 | 1870 | 68.6 |
| 3.8 | 0.005 | 0.192 | 0.005 | 0.016 | 0.485 | 0.007 | 1520 | 55.9 |
| 4.0 | 0.006 | 0.204 | 0.005 | 0.017 | 0.471 | 0.007 | 1370 | 50.3 |
| 4.2 | 0.006 | 0.215 | 0.006 | 0.019 | 0.458 | 0.007 | 1300 | 47.7 |
| 4.4 | 0.007 | 0.226 | 0.006 | 0.020 | 0.424 | 0.007 | 1220 | 44.9 |
| 4.6 | 0.008 | 0.229 | 0.008 | 0.019 | 0.388 | 0.006 | 1130 | 41.7 |
| 4.8 | 0.008 | 0.212 | 0.009 | 0.017 | 0.346 | 0.005 | 1070 | 39.4 |
| 5.0 | 0.007 | 0.224 | 0.010 | 0.018 | 0.364 | 0.005 | 1040 | 38.6 |
| 5.2 | 0.007 | 0.238 | 0.011 | 0.021 | 0.364 | 0.005 | 1010 | 37.4 |
| 5.4 | 0.007 | 0.210 | 0.010 | 0.019 | 0.301 | 0.004 | 957 | 35.5 |
| 5.6 | 0.009 | 0.213 | 0.012 | 0.017 | 0.308 | 0.004 | 953 | 35.3 |
| 5.8 | 0.009 | 0.241 | 0.014 | 0.017 | 0.360 | 0.004 | 976 | 36.2 |
| 6.0 | 0.008 | 0.232 | 0.015 | 0.016 | 0.339 | 0.003 | 931 | 34.5 |
| 6.2 | 0.006 | 0.185 | 0.014 | 0.012 | 0.251 | 0.003 | 844 | 31.4 |
| 6.4 | 0.009 | 0.212 | 0.020 | 0.013 | 0.265 | 0.003 | 815 | 30.4 |
| 6.6 | 0.010 | 0.250 | 0.028 | 0.014 | 0.300 | 0.003 | 811 | 30.4 |
| 6.8 | 0.007 | 0.203 | 0.028 | 0.010 | 0.229 | 0.002 | 798 | 30 |
| 7.0 | 0.005 | 0.240 | 0.037 | 0.008 | 0.272 | 0.002 | 846 | 31.9 |
| 7.2 | 0.004 | 0.264 | 0.039 | 0.008 | 0.318 | 0.002 | 958 | 36 |
| 7.4 | 0.002 | 0.296 | 0.036 | 0.006 | 0.396 | 0.001 | 1020 | 38.3 |
| 7.6 | 0.002 | 0.277 | 0.037 | 0.005 | 0.371 | 0.001 | 888 | 33.2 |
| 7.8 | 0.001 | 0.134 | 0.023 | 0.002 | 0.167 | 0.000 | 552 | 20.7 |
| 8.0 | 0.000 | 0.027 | 0.005 | 0.000 | 0.032 | 0.000 | 229 | 8.62 |
| 8.2 | 0.000 | 0.001 | 0.000 | 0.000 | 0.002 | 0.000 | 60.5 | 2.29 |
| 18.0 | 0.002 | 0.000 | 0.000 | 0.000 | 0.000 | 0.000 | 60.7 | 1.46 |
| 18.2 | 0.062 | 0.001 | 0.001 | 0.003 | 0.004 | 0.001 | 230 | 5.53 |
| 18.4 | 0.444 | 0.005 | 0.005 | 0.018 | 0.027 | 0.007 | 492 | 11.8 |
| 18.6 | 0.687 | 0.008 | 0.010 | 0.028 | 0.041 | 0.010 | 619 | 14.9 |
| 18.8 | 0.270 | 0.003 | 0.004 | 0.011 | 0.015 | 0.004 | 563 | 13.4 |
| 19.0 | 0.366 | 0.002 | 0.003 | 0.015 | 0.018 | 0.005 | 588 | 14 |
| 19.2 | 0.664 | 0.003 | 0.009 | 0.024 | 0.037 | 0.008 | 719 | 17.1 |
| 19.4 | 0.616 | 0.003 | 0.016 | 0.016 | 0.041 | 0.005 | 759 | 18.2 |
| 19.6 | 0.523 | 0.003 | 0.023 | 0.010 | 0.035 | 0.003 | 659 | 16 |
| 19.8 | 0.370 | 0.002 | 0.023 | 0.006 | 0.021 | 0.002 | 477 | 11.7 |
| 20.0 | 0.182 | 0.001 | 0.015 | 0.002 | 0.009 | 0.001 | 278 | 6.88 |
| 20.2 | 0.060 | 0.000 | 0.006 | 0.000 | 0.003 | 0.000 | 124 | 3.1 |
| 20.4 | 0.009 | 0.000 | 0.001 | 0.000 | 0.000 | 0.000 | 40.5 | 1.02 |

The peaks at 1.5 keV are below. A peak's place in LAK is the energy that has the same share of the electrons above it.

| Phase | Binding energy (eV) | In LAK (eV) | Height (b/eV per atom) | Made of |
| --- | --- | --- | --- | --- |
| Au2O3 | 3.3 ± <0.1 | 3.3 | 2340 | Au d 98% |
| Au2O3 | 7.4 ± 0.1 | 7.3 | 1020 | Au d 94% |
| Au2O3 | 19.4 ± 0.4 | 19.8 | 759 | O s 83%, Au d 13% |

### Au, a competing phase

In r²SCAN, on a 16×16×16 mesh, the Fermi level is at 8.4047 eV. The settings and the last cycles are below, and then, as a sample of VASP's projections, those of the highest filled band at the first k-point. The atoms are 1 Au, in that order.

```
ENCUT = 500
ISMEAR = 0
SIGMA = 0.1
METAGGA = R2SCAN
LORBIT = 1
RWIGS = 1.36

       N       E                     dE             d eps       ncg     rms          rms(c)
DAV:   6    -0.498871971854E+02   -0.29804E-05   -0.64011E-07  5946   0.197E-02    0.153E-03
DAV:   7    -0.498871972837E+02   -0.98318E-07   -0.12760E-07  3398   0.582E-03
   1 F= -.49887197E+02 E0= -.49886600E+02  d E =-.119536E-02

band    10 # energy    5.03746334 # occ.  2.00000000
ion      s     py     pz     px    dxy    dyz    dz2    dxz  x2-y2  fy3x2   fxyz   fyz2    fz3   fxz2   fzx2    fx3    tot
    1  0.000  0.000  0.000  0.000  0.000  0.000  0.000  0.000  0.933  0.000  0.000  0.000  0.000  0.000  0.000  0.000  0.933
```

In LAK, on a 16×16×16 mesh, the Fermi level is at 8.8358 eV. The settings and the last cycles are below, and then, as a sample of VASP's projections, those of the highest filled band at the first k-point. The atoms are 1 Au, in that order.

```
ENCUT = 500
ISMEAR = 0
SIGMA = 0.1
METAGGA = LAK
LORBIT = 1
RWIGS = 1.36

       N       E                     dE             d eps       ncg     rms          rms(c)
DAV:   6     0.565319689829E+02   -0.15733E-04   -0.30050E-05  7846   0.782E-02    0.436E-03
DAV:   7     0.565319690933E+02    0.11040E-06   -0.21239E-07  3816   0.165E-02
   1 F= 0.56531969E+02 E0= 0.56532593E+02  d E =-.124794E-02

band    10 # energy    5.32889078 # occ.  2.00000000
ion      s     py     pz     px    dxy    dyz    dz2    dxz  x2-y2  fy3x2   fxyz   fyz2    fz3   fxz2   fzx2    fx3    tot
    1  0.000  0.000  0.000  0.000  0.000  0.000  0.845  0.000  0.089  0.000  0.000  0.000  0.000  0.000  0.000  0.000  0.934
```

The filled states of r²SCAN, per eV and atom, summed from VASP's projections with a Gaussian of standard deviation 0.15 eV, and the two spectra in barns per eV and atom, are below. Rows with next to no filled states are left out.

| Binding energy (eV) | Au s | Au p | Au d | Au f | At 1.5 keV | At 6 keV |
| --- | --- | --- | --- | --- | --- | --- |
| -0.4 | 0.000 | 0.000 | 0.001 | 0.000 | 30.7 | 1.31 |
| -0.2 | 0.004 | 0.003 | 0.014 | 0.000 | 118 | 5.04 |
| 0.0 | 0.022 | 0.018 | 0.077 | 0.000 | 286 | 12.2 |
| 0.2 | 0.049 | 0.044 | 0.183 | 0.001 | 437 | 18.7 |
| 0.4 | 0.044 | 0.042 | 0.156 | 0.001 | 435 | 18.6 |
| 0.6 | 0.021 | 0.024 | 0.072 | 0.001 | 339 | 14.5 |
| 0.8 | 0.014 | 0.013 | 0.058 | 0.000 | 346 | 14.4 |
| 1.0 | 0.032 | 0.022 | 0.167 | 0.001 | 511 | 20.7 |
| 1.2 | 0.046 | 0.028 | 0.290 | 0.001 | 647 | 25.9 |
| 1.4 | 0.027 | 0.021 | 0.193 | 0.000 | 672 | 26.4 |
| 1.6 | 0.009 | 0.010 | 0.121 | 0.000 | 1010 | 38.3 |
| 1.8 | 0.011 | 0.009 | 0.552 | 0.001 | 2240 | 83.3 |
| 2.0 | 0.028 | 0.019 | 1.650 | 0.003 | 4070 | 151 |
| 2.2 | 0.022 | 0.017 | 2.299 | 0.004 | 5300 | 195 |
| 2.4 | 0.009 | 0.013 | 1.968 | 0.005 | 5320 | 196 |
| 2.6 | 0.008 | 0.017 | 1.671 | 0.005 | 4750 | 175 |
| 2.8 | 0.011 | 0.020 | 1.398 | 0.005 | 4360 | 161 |
| 3.0 | 0.017 | 0.028 | 1.611 | 0.007 | 4360 | 161 |
| 3.2 | 0.017 | 0.032 | 1.552 | 0.006 | 4540 | 168 |
| 3.4 | 0.021 | 0.039 | 1.767 | 0.008 | 4740 | 176 |
| 3.6 | 0.019 | 0.038 | 1.814 | 0.008 | 4700 | 174 |
| 3.8 | 0.014 | 0.038 | 1.477 | 0.006 | 4400 | 164 |
| 4.0 | 0.023 | 0.050 | 1.419 | 0.006 | 4310 | 161 |
| 4.2 | 0.036 | 0.058 | 1.544 | 0.006 | 4730 | 177 |
| 4.4 | 0.033 | 0.064 | 2.048 | 0.007 | 5460 | 203 |
| 4.6 | 0.031 | 0.062 | 2.290 | 0.007 | 5820 | 217 |
| 4.8 | 0.038 | 0.060 | 1.992 | 0.006 | 5520 | 206 |
| 5.0 | 0.033 | 0.050 | 1.682 | 0.006 | 4950 | 184 |
| 5.2 | 0.022 | 0.045 | 1.590 | 0.006 | 4490 | 167 |
| 5.4 | 0.016 | 0.048 | 1.501 | 0.005 | 4070 | 152 |
| 5.6 | 0.015 | 0.046 | 1.261 | 0.004 | 3600 | 134 |
| 5.8 | 0.022 | 0.039 | 1.060 | 0.003 | 3230 | 121 |
| 6.0 | 0.039 | 0.034 | 1.058 | 0.003 | 3160 | 119 |
| 6.2 | 0.070 | 0.033 | 1.172 | 0.003 | 3310 | 125 |
| 6.4 | 0.112 | 0.035 | 1.261 | 0.003 | 3420 | 131 |
| 6.6 | 0.145 | 0.033 | 1.204 | 0.003 | 3220 | 124 |
| 6.8 | 0.166 | 0.031 | 0.939 | 0.002 | 2640 | 103 |
| 7.0 | 0.162 | 0.025 | 0.560 | 0.001 | 1860 | 74.8 |
| 7.2 | 0.150 | 0.020 | 0.331 | 0.001 | 1170 | 48.9 |
| 7.4 | 0.112 | 0.013 | 0.168 | 0.000 | 677 | 29.7 |
| 7.6 | 0.096 | 0.012 | 0.063 | 0.000 | 363 | 17.3 |
| 7.8 | 0.080 | 0.010 | 0.026 | 0.000 | 193 | 10.3 |
| 8.0 | 0.052 | 0.006 | 0.010 | 0.000 | 114 | 6.82 |
| 8.2 | 0.060 | 0.006 | 0.008 | 0.000 | 83.1 | 5.41 |
| 8.4 | 0.058 | 0.005 | 0.005 | 0.000 | 67.5 | 4.6 |
| 8.6 | 0.040 | 0.003 | 0.002 | 0.000 | 53.8 | 3.8 |
| 8.8 | 0.042 | 0.003 | 0.001 | 0.000 | 44.6 | 3.25 |
| 9.0 | 0.040 | 0.002 | 0.001 | 0.000 | 37.7 | 2.8 |
| 9.2 | 0.028 | 0.001 | 0.000 | 0.000 | 30.3 | 2.29 |
| 9.4 | 0.027 | 0.001 | 0.000 | 0.000 | 23.4 | 1.78 |
| 9.6 | 0.017 | 0.000 | 0.000 | 0.000 | 16.1 | 1.24 |

The peaks at 1.5 keV are below. A peak's place in LAK is the energy that has the same share of the electrons above it.

| Phase | Binding energy (eV) | In LAK (eV) | Height (b/eV per atom) | Made of |
| --- | --- | --- | --- | --- |
| Au | 2.3 ± 0.1 | 2.4 | 5440 | Au d 99% |
| Au | 3.5 ± 0.1 | 3.6 | 4770 | Au d 99% |
| Au | 4.6 ± 0.1 | 4.7 | 5820 | Au d 98% |

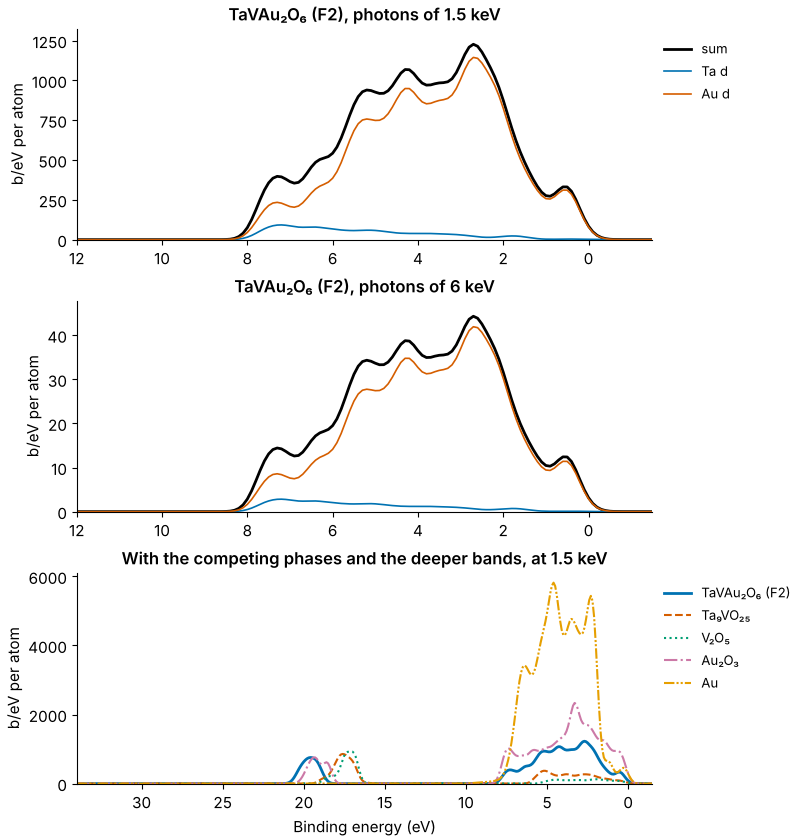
The valence photoemission of TaVAu2O6 (F2) in r²SCAN without spin–orbit coupling, by orbital at two photon energies, and beside its competing phases. Each crystal's energies are counted from its own valence top, or Fermi level if it has no gap, and lines are drawn 0.6 eV wide. The first two panels are scaled to the upper band, so a deeper peak may run off them.


Each is the whole time from the start to the converged result. Like runs can differ several times over from one machine to another.

```
```

Further known sources of error: the mesh of k-points or wave vectors.

